# Simulated properties of TlPd2Cl5, polymorph S1

The nominal charges in TlPd2Cl5 are Tl +1, Pd +2 and Cl -1. A structure search gave the polymorphs and their orderings their names. “The learned potential” is the interatomic potential of that search. PET-MAD and PET-OMat are open learned potentials, and are named wherever they're used. Our DFT code, like VASP, is a plane-wave DFT code. These logs supplement a report on the compound, whose other calculations supply the inputs that aren't derived here.

S3, an ordered state of polymorph S1, as relaxed in r²SCAN+rVV10 with no U, in fractional coordinates:
P-1; a 6.445, b 6.799, c 9.267, α 108.0, β 95.4, γ 95.7
Tl 2i 0.800 0.875 0.130
Pd 2i 0.445 0.647 0.670
Pd 2i 0.093 0.582 0.309
Cl 2i 0.889 0.341 0.101
Cl 2i 0.805 0.649 0.438
Cl 2i 0.388 0.526 0.184
Cl 2i 0.705 0.173 0.479
Cl 2i 0.332 0.051 0.197
Tl has 10 Cl at 3.19–3.67 Å; Pd has 4 Cl at 2.29–2.34 Å.
By those neighbours, the Tl polyhedra share corners, edges and faces with one another and form sheets; the Pd polyhedra share corners with one another and form chains. All the bonds between cations and anions together form a three-dimensional network.

S1, an ordered state, as relaxed in r²SCAN+rVV10 with no U, in fractional coordinates:
P-1; a 6.436, b 6.795, c 9.265, α 108.0, β 95.4, γ 95.7
Tl 2i 0.799 0.375 0.130
Pd 2i 0.446 0.147 0.670
Pd 2i 0.093 0.082 0.308
Cl 2i 0.888 0.840 0.101
Cl 2i 0.805 0.149 0.438
Cl 2i 0.388 0.025 0.183
Cl 2i 0.704 0.673 0.480
Cl 2i 0.331 0.550 0.197
Tl has 10 Cl at 3.20–3.67 Å; Pd has 4 Cl at 2.30–2.34 Å.
By those neighbours, the Tl polyhedra share corners, edges and faces with one another and form sheets; the Pd polyhedra share corners with one another and form chains. All the bonds between cations and anions together form a three-dimensional network.

A calculation below may use another cell or other axes, or relax the structure again.

## Magnetism of TlPd2Cl5, polymorph S1

The report has this polymorph's magnetic study, which fixed its Hubbard U as follows.

Our DFT code, linear response in r²SCAN+U, polymorph S1, in a first state, with U in = Pd 4.0 eV, cell repeated 2×1×1
Crystal: 32 atoms, lattice volume = 760.142 Å³
Pd (atom 10 and its equivalents): n₀ = 8.9841, χ₀ = -0.1648 eV⁻¹, χ = -0.0967 eV⁻¹, U = 4.273 eV
Pd (atom 12 and its equivalents): n₀ = 8.9831, χ₀ = -0.1655 eV⁻¹, χ = -0.0970 eV⁻¹, U = 4.265 eV

U by element, polymorph S1. The U used comes from the state before the last search, as the mean over that element's sites, and the last column is how far it moves when recalculated in that search's lowest state
element  U used (eV)  from             change (eV)
Pd       4.27         linear response  no usable value

## Elastic constants of TlPd2Cl5, polymorph S1

The elastic tensor says how hard the crystal is to deform in each way, and so whether it is mechanically stable, how stiff a polycrystal or a film of it would be, and how fast sound travels in it. It is found here by straining the cell a little, relaxing the atoms and reading the stress.

### The set-up

The calculations are in VASP, with the projector augmented-wave method, plane waves up to 600 eV and r²SCAN+rVV10. The cell has 16 atoms, and its k-mesh is 4×4×3, centred on Γ. There is no spin polarisation or spin–orbit coupling. Every distorted cell keeps that mesh and the same Fourier grids, of which the finer is 96×100×144, so that the errors of the grids cancel between cells. VASP calculates one fixed geometry at a time, which is called a point, and a quasi-Newton optimiser outside it moves the atoms between points, with a first guess at the curvatures that it corrects as it goes. The first point of a run starts from rough orbitals in PBE.

These settings move the minimum a little, so the cell was relaxed again, from where an earlier relaxation had ended, and then the atoms alone. The points' volumes were 380.95, 388.61, 380.74, 380.74, 380.74 and 380.74 Å³. The second is a deliberate change, which tests the stress against the energy. A soft crystal's stress depends strongly on where its atoms sit, so the limit on forces is 3 meV/Å, or 6 after eight points. VASP's input for the last of these points was:

```
ENCUT = 600
PREC = Normal
LASPH = True
GGA_COMPAT = False
LMAXMIX = 6
LREAL = False
ISIF = 2
ALGO = Normal
EDIFF = 8e-07
NELM = 100
NELMIN = 5
NBANDS = 101
ISMEAR = 0
SIGMA = 0.03
NGXF = 96
NGYF = 100
NGZF = 144
NGX = 40
NGY = 48
NGZ = 60
AMIX = 0.4
AMIX_MAG = 0.6
BMIX_MAG = 0.3
AMIN = 0.1
METAGGA = R2SCAN
LUSE_VDW = True
IVDW_NL = 2
BPARAM = 11.95
CPARAM = 0.0093
```

At the first point the electrons settled in these cycles, whose columns are the step, the energy in eV, its change, the change of the band energy, the number of evaluations, and the residuals of the orbitals and of the density:

```
DAV:   1    -0.260597099674E+03   -0.26060E+03   -0.44294E+00  7264   0.253E+01    0.444E+00
DAV:   2    -0.260208267842E+03    0.38883E+00   -0.12469E+00  8896   0.177E+01    0.240E+00
DAV:   3    -0.260223267469E+03   -0.15000E-01   -0.19329E-01  8120   0.311E+00    0.159E+00
DAV:   4    -0.260226430391E+03   -0.31629E-02   -0.50744E-02 10088   0.225E+00    0.644E-01
DAV:   5    -0.260224606166E+03    0.18242E-02   -0.81332E-03  8088   0.114E+00    0.219E-01
DAV:   6    -0.260224569420E+03    0.36746E-04   -0.28315E-03  9032   0.305E-01    0.761E-02
DAV:   7    -0.260224592864E+03   -0.23444E-04   -0.26770E-04  8459   0.787E-02    0.359E-02
DAV:   8    -0.260224596991E+03   -0.41273E-05   -0.46698E-05  9696   0.582E-02    0.169E-02
DAV:   9    -0.260224597100E+03   -0.10881E-06   -0.50781E-06  6294   0.250E-02
```

For each point the next listing has VASP's last cycle, its energy in eV and its stress, and then the largest force. The stress is in kbar, in the order xx, yy, zz, xy, yz, zx, and is positive in compression. Below, stresses are multiplied by −0.1, to be in GPa and positive in tension, and are put in the order xx, yy, zz, yz, xz, xy.

```
point 1
DAV:   9    -0.260224597100E+03   -0.10881E-06   -0.50781E-06  6294   0.250E-02
   1 F= -.26022460E+03 E0= -.26022460E+03  d E =-.190342-118
  in kB      -2.15949    -1.90881    -1.91820     0.03408    -0.01580     0.13635
  largest force 19.4 meV/Å
point 2
DAV:  13    -0.260213130532E+03   -0.72119E-07   -0.62816E-07  3016   0.105E-02
   1 F= -.26021313E+03 E0= -.26021313E+03  d E =-.482925E-97
  in kB      -6.86665    -6.48314    -6.59015    -0.05136    -0.11666     0.09125
  largest force 18.7 meV/Å
point 3
DAV:  13    -0.260224913326E+03   -0.22588E-07   -0.34454E-07  3016   0.625E-03
   1 F= -.26022491E+03 E0= -.26022491E+03  d E =-.420280E-94
  in kB      -2.15370    -2.09866    -2.17378     0.04423     0.06136     0.02427
  largest force 3.0 meV/Å
point 4
DAV:   5    -0.260224913510E+03   -0.15410E-07   -0.19587E-07  3016   0.487E-03
   1 F= -.26022491E+03 E0= -.26022491E+03  d E =-.252187E-86
  in kB      -2.14447    -2.08758    -2.16285     0.04722     0.06493     0.02596
  largest force 3.3 meV/Å
point 5
DAV:   7    -0.260224911767E+03    0.37333E-06   -0.77399E-07  3216   0.990E-03
   1 F= -.26022491E+03 E0= -.26022491E+03  d E =-.788916E-82
  in kB      -2.18573    -2.06656    -2.14705     0.07009     0.07682     0.04917
  largest force 2.2 meV/Å
point 6
DAV:   5    -0.260224911227E+03   -0.40516E-07   -0.38906E-07  3001   0.644E-03
   1 F= -.26022491E+03 E0= -.26022491E+03  d E =-.937351E-82
  in kB      -2.17546    -2.04882    -2.16097     0.07721     0.07502     0.03838
  largest force 4.9 meV/Å
```

The last point's cell, and its atoms' positions in Å and forces in eV/Å, follow. The atoms are in the order 10 Cl, 4 Pd and 2 Tl.

```
  volume of cell :      380.74
      direct lattice vectors                 reciprocal lattice vectors
     6.441591770  0.002960583  0.001255755     0.155230044  0.015302038  0.020802876
     0.668176701 -6.769435852 -0.006486306     0.000055337 -0.147779183  0.064547489
     1.546528038 -3.814428796 -8.734325070     0.000022277  0.000111944 -0.114535759

 POSITION                                       TOTAL-FORCE (eV/Angst)
 -----------------------------------------------------------------------------------
      7.62755     -8.58783     -7.85497        -0.000511     -0.000156      0.000377
      6.58346     -7.48313     -4.91899         0.000147     -0.000416     -0.000051
      4.20566     -7.56923     -7.14098         0.000129     -0.001104     -0.000028
      5.55090     -4.05647     -4.53962         0.000068      0.001093     -0.000110
      1.02874     -1.99307     -0.88459         0.000511      0.000156     -0.000377
      3.10540     -6.52443     -4.19994        -0.000068     -0.001093      0.000110
      3.48300     -4.05647     -7.00831         0.000589      0.001414      0.000021
      5.17329     -6.52443     -1.73125        -0.000589     -0.001414     -0.000021
      2.07284     -3.09778     -3.82056        -0.000147      0.000416      0.000051
      4.45064     -3.01167     -1.59857        -0.000129      0.001104      0.000028
      3.38987     -1.41164     -2.87866         0.001994      0.002848      0.003395
      5.26642     -9.16927     -5.86089        -0.001994     -0.002848     -0.003395
      2.15694     -7.56071     -6.05001         0.001512     -0.002521      0.000777
      6.49936     -3.02020     -2.68955        -0.001512      0.002521     -0.000777
      6.66877     -5.04057     -7.59884        -0.001194      0.001916     -0.000651
      1.98752     -5.54034     -1.14072         0.001194     -0.001916      0.000651
 -----------------------------------------------------------------------------------
    total drift:                               -0.000000      0.000000      0.000000
```

This is the unstrained structure of polymorph S1. Reduced by its symmetry, with the conventional cell in Å and degrees and one atom of each site, it is:

```
P-1; a 6.442, b 6.802, c 9.256, α 107.9, β 95.4, γ 95.6
Tl 2i 0.800 0.875 0.130
Pd 2i 0.445 0.647 0.670
Pd 2i 0.093 0.581 0.308
Cl 2i 0.889 0.339 0.101
Cl 2i 0.805 0.649 0.437
Cl 2i 0.388 0.525 0.183
Cl 2i 0.705 0.174 0.480
Cl 2i 0.333 0.050 0.198
Tl has 10 Cl at 3.19–3.68 Å; Pd has 4 Cl at 2.29–2.34 Å.
```

Tensors and directions refer to the frame that has x along a and y in the plane of a and b. In it the conventional cell's vectors, in Å, are:

```
a = 6.4416 0.0030 0.0013
b = -0.6682 6.7694 0.0065
c = -0.8784 -2.9550 8.7278
```

### The strained cells

Hooke's law in Voigt's notation is σ = C ε, where the indices 1 to 6 stand for xx, yy, zz, yz, xz and xy, and a shear is the engineering strain, twice the tensor's entry. The symmetry of this cell leaves 21 independent constants. Each strain gives six stresses, and 6 strains fix them all. Each is taken with both signs, and half the difference of the two stresses is used, which cancels the stress at rest and the term of second order. In each run the first point has the atoms carried along by the strain, and the later ones relax them at a fixed cell. The last geometry is calculated again, from its own orbitals, since the stress settles later than the energy. The forces' change between such repeats is their noise, and can take them a little over the limit.

Strain 1 is ε₁ = 1%.

```
point 1
DAV:  10    -0.260213429037E+03    0.34021E-06   -0.83452E-07  3496   0.169E-02
   1 F= -.26021343E+03 E0= -.26021343E+03  d E =-.265919E-89
  in kB     -11.63470    -5.25596    -7.03216    -0.85891    -0.58231     0.51255
  largest force 136.9 meV/Å
point 2
DAV:  10    -0.260219783356E+03   -0.18810E-06   -0.26292E-06  4352   0.114E-02
   1 F= -.26021978E+03 E0= -.26021978E+03  d E =-.418680E-80
  in kB      -6.01757    -3.37250    -3.88323    -0.32524    -0.07918     0.08056
  largest force 12.4 meV/Å
point 3
DAV:  10    -0.260219848825E+03    0.14254E-06   -0.57201E-07  3016   0.909E-03
   1 F= -.26021985E+03 E0= -.26021985E+03  d E =-.100960E-79
  in kB      -6.48071    -3.39362    -4.04399    -0.38562    -0.12330     0.04842
  largest force 6.6 meV/Å
point 4
DAV:   9    -0.260219849866E+03   -0.32238E-06   -0.46842E-06  5432   0.126E-02
   1 F= -.26021985E+03 E0= -.26021985E+03  d E =-.262588E-79
  in kB      -6.42589    -3.37331    -4.03276    -0.39305    -0.13784     0.10584
  largest force 8.7 meV/Å
point 5
DAV:  14    -0.260219856848E+03   -0.62028E-08   -0.53541E-08  2986   0.215E-03
   1 F= -.26021986E+03 E0= -.26021986E+03  d E =-.250462E-79
  in kB      -6.35170    -3.38375    -4.00150    -0.36808    -0.12785     0.08280
  largest force 1.9 meV/Å
point 6
DAV:  14    -0.260219856855E+03   -0.25102E-09   -0.12963E-09  2911   0.314E-04
   1 F= -.26021986E+03 E0= -.26021986E+03  d E =-.254929E-79
  in kB      -6.35230    -3.38441    -4.00182    -0.36827    -0.12763     0.08288
  largest force 0.9 meV/Å
```

The last point's cell, positions and forces are:

```
  volume of cell :      384.54
      direct lattice vectors                 reciprocal lattice vectors
     6.506007700  0.002960600  0.001255800     0.153693112  0.015302039  0.020802875
     0.674858500 -6.769435900 -0.006486300     0.000054789 -0.147779182  0.064547488
     1.561993300 -3.814428800 -8.734325100     0.000022057  0.000111944 -0.114535758

 POSITION                                       TOTAL-FORCE (eV/Angst)
 -----------------------------------------------------------------------------------
      7.71640     -8.59054     -7.85307        -0.000366     -0.000025      0.000117
      6.65624     -7.47788     -4.93058        -0.000191     -0.000408      0.000208
      4.23613     -7.56612     -7.12349         0.000197     -0.000092      0.000115
      5.61909     -4.04817     -4.55025        -0.000132      0.000199      0.000317
      1.02646     -1.99036     -0.88649         0.000366      0.000025     -0.000117
      3.12377     -6.53273     -4.18931         0.000132     -0.000199     -0.000317
      3.52481     -4.05049     -6.99826        -0.000622      0.000158     -0.000435
      5.21805     -6.53042     -1.74129         0.000622     -0.000158      0.000435
      2.08662     -3.10303     -3.80898         0.000191      0.000408     -0.000208
      4.50673     -3.01478     -1.61607        -0.000197      0.000092     -0.000115
      3.41972     -1.41884     -2.87997         0.000477     -0.000338     -0.000276
      5.32313     -9.16206     -5.85958        -0.000477      0.000338      0.000276
      2.17827     -7.56692     -6.04340         0.000870     -0.000197      0.000239
      6.56459     -3.01399     -2.69616        -0.000870      0.000197     -0.000239
      6.72582     -5.03857     -7.61466        -0.000003     -0.000052     -0.000046
      2.01703     -5.54234     -1.12490         0.000003      0.000052      0.000046
 -----------------------------------------------------------------------------------
    total drift:                               -0.000000      0.000000     -0.000000
```

Strain 1 reversed is ε₁ = −1%.

```
point 1
DAV:   9    -0.260212775832E+03   -0.59305E-06   -0.53843E-06  6440   0.195E-02
   1 F= -.26021278E+03 E0= -.26021278E+03  d E =-.413468-120
  in kB       8.18875     1.46042     3.23147     1.05083     0.78069    -0.67108
  largest force 152.8 meV/Å
point 2
DAV:  11    -0.260219269950E+03    0.30616E-06   -0.42277E-06  5128   0.148E-02
   1 F= -.26021927E+03 E0= -.26021927E+03  d E =-.968442E-93
  in kB       2.35159    -0.55397    -0.18446     0.51055     0.27030    -0.15959
  largest force 5.5 meV/Å
point 3
DAV:   9    -0.260219311557E+03   -0.26123E-06   -0.50872E-06  5208   0.119E-02
   1 F= -.26021931E+03 E0= -.26021931E+03  d E =-.300941E-91
  in kB       2.45984    -0.51906    -0.10205     0.55873     0.33395    -0.00427
  largest force 7.9 meV/Å
point 4
DAV:   9    -0.260219301858E+03   -0.50165E-06   -0.51060E-06  6160   0.104E-02
   1 F= -.26021930E+03 E0= -.26021930E+03  d E =-.390257E-90
  in kB       2.56189    -0.52383    -0.03681     0.58393     0.32149     0.02165
  largest force 9.8 meV/Å
point 5
DAV:  14    -0.260219309900E+03   -0.14807E-07   -0.10234E-07  2956   0.319E-03
   1 F= -.26021931E+03 E0= -.26021931E+03  d E =-.840474E-90
  in kB       2.50614    -0.48532    -0.08230     0.55334     0.32031    -0.04064
  largest force 3.4 meV/Å
point 6
DAV:  14    -0.260219316384E+03   -0.58353E-08   -0.95335E-08  2911   0.358E-03
   1 F= -.26021932E+03 E0= -.26021932E+03  d E =-.128234E-89
  in kB       2.55788    -0.46899    -0.05158     0.55749     0.31276    -0.00448
  largest force 2.5 meV/Å
point 7
DAV:  14    -0.260219316399E+03   -0.66575E-09   -0.18111E-09  2836   0.409E-04
   1 F= -.26021932E+03 E0= -.26021932E+03  d E =-.142227E-89
  in kB       2.55845    -0.46910    -0.05176     0.55780     0.31281    -0.00467
  largest force 3.1 meV/Å
```

The last point's cell, positions and forces are:

```
  volume of cell :      376.93
      direct lattice vectors                 reciprocal lattice vectors
     6.377175900  0.002960600  0.001255800     0.156798023  0.015302037  0.020802875
     0.661494900 -6.769435900 -0.006486300     0.000055896 -0.147779182  0.064547488
     1.531062700 -3.814428800 -8.734325100     0.000022503  0.000111944 -0.114535758

 POSITION                                       TOTAL-FORCE (eV/Angst)
 -----------------------------------------------------------------------------------
      7.54070     -8.58659     -7.85715        -0.000162     -0.000248     -0.000283
      6.51113     -7.48732     -4.90755         0.000012      0.000177     -0.000069
      4.17528     -7.57134     -7.15709         0.000434     -0.000032     -0.000076
      5.48320     -4.06372     -4.52946         0.000451      0.000329      0.000490
      1.02904     -1.99431     -0.88240         0.000162      0.000248      0.000283
      3.08653     -6.51718     -4.21009        -0.000451     -0.000329     -0.000490
      3.44085     -4.06118     -7.01621         0.000187     -0.000170     -0.000139
      5.12888     -6.51972     -1.72335        -0.000187      0.000170      0.000139
      2.05861     -3.09358     -3.83200        -0.000012     -0.000177      0.000069
      4.39445     -3.00957     -1.58246        -0.000434      0.000032      0.000076
      3.36074     -1.40605     -2.87912        -0.000626      0.000696      0.000225
      5.20900     -9.17485     -5.86044         0.000626     -0.000696     -0.000225
      2.13579     -7.55569     -6.05609        -0.000093      0.003084     -0.000160
      6.43394     -3.02521     -2.68347         0.000093     -0.003084      0.000160
      6.60691     -5.04131     -7.58421         0.000044      0.000047      0.000014
      1.96282     -5.53960     -1.15534        -0.000044     -0.000047     -0.000014
 -----------------------------------------------------------------------------------
    total drift:                                0.000000     -0.000000      0.000000
```

Strain 2 is ε₂ = 1%.

```
point 1
DAV:  10    -0.260215358122E+03    0.16105E-06   -0.58183E-07  3560   0.122E-02
   1 F= -.26021536E+03 E0= -.26021536E+03  d E =-.314288-113
  in kB      -5.36679   -10.17595    -6.38067    -0.56148    -0.15508    -1.84536
  largest force 120.8 meV/Å
point 2
DAV:  12    -0.260221180786E+03   -0.51101E-06   -0.41325E-06  5392   0.139E-02
   1 F= -.26022118E+03 E0= -.26022118E+03  d E =-.687521E-98
  in kB      -3.43144    -5.09112    -3.73329     0.11616     0.33141     0.03089
  largest force 13.5 meV/Å
point 3
DAV:  10    -0.260221127990E+03   -0.67779E-07   -0.20397E-06  3816   0.104E-02
   1 F= -.26022113E+03 E0= -.26022113E+03  d E =-.686786E-86
  in kB      -3.43956    -5.11853    -3.82759     0.09236     0.33372    -0.06350
  largest force 13.3 meV/Å
point 4
DAV:   9    -0.260221191707E+03   -0.67586E-06   -0.73460E-06  7328   0.120E-02
   1 F= -.26022119E+03 E0= -.26022119E+03  d E =-.152118E-79
  in kB      -3.49066    -5.30429    -3.88517     0.07120     0.27416    -0.13541
  largest force 3.6 meV/Å
point 5
DAV:  14    -0.260221161106E+03   -0.83128E-08   -0.79880E-08  3001   0.294E-03
   1 F= -.26022116E+03 E0= -.26022116E+03  d E =-.977864E-77
  in kB      -3.52278    -5.31314    -3.90421     0.06596     0.31167    -0.12911
  largest force 7.2 meV/Å
point 6
DAV:  14    -0.260221182497E+03   -0.63446E-08   -0.73896E-08  2906   0.281E-03
   1 F= -.26022118E+03 E0= -.26022118E+03  d E =-.830707E-76
  in kB      -3.49676    -5.25170    -3.85113     0.07755     0.31302    -0.08357
  largest force 6.6 meV/Å
point 7
DAV:  14    -0.260221201260E+03   -0.35787E-07   -0.45107E-07  3001   0.797E-03
   1 F= -.26022120E+03 E0= -.26022120E+03  d E =-.583055E-75
  in kB      -3.48591    -5.24274    -3.79684     0.09521     0.28145    -0.04237
  largest force 6.6 meV/Å
point 8
DAV:  14    -0.260220721671E+03    0.10037E-07   -0.50499E-07  3016   0.686E-03
   1 F= -.26022072E+03 E0= -.26022072E+03  d E =-.878148E-73
  in kB      -3.48058    -5.39945    -3.72127     0.11148     0.15232    -0.03861
  largest force 36.4 meV/Å
point 9
DAV:  14    -0.260221174639E+03    0.14228E-07   -0.33799E-07  3016   0.629E-03
   1 F= -.26022117E+03 E0= -.26022117E+03  d E =-.469806E-74
  in kB      -3.51542    -5.42881    -3.84042     0.06539     0.21560    -0.13083
  largest force 10.1 meV/Å
point 10
DAV:  14    -0.260221195242E+03    0.15898E-08   -0.18030E-07  2916   0.442E-03
   1 F= -.26022120E+03 E0= -.26022120E+03  d E =-.312453E-74
  in kB      -3.50579    -5.40544    -3.84491     0.06437     0.21977    -0.13834
  largest force 2.0 meV/Å
point 11
DAV:  14    -0.260221195202E+03   -0.54933E-09   -0.17018E-09  2746   0.404E-04
   1 F= -.26022120E+03 E0= -.26022120E+03  d E =-.318506E-74
  in kB      -3.50378    -5.40645    -3.84365     0.06570     0.22029    -0.13893
  largest force 5.3 meV/Å
```

The last point's cell, positions and forces are:

```
  volume of cell :      384.54
      direct lattice vectors                 reciprocal lattice vectors
     6.441591800  0.002990200  0.001255800     0.155230043  0.015150532  0.020802875
     0.668176700 -6.837130300 -0.006486300     0.000055337 -0.146316021  0.064547488
     1.546528000 -3.852573100 -8.734325100     0.000022278  0.000110836 -0.114535758

 POSITION                                       TOTAL-FORCE (eV/Angst)
 -----------------------------------------------------------------------------------
      7.63018     -8.67855     -7.85927         0.000018     -0.000352     -0.000466
      6.58230     -7.56696     -4.92515         0.000292      0.000347     -0.000021
      4.20612     -7.65856     -7.14497        -0.000476      0.000364     -0.000376
      5.54879     -4.07824     -4.53471        -0.000271     -0.000600      0.000137
      1.02612     -2.00816     -0.88029        -0.000018      0.000352      0.000466
      3.10750     -6.60847     -4.20485         0.000271      0.000600     -0.000137
      3.49003     -4.08519     -7.00908        -0.000425     -0.000757      0.000021
      5.16627     -6.60153     -1.73047         0.000425      0.000757     -0.000021
      2.07399     -3.11975     -3.81440        -0.000292     -0.000347      0.000021
      4.45018     -3.02816     -1.59458         0.000476     -0.000364      0.000376
      3.38886     -1.42804     -2.87724        -0.000133      0.000236     -0.000073
      5.26744     -9.25868     -5.86232         0.000133     -0.000236      0.000073
      2.15736     -7.64765     -6.05426         0.001370     -0.004371     -0.002700
      6.49894     -3.03906     -2.68530        -0.001370      0.004371      0.002700
      6.66774     -5.08132     -7.59574         0.000140     -0.000106     -0.000221
      1.98856     -5.60540     -1.14382        -0.000140      0.000106      0.000221
 -----------------------------------------------------------------------------------
    total drift:                                0.000000      0.000000     -0.000000
```

Strain 2 reversed is ε₂ = −1%.

```
point 1
DAV:   9    -0.260214462216E+03   -0.68849E-06   -0.64665E-06  7072   0.261E-02
   1 F= -.26021446E+03 E0= -.26021446E+03  d E =-.284338E-13
  in kB       1.41493     6.84806     2.50550     0.74185     0.26601     2.11903
  largest force 128.7 meV/Å
point 2
DAV:  12    -0.260220135173E+03   -0.38384E-06   -0.24483E-06  3944   0.118E-02
   1 F= -.26022014E+03 E0= -.26022014E+03  d E =-.631238-101
  in kB      -0.62687     1.89917    -0.28392     0.03364    -0.14454     0.20767
  largest force 8.4 meV/Å
point 3
DAV:  10    -0.260220100985E+03   -0.58790E-07   -0.25268E-06  4232   0.128E-02
   1 F= -.26022010E+03 E0= -.26022010E+03  d E =-.594277E-92
  in kB      -0.63726     1.74297    -0.27450     0.00065    -0.18279     0.18683
  largest force 9.3 meV/Å
point 4
DAV:   9    -0.260220141036E+03   -0.11149E-06   -0.44610E-06  5696   0.137E-02
   1 F= -.26022014E+03 E0= -.26022014E+03  d E =-.363427E-90
  in kB      -0.61156     1.83814    -0.24663     0.00573    -0.15944     0.22603
  largest force 6.4 meV/Å
point 5
DAV:  14    -0.260220128623E+03   -0.43510E-08   -0.72706E-08  2976   0.304E-03
   1 F= -.26022013E+03 E0= -.26022013E+03  d E =-.952516E-89
  in kB      -0.59675     1.84967    -0.24664     0.01231    -0.17496     0.20917
  largest force 1.9 meV/Å
point 6
DAV:  14    -0.260220128632E+03    0.29795E-08   -0.10127E-09  2881   0.395E-04
   1 F= -.26022013E+03 E0= -.26022013E+03  d E =-.167647E-88
  in kB      -0.59698     1.84926    -0.24652     0.01174    -0.17510     0.20919
  largest force 3.8 meV/Å
```

The last point's cell, positions and forces are:

```
  volume of cell :      376.93
      direct lattice vectors                 reciprocal lattice vectors
     6.441591800  0.002931000  0.001255800     0.155230043  0.015456604  0.020802875
     0.668176700 -6.701741500 -0.006486300     0.000055337 -0.149271902  0.064547489
     1.546528000 -3.776284500 -8.734325100     0.000022278  0.000113075 -0.114535758

 POSITION                                       TOTAL-FORCE (eV/Angst)
 -----------------------------------------------------------------------------------
      7.62300     -8.49486     -7.84828         0.000213     -0.000313     -0.000137
      6.58245     -7.39844     -4.90943         0.000391     -0.000075     -0.000521
      4.20260     -7.47699     -7.13347         0.000267     -0.000385     -0.000462
      5.55478     -4.03394     -4.54845        -0.000216     -0.000033      0.000478
      1.03329     -1.98024     -0.89128        -0.000213      0.000313      0.000137
      3.10152     -6.44116     -4.19111         0.000216      0.000033     -0.000478
      3.47434     -4.02400     -7.00864        -0.000057     -0.000226      0.000300
      5.18196     -6.45109     -1.73091         0.000057      0.000226     -0.000300
      2.07385     -3.07666     -3.83012        -0.000391      0.000075      0.000521
      4.45370     -2.99811     -1.60608        -0.000267      0.000385      0.000462
      3.39330     -1.39777     -2.88180        -0.000728      0.000552      0.000299
      5.26300     -9.07732     -5.85775         0.000728     -0.000552     -0.000299
      2.15382     -7.47170     -6.04248         0.002118     -0.002286     -0.002139
      6.50248     -3.00339     -2.69708        -0.002118      0.002286      0.002139
      6.66837     -4.99820     -7.60440        -0.000026     -0.000017     -0.000060
      1.98793     -5.47690     -1.13516         0.000026      0.000017      0.000060
 -----------------------------------------------------------------------------------
    total drift:                               -0.000000      0.000000      0.000000
```

Strain 3 is ε₃ = 1%.

```
point 1
DAV:  10    -0.260214646176E+03    0.46567E-06   -0.71285E-07  3616   0.146E-02
   1 F= -.26021465E+03 E0= -.26021465E+03  d E =-.421233-107
  in kB      -7.07504    -6.25016   -10.78049    -0.48332    -1.66759    -1.65233
  largest force 135.4 meV/Å
point 2
DAV:  10    -0.260220106726E+03   -0.35119E-06   -0.10429E-06  3616   0.104E-02
   1 F= -.26022011E+03 E0= -.26022011E+03  d E =-.443510E-95
  in kB      -3.90620    -3.62323    -5.98674     0.04555    -0.55644    -0.11714
  largest force 11.8 meV/Å
point 3
DAV:   7    -0.260220145907E+03    0.73209E-06   -0.25254E-06  3944   0.122E-02
   1 F= -.26022015E+03 E0= -.26022015E+03  d E =-.936107E-86
  in kB      -4.06548    -3.75991    -6.31973    -0.01367    -0.69000    -0.33786
  largest force 4.5 meV/Å
point 4
DAV:  10    -0.260219972381E+03    0.71931E-06   -0.18017E-06  3456   0.149E-02
   1 F= -.26021997E+03 E0= -.26021997E+03  d E =-.207238E-74
  in kB      -4.18833    -3.85513    -6.62346    -0.05702    -0.83013    -0.59201
  largest force 12.7 meV/Å
point 5
DAV:  14    -0.260220135102E+03   -0.75124E-08   -0.20906E-07  3001   0.471E-03
   1 F= -.26022014E+03 E0= -.26022014E+03  d E =-.380685E-72
  in kB      -4.04744    -3.73332    -6.32610    -0.01704    -0.70032    -0.35419
  largest force 7.1 meV/Å
point 6
DAV:  14    -0.260220141576E+03   -0.59190E-08   -0.59170E-08  2941   0.244E-03
   1 F= -.26022014E+03 E0= -.26022014E+03  d E =-.670873E-72
  in kB      -4.03490    -3.71312    -6.29934    -0.01210    -0.68288    -0.32484
  largest force 2.6 meV/Å
point 7
DAV:  14    -0.260220141591E+03   -0.30559E-09   -0.14327E-09  2866   0.374E-04
   1 F= -.26022014E+03 E0= -.26022014E+03  d E =-.811206E-72
  in kB      -4.03560    -3.71408    -6.30021    -0.01201    -0.68273    -0.32492
  largest force 1.5 meV/Å
```

The last point's cell, positions and forces are:

```
  volume of cell :      384.54
      direct lattice vectors                 reciprocal lattice vectors
     6.441591800  0.002960600  0.001268400     0.155230043  0.015302038  0.020596906
     0.668176700 -6.769435900 -0.006551200     0.000055336 -0.147779182  0.063908404
     1.546528000 -3.814428800 -8.821668400     0.000022278  0.000111945 -0.113401741

 POSITION                                       TOTAL-FORCE (eV/Angst)
 -----------------------------------------------------------------------------------
      7.62908     -8.57838     -7.92064        -0.000110      0.000592      0.000865
      6.58168     -7.48315     -4.97534         0.000370      0.000295     -0.000309
      4.20405     -7.57147     -7.19824         0.000877     -0.000345      0.000515
      5.55226     -4.04734     -4.58283         0.000678     -0.000215      0.000238
      1.02722     -2.00253     -0.90631         0.000110     -0.000592     -0.000865
      3.10403     -6.53356     -4.24412        -0.000678      0.000215     -0.000238
      3.48798     -4.05835     -7.07065         0.000090      0.000578      0.000196
      5.16831     -6.52256     -1.75630        -0.000090     -0.000578     -0.000196
      2.07461     -3.09776     -3.85161        -0.000370     -0.000295      0.000309
      4.45224     -3.00944     -1.62871        -0.000877      0.000345     -0.000515
      3.38937     -1.41176     -2.91074        -0.000865      0.000838     -0.000833
      5.26693     -9.16914     -5.91621         0.000865     -0.000838      0.000833
      2.15731     -7.56547     -6.10310         0.001291      0.000662      0.000130
      6.49898     -3.01543     -2.72385        -0.001291     -0.000662     -0.000130
      6.66375     -5.03872     -7.69016        -0.000457     -0.000400     -0.000134
      1.99254     -5.54218     -1.13679         0.000457      0.000400      0.000134
 -----------------------------------------------------------------------------------
    total drift:                                0.000000     -0.000000     -0.000000
```

Strain 3 reversed is ε₃ = −1%.

```
point 1
DAV:   9    -0.260214100964E+03   -0.27341E-06   -0.40885E-06  5640   0.229E-02
   1 F= -.26021410E+03 E0= -.26021410E+03  d E =-.856701E-16
  in kB       3.20123     2.61630     7.15342     0.68307     1.98142     1.87837
  largest force 146.4 meV/Å
point 2
DAV:  10    -0.260219519584E+03    0.16578E-06   -0.18099E-06  4176   0.972E-03
   1 F= -.26021952E+03 E0= -.26021952E+03  d E =-.425864-117
  in kB      -0.21173    -0.23155     2.26365     0.09981     0.85195     0.29063
  largest force 5.8 meV/Å
point 3
DAV:   9    -0.260219543430E+03   -0.48298E-07   -0.31189E-06  4296   0.116E-02
   1 F= -.26021954E+03 E0= -.26021954E+03  d E =-.151241-100
  in kB      -0.06434    -0.12289     2.47829     0.13312     0.90871     0.42741
  largest force 5.7 meV/Å
point 4
DAV:   9    -0.260219528689E+03   -0.39736E-06   -0.43172E-06  5552   0.990E-03
   1 F= -.26021953E+03 E0= -.26021953E+03  d E =-.502012E-94
  in kB      -0.02597    -0.13372     2.53444     0.14118     0.90221     0.42832
  largest force 9.9 meV/Å
point 5
DAV:  14    -0.260219539626E+03   -0.14199E-07   -0.64890E-08  3001   0.268E-03
   1 F= -.26021954E+03 E0= -.26021954E+03  d E =-.440747E-92
  in kB      -0.10848    -0.12677     2.42768     0.12918     0.91084     0.38250
  largest force 3.0 meV/Å
point 6
DAV:  14    -0.260219543287E+03   -0.10670E-07   -0.10614E-07  2941   0.316E-03
   1 F= -.26021954E+03 E0= -.26021954E+03  d E =-.175581E-91
  in kB      -0.07887    -0.12079     2.45482     0.13016     0.90855     0.40656
  largest force 4.5 meV/Å
point 7
DAV:  14    -0.260219541167E+03   -0.20918E-08   -0.36015E-08  2841   0.186E-03
   1 F= -.26021954E+03 E0= -.26021954E+03  d E =-.149096E-91
  in kB      -0.07199    -0.11103     2.47094     0.13949     0.92175     0.40887
  largest force 1.4 meV/Å
point 8
DAV:  14    -0.260219541181E+03   -0.18190E-09   -0.12180E-09  2821   0.382E-04
   1 F= -.26021954E+03 E0= -.26021954E+03  d E =-.156216E-91
  in kB      -0.07236    -0.11150     2.47097     0.13949     0.92167     0.40905
  largest force 1.7 meV/Å
```

The last point's cell, positions and forces are:

```
  volume of cell :      376.93
      direct lattice vectors                 reciprocal lattice vectors
     6.441591800  0.002960600  0.001243200     0.155230043  0.015302038  0.021013005
     0.668176700 -6.769435900 -0.006421400     0.000055337 -0.147779182  0.065199483
     1.546528000 -3.814428800 -8.646981800     0.000022277  0.000111943 -0.115692686

 POSITION                                       TOTAL-FORCE (eV/Angst)
 -----------------------------------------------------------------------------------
      7.62482     -8.59773     -7.78849         0.000092     -0.000385     -0.000499
      6.58463     -7.48173     -4.86196         0.000719     -0.000152      0.000045
      4.20605     -7.56683     -7.08311         0.000632      0.000495     -0.000035
      5.54834     -4.06445     -4.49554         0.000046      0.000068      0.000407
      1.03147     -1.98318     -0.86367        -0.000092      0.000385      0.000499
      3.10796     -6.51645     -4.15662        -0.000046     -0.000068     -0.000407
      3.47726     -4.05367     -6.94388         0.000140     -0.000120     -0.000434
      5.17904     -6.52723     -1.70828        -0.000140      0.000120      0.000434
      2.07167     -3.09918     -3.79020        -0.000719      0.000152     -0.000045
      4.45024     -3.01407     -1.56905        -0.000632     -0.000495      0.000035
      3.39229     -1.41311     -2.84882        -0.001000     -0.000142      0.000744
      5.26400     -9.16779     -5.80334         0.001000      0.000142     -0.000744
      2.15560     -7.55664     -5.99645         0.000820      0.000868      0.001160
      6.50069     -3.02427     -2.65571        -0.000820     -0.000868     -0.001160
      6.67267     -5.04096     -7.50750         0.000011     -0.000112      0.000076
      1.98363     -5.53995     -1.14466        -0.000011      0.000112     -0.000076
 -----------------------------------------------------------------------------------
    total drift:                                0.000000     -0.000000     -0.000000
```

Strain 4 is ε₄ = 1.5%.

```
point 1
DAV:  10    -0.260215558397E+03    0.37189E-06   -0.98305E-07  3640   0.182E-02
   1 F= -.26021556E+03 E0= -.26021556E+03  d E =-.371918-109
  in kB      -3.01417    -2.14856    -4.62954    -3.18475    -5.45520    -0.65772
  largest force 170.8 meV/Å
point 2
DAV:  13    -0.260223015249E+03    0.38384E-06   -0.18074E-06  3336   0.124E-02
   1 F= -.26022302E+03 E0= -.26022302E+03  d E =-.846613E-95
  in kB      -2.36421    -1.51788    -3.02340     0.13319    -1.00944     0.21958
  largest force 9.3 meV/Å
point 3
DAV:   9    -0.260223076343E+03   -0.34204E-06   -0.46073E-06  5072   0.135E-02
   1 F= -.26022308E+03 E0= -.26022308E+03  d E =-.619404E-90
  in kB      -2.48895    -1.69876    -3.23633    -0.03028    -1.25752     0.06975
  largest force 3.5 meV/Å
point 4
DAV:   9    -0.260223065011E+03   -0.52336E-06   -0.71883E-06  7064   0.122E-02
   1 F= -.26022307E+03 E0= -.26022307E+03  d E =-.216115E-89
  in kB      -2.52007    -1.67243    -3.27298    -0.04554    -1.24754     0.05921
  largest force 12.2 meV/Å
point 5
DAV:  14    -0.260223076580E+03   -0.10874E-07   -0.94912E-08  2966   0.297E-03
   1 F= -.26022308E+03 E0= -.26022308E+03  d E =-.163570E-88
  in kB      -2.45906    -1.67093    -3.20188    -0.00624    -1.21502     0.09284
  largest force 2.2 meV/Å
point 6
DAV:  14    -0.260223076592E+03    0.12005E-09   -0.95147E-10  2896   0.295E-04
   1 F= -.26022308E+03 E0= -.26022308E+03  d E =-.208694E-88
  in kB      -2.45860    -1.67010    -3.20128    -0.00653    -1.21486     0.09305
  largest force 1.0 meV/Å
```

The last point's cell, positions and forces are:

```
  volume of cell :      380.71
      direct lattice vectors                 reciprocal lattice vectors
     6.441591800  0.002970000  0.001278000     0.155230043  0.015146868  0.020689274
     0.668176700 -6.769484500 -0.057257100     0.000055336 -0.148271630  0.065659526
     1.546528000 -3.879936200 -8.762933300     0.000022277  0.000971017 -0.114543042

 POSITION                                       TOTAL-FORCE (eV/Angst)
 -----------------------------------------------------------------------------------
      7.63056     -8.65941     -7.91714        -0.000032      0.000224     -0.000220
      6.57678     -7.52526     -4.98905         0.000605     -0.000024      0.000243
      4.20060     -7.62772     -7.20959         0.000097      0.000481      0.000003
      5.56031     -4.09293     -4.54371        -0.000625     -0.000438     -0.000663
      1.02573     -1.98704     -0.90177         0.000032     -0.000224      0.000220
      3.09599     -6.55352     -4.27521         0.000625      0.000438      0.000663
      3.49210     -4.11344     -7.02353        -0.000256     -0.000231     -0.000866
      5.16420     -6.53301     -1.79538         0.000256      0.000231      0.000866
      2.07952     -3.12119     -3.82986        -0.000605      0.000024     -0.000243
      4.45570     -3.01873     -1.60932        -0.000097     -0.000481     -0.000003
      3.38975     -1.42739     -2.89345         0.000100      0.000133      0.000268
      5.26655     -9.21906     -5.92546        -0.000100     -0.000133     -0.000268
      2.15263     -7.61149     -6.11811         0.000803     -0.000368     -0.000149
      6.50367     -3.03496     -2.70080        -0.000803      0.000368      0.000149
      6.65989     -5.09740     -7.63379         0.000009     -0.000163      0.000030
      1.99641     -5.54906     -1.18513        -0.000009      0.000163     -0.000030
 -----------------------------------------------------------------------------------
    total drift:                                0.000000     -0.000000     -0.000000
```

Strain 4 reversed is ε₄ = −1.5%.

```
point 1
DAV:  10    -0.260214860425E+03    0.64572E-06   -0.72117E-07  3512   0.870E-03
   1 F= -.26021486E+03 E0= -.26021486E+03  d E =-.293162E-12
  in kB      -0.99781    -1.53034     0.83169     3.34956     5.58982     0.98722
  largest force 170.1 meV/Å
point 2
DAV:  13    -0.260222476128E+03    0.40363E-06   -0.14262E-06  3184   0.126E-02
   1 F= -.26022248E+03 E0= -.26022248E+03  d E =-.196388E-96
  in kB      -1.83447    -2.20006    -0.85587    -0.02051     1.06177     0.02610
  largest force 11.7 meV/Å
point 3
DAV:   9    -0.260222515459E+03   -0.10436E-06   -0.15406E-06  3448   0.885E-03
   1 F= -.26022252E+03 E0= -.26022252E+03  d E =-.524571E-85
  in kB      -1.79296    -2.31231    -0.83855     0.10592     1.31021     0.00003
  largest force 3.1 meV/Å
point 4
DAV:   9    -0.260222510322E+03   -0.72219E-06   -0.71804E-06  6544   0.128E-02
   1 F= -.26022251E+03 E0= -.26022251E+03  d E =-.143671E-78
  in kB      -1.79597    -2.37052    -0.85294     0.12674     1.29586    -0.03656
  largest force 10.1 meV/Å
point 5
DAV:  14    -0.260222519828E+03   -0.11631E-07   -0.81070E-08  2961   0.317E-03
   1 F= -.26022252E+03 E0= -.26022252E+03  d E =-.114648E-74
  in kB      -1.80653    -2.28216    -0.84869     0.09199     1.26113    -0.00268
  largest force 1.7 meV/Å
point 6
DAV:  14    -0.260222519843E+03    0.34197E-09   -0.98668E-10  2911   0.301E-04
   1 F= -.26022252E+03 E0= -.26022252E+03  d E =-.192786E-73
  in kB      -1.80634    -2.28224    -0.84837     0.09208     1.26100    -0.00272
  largest force 1.4 meV/Å
```

The last point's cell, positions and forces are:

```
  volume of cell :      380.71
      direct lattice vectors                 reciprocal lattice vectors
     6.441591800  0.002951200  0.001233600     0.155230043  0.015458929  0.020918817
     0.668176700 -6.769387300  0.044284500     0.000055337 -0.147303360  0.063442713
     1.546528000 -3.748921400 -8.705716900     0.000022278 -0.000747117 -0.114541361

 POSITION                                       TOTAL-FORCE (eV/Angst)
 -----------------------------------------------------------------------------------
      7.62430     -8.51458     -7.79208        -0.000040     -0.000726      0.000461
      6.59098     -7.43947     -4.84770        -0.000065      0.000001     -0.000078
      4.21099     -7.50842     -7.07200        -0.000113      0.000232      0.000081
      5.53910     -4.01843     -4.53556         0.000324     -0.001011      0.000918
      1.03200     -2.00077     -0.86812         0.000040      0.000726     -0.000461
      3.11720     -6.49693     -4.12464        -0.000324      0.001011     -0.000918
      3.47370     -3.99602     -6.99358        -0.000066      0.000009      0.000640
      5.18259     -6.51934     -1.66662         0.000066     -0.000009     -0.000640
      2.06532     -3.07588     -3.81250         0.000065     -0.000001      0.000078
      4.44531     -3.00693     -1.58820         0.000113     -0.000232     -0.000081
      3.39094     -1.39872     -2.86524        -0.000057     -0.000372     -0.000173
      5.26536     -9.11664     -5.79496         0.000057      0.000372      0.000173
      2.16184     -7.50954     -5.98123        -0.000501      0.000530      0.000655
      6.49446     -3.00582     -2.67897         0.000501     -0.000530     -0.000655
      6.67598     -4.98182     -7.56480        -0.000056     -0.000048     -0.000021
      1.98032     -5.53353     -1.09540         0.000056      0.000048      0.000021
 -----------------------------------------------------------------------------------
    total drift:                               -0.000000     -0.000000     -0.000000
```

Strain 5 is ε₅ = 1.5%.

```
point 1
DAV:  10    -0.260213851045E+03   -0.98098E-07   -0.74179E-07  3760   0.136E-02
   1 F= -.26021385E+03 E0= -.26021385E+03  d E =-.891672-103
  in kB      -1.02613    -4.85285    -4.56978    -1.13777    -0.69622    -6.41801
  largest force 150.7 meV/Å
point 2
DAV:  10    -0.260221183913E+03    0.30354E-06   -0.49871E-06  5208   0.176E-02
   1 F= -.26022118E+03 E0= -.26022118E+03  d E =-.404587E-86
  in kB      -1.80089    -2.09648    -2.31358    -0.29375     0.21002    -2.09941
  largest force 8.4 meV/Å
point 3
DAV:   7    -0.260221232767E+03   -0.26006E-06   -0.19689E-06  3920   0.120E-02
   1 F= -.26022123E+03 E0= -.26022123E+03  d E =-.574477E-79
  in kB      -2.05150    -2.30321    -2.60282    -0.35848     0.10336    -2.29511
  largest force 1.9 meV/Å
point 4
DAV:  10    -0.260221164704E+03    0.35786E-06   -0.29048E-07  3016   0.716E-03
   1 F= -.26022116E+03 E0= -.26022116E+03  d E =-.214267E-73
  in kB      -2.13622    -2.40290    -2.69835    -0.41194     0.01319    -2.42453
  largest force 5.7 meV/Å
point 5
DAV:  14    -0.260221221513E+03   -0.30450E-08   -0.79487E-08  3001   0.324E-03
   1 F= -.26022122E+03 E0= -.26022122E+03  d E =-.192622E-71
  in kB      -2.03348    -2.28886    -2.58391    -0.37535     0.09035    -2.32220
  largest force 3.4 meV/Å
point 6
DAV:  14    -0.260221227336E+03    0.27940E-08   -0.26839E-08  2961   0.156E-03
   1 F= -.26022123E+03 E0= -.26022123E+03  d E =-.575224E-71
  in kB      -2.02741    -2.27124    -2.57569    -0.37477     0.10004    -2.31421
  largest force 0.9 meV/Å
point 7
DAV:  14    -0.260221227343E+03   -0.27649E-09   -0.15091E-09  2846   0.328E-04
   1 F= -.26022123E+03 E0= -.26022123E+03  d E =-.818416E-71
  in kB      -2.02809    -2.27172    -2.57661    -0.37473     0.10021    -2.31426
  largest force 0.9 meV/Å
```

The last point's cell, positions and forces are:

```
  volume of cell :      380.71
      direct lattice vectors                 reciprocal lattice vectors
     6.441601200  0.002960600  0.049567700     0.155082745  0.015302039  0.019639755
     0.668128100 -6.769435900 -0.001475000    -0.000428793 -0.147779182  0.064550705
     1.481020600 -3.814428800 -8.722726100     0.000881345  0.000111944 -0.114542369

 POSITION                                       TOTAL-FORCE (eV/Angst)
 -----------------------------------------------------------------------------------
      7.58817     -8.58565     -7.79645        -0.000026      0.000208     -0.000124
      6.54051     -7.48272     -4.87222         0.000366      0.000217      0.000125
      4.17287     -7.57996     -7.11668         0.000668      0.000050      0.000419
      5.51941     -4.04862     -4.49266         0.000620     -0.000090      0.000272
      1.00258     -1.99525     -0.87819         0.000026     -0.000208      0.000124
      3.07134     -6.53228     -4.18198        -0.000620      0.000090     -0.000272
      3.44605     -4.06172     -6.97416         0.000639      0.000428      0.000260
      5.14470     -6.51919     -1.70047        -0.000639     -0.000428     -0.000260
      2.05024     -3.09818     -3.80242        -0.000366     -0.000217     -0.000125
      4.41788     -3.00094     -1.55795        -0.000668     -0.000050     -0.000419
      3.36078     -1.40882     -2.85340        -0.000301      0.000003     -0.000827
      5.22997     -9.17208     -5.82124         0.000301     -0.000003      0.000827
      2.12049     -7.56585     -6.03555        -0.000146      0.000365     -0.000389
      6.47026     -3.01506     -2.63908         0.000146     -0.000365      0.000389
      6.59812     -5.03833     -7.54385        -0.000756      0.000499      0.000037
      1.99263     -5.54257     -1.13078         0.000756     -0.000499     -0.000037
 -----------------------------------------------------------------------------------
    total drift:                                0.000000     -0.000000      0.000000
```

Strain 5 reversed is ε₅ = −1.5%.

```
point 1
DAV:   9    -0.260213189791E+03   -0.66200E-06   -0.55002E-06  6360   0.239E-02
   1 F= -.26021319E+03 E0= -.26021319E+03  d E =-.148699E-14
  in kB      -2.75897     1.12378     0.74744     1.31117     0.93942     6.48923
  largest force 143.1 meV/Å
point 2
DAV:  12    -0.260220516618E+03   -0.19950E-06   -0.14911E-06  3440   0.910E-03
   1 F= -.26022052E+03 E0= -.26022052E+03  d E =-.405393-103
  in kB      -2.10943    -1.76165    -1.60596     0.38016    -0.00253     2.09997
  largest force 9.4 meV/Å
point 3
DAV:   7    -0.260220554415E+03    0.43074E-06   -0.17178E-06  3816   0.124E-02
   1 F= -.26022055E+03 E0= -.26022055E+03  d E =-.930037E-97
  in kB      -2.13426    -1.69657    -1.52613     0.40823     0.04437     2.33682
  largest force 4.3 meV/Å
point 4
DAV:  10    -0.260220447767E+03   -0.61202E-07   -0.89337E-07  3160   0.893E-03
   1 F= -.26022045E+03 E0= -.26022045E+03  d E =-.852077E-93
  in kB      -2.03167    -1.74148    -1.38001     0.41623    -0.01041     2.52273
  largest force 12.0 meV/Å
point 5
DAV:  14    -0.260220547960E+03   -0.10652E-07   -0.13315E-07  2996   0.367E-03
   1 F= -.26022055E+03 E0= -.26022055E+03  d E =-.135193E-92
  in kB      -2.08654    -1.72060    -1.47870     0.40773     0.01216     2.35937
  largest force 5.4 meV/Å
point 6
DAV:  14    -0.260220552254E+03    0.17157E-07   -0.30532E-08  2926   0.243E-03
   1 F= -.26022055E+03 E0= -.26022055E+03  d E =-.144044E-92
  in kB      -2.08941    -1.70403    -1.48061     0.40820     0.01952     2.35495
  largest force 1.6 meV/Å
point 7
DAV:  14    -0.260220552258E+03    0.73851E-09   -0.16481E-09  2846   0.283E-04
   1 F= -.26022055E+03 E0= -.26022055E+03  d E =-.154367E-92
  in kB      -2.08882    -1.70366    -1.48055     0.40842     0.01988     2.35477
  largest force 1.6 meV/Å
```

The last point's cell, positions and forces are:

```
  volume of cell :      380.71
      direct lattice vectors                 reciprocal lattice vectors
     6.441582400  0.002960600 -0.047056100     0.155394805  0.015302037  0.021968336
     0.668225300 -6.769435900 -0.011497600     0.000539473 -0.147779182  0.064551534
     1.612035400 -3.814428800 -8.745924100    -0.000836787  0.000111944 -0.114542034

 POSITION                                       TOTAL-FORCE (eV/Angst)
 -----------------------------------------------------------------------------------
      7.66717     -8.59129     -7.91103        -0.000570     -0.000359     -0.000914
      6.62629     -7.48300     -4.96459        -0.000017     -0.000336      0.000242
      4.23811     -7.55759     -7.16339        -0.000272      0.000743      0.000106
      5.58190     -4.06469     -4.58747         0.000088      0.000431      0.000428
      1.05468     -1.98961     -0.89344         0.000570      0.000359      0.000914
      3.13994     -6.51621     -4.21701        -0.000088     -0.000431     -0.000428
      3.51678     -4.04962     -7.04025        -0.000294     -0.000390     -0.000784
      5.20506     -6.53128     -1.76423         0.000294      0.000390      0.000784
      2.09555     -3.09790     -3.83988         0.000017      0.000336     -0.000242
      4.48374     -3.02332     -1.64109         0.000272     -0.000743     -0.000106
      3.42081     -1.41552     -2.90622         0.000825      0.000192      0.001386
      5.30103     -9.16539     -5.89826        -0.000825     -0.000192     -0.001386
      2.19331     -7.55558     -6.06279        -0.000325      0.000187     -0.000728
      6.52854     -3.02533     -2.74169         0.000325     -0.000187      0.000728
      6.73836     -5.04327     -7.65266         0.000392      0.000174     -0.000201
      1.98349     -5.53764     -1.15182        -0.000392     -0.000174      0.000201
 -----------------------------------------------------------------------------------
    total drift:                               -0.000000     -0.000000      0.000000
```

Strain 6 is ε₆ = 1.5%.

```
point 1
DAV:  10    -0.260218177327E+03    0.68319E-06   -0.72050E-07  3472   0.142E-02
   1 F= -.26021818E+03 E0= -.26021818E+03  d E =-.209208-121
  in kB      -3.47472    -2.84503    -2.85935    -3.93321    -3.17822    -1.10922
  largest force 115.7 meV/Å
point 2
DAV:  10    -0.260223421935E+03    0.75858E-06   -0.58425E-06  5080   0.205E-02
   1 F= -.26022342E+03 E0= -.26022342E+03  d E =-.614056-107
  in kB      -2.66190    -1.73195    -2.08580    -0.75794     0.16752    -0.22490
  largest force 10.0 meV/Å
point 3
DAV:  10    -0.260223394885E+03    0.72380E-06   -0.14310E-06  3424   0.133E-02
   1 F= -.26022339E+03 E0= -.26022339E+03  d E =-.122084E-94
  in kB      -2.80776    -2.05499    -2.19133    -1.01712    -0.08701    -0.37815
  largest force 12.9 meV/Å
point 4
DAV:  10    -0.260223471454E+03    0.57639E-06   -0.94902E-07  3136   0.112E-02
   1 F= -.26022347E+03 E0= -.26022347E+03  d E =-.536478E-93
  in kB      -2.85637    -1.97765    -2.22962    -1.02350    -0.06065    -0.37836
  largest force 4.5 meV/Å
point 5
DAV:  14    -0.260223475505E+03   -0.11863E-07   -0.82418E-08  2986   0.319E-03
   1 F= -.26022348E+03 E0= -.26022348E+03  d E =-.395131E-91
  in kB      -2.78019    -1.95534    -2.19628    -0.93596    -0.01413    -0.35243
  largest force 1.4 meV/Å
point 6
DAV:  14    -0.260223475521E+03   -0.24011E-09   -0.25363E-09  2906   0.521E-04
   1 F= -.26022348E+03 E0= -.26022348E+03  d E =-.962094E-91
  in kB      -2.78019    -1.95496    -2.19562    -0.93655    -0.01385    -0.35204
  largest force 2.1 meV/Å
```

The last point's cell, positions and forces are:

```
  volume of cell :      380.71
      direct lattice vectors                 reciprocal lattice vectors
     6.441614000  0.051272500  0.001255800     0.155124004  0.014138607  0.020802876
     0.617405900 -6.764424600 -0.006486300     0.001163745 -0.147787910  0.064547487
     1.517919800 -3.802829800 -8.734325100     0.000021439  0.000111783 -0.114535758

 POSITION                                       TOTAL-FORCE (eV/Angst)
 -----------------------------------------------------------------------------------
      7.56515     -8.53442     -7.85628        -0.000131     -0.000039      0.000011
      6.51824     -7.44084     -4.92155         0.000343      0.000183     -0.000389
      4.14132     -7.53926     -7.14549         0.000349      0.000147     -0.000207
      5.53920     -4.01882     -4.53000        -0.000512     -0.000056     -0.000113
      1.01179     -1.98156     -0.88327         0.000131      0.000039     -0.000011
      3.03774     -6.49716     -4.20956         0.000512      0.000056      0.000113
      3.46877     -4.02708     -7.00255        -0.000270     -0.000220     -0.000240
      5.10817     -6.48890     -1.73701         0.000270      0.000220      0.000240
      2.05870     -3.07514     -3.81800        -0.000343     -0.000183      0.000389
      4.43562     -2.97673     -1.59407        -0.000349     -0.000147      0.000207
      3.37345     -1.38379     -2.88023         0.001042      0.001004     -0.000494
      5.20349     -9.13220     -5.85932        -0.001042     -0.001004      0.000494
      2.09208     -7.54685     -6.05442        -0.000115     -0.001721     -0.001149
      6.48486     -2.96913     -2.68514         0.000115      0.001721      0.001149
      6.63185     -4.99185     -7.59860         0.000008     -0.000164     -0.000042
      1.94509     -5.52413     -1.14096        -0.000008      0.000164      0.000042
 -----------------------------------------------------------------------------------
    total drift:                               -0.000000     -0.000000      0.000000
```

Strain 6 reversed is ε₆ = −1.5%.

```
point 1
DAV:  10    -0.260217377254E+03    0.42008E-06   -0.58932E-07  3544   0.103E-02
   1 F= -.26021738E+03 E0= -.26021738E+03  d E =-.732969-103
  in kB      -0.62162    -0.88726    -1.11774     4.12311     3.35571     1.34829
  largest force 112.8 meV/Å
point 2
DAV:  11    -0.260222834606E+03    0.68667E-06   -0.42790E-06  5232   0.163E-02
   1 F= -.26022283E+03 E0= -.26022283E+03  d E =-.410997E-80
  in kB      -1.42792    -1.93585    -1.99518     0.97751     0.03628     0.44083
  largest force 8.3 meV/Å
point 3
DAV:   7    -0.260222855599E+03    0.13282E-07   -0.16072E-06  3856   0.969E-03
   1 F= -.26022286E+03 E0= -.26022286E+03  d E =-.263211E-75
  in kB      -1.40182    -2.02730    -2.00129     1.06472     0.14474     0.41844
  largest force 6.2 meV/Å
point 4
DAV:  17    -0.260171559901E+03    0.32040E-07   -0.27905E-06  4371   0.160E-02
   1 F= -.26017156E+03 E0= -.26017156E+03  d E =-.354307E-67
  in kB       0.21891    -6.29971    -1.59643     4.40501     2.68604    -0.21545
  largest force 308.5 meV/Å
point 5
DAV:  15    -0.260222821545E+03    0.34492E-07   -0.66988E-06  6224   0.161E-02
   1 F= -.26022282E+03 E0= -.26022282E+03  d E =-.132388E-71
  in kB      -1.36088    -2.12750    -2.00101     1.14774     0.19739     0.41729
  largest force 7.8 meV/Å
point 6
DAV:  14    -0.260222748579E+03   -0.94442E-08   -0.96338E-08  3011   0.260E-03
   1 F= -.26022275E+03 E0= -.26022275E+03  d E =-.507337E-71
  in kB      -1.36057    -2.22927    -2.01847     1.19443     0.21732     0.36470
  largest force 12.4 meV/Å
point 7
DAV:  14    -0.260222804242E+03   -0.92587E-08   -0.58349E-08  2926   0.238E-03
   1 F= -.26022280E+03 E0= -.26022280E+03  d E =-.307589E-71
  in kB      -1.36131    -2.15548    -2.00015     1.14148     0.17024     0.38488
  largest force 7.9 meV/Å
point 8
DAV:  14    -0.260222821806E+03    0.61846E-10   -0.24741E-08  2896   0.134E-03
   1 F= -.26022282E+03 E0= -.26022282E+03  d E =-.243563E-71
  in kB      -1.36517    -2.12299    -1.99298     1.11577     0.14451     0.39559
  largest force 5.1 meV/Å
point 9
DAV:  14    -0.260222827889E+03   -0.47294E-08   -0.28333E-08  2791   0.162E-03
   1 F= -.26022283E+03 E0= -.26022283E+03  d E =-.204404E-71
  in kB      -1.37724    -2.10549    -1.99556     1.09348     0.11875     0.39157
  largest force 3.2 meV/Å
point 10
DAV:  14    -0.260222827889E+03   -0.97134E-09   -0.13089E-09  2756   0.359E-04
   1 F= -.26022283E+03 E0= -.26022283E+03  d E =-.204901E-71
  in kB      -1.37775    -2.10584    -1.99550     1.09318     0.11780     0.39194
  largest force 3.5 meV/Å
```

The last point's cell, positions and forces are:

```
  volume of cell :      380.71
      direct lattice vectors                 reciprocal lattice vectors
     6.441569600 -0.045351300  0.001255800     0.155353547  0.016467190  0.020802874
     0.718947500 -6.774447200 -0.006486300    -0.001053066 -0.147787080  0.064547489
     1.575136200 -3.826027800 -8.734325100     0.000023118  0.000112118 -0.114535758

 POSITION                                       TOTAL-FORCE (eV/Angst)
 -----------------------------------------------------------------------------------
      7.68864     -8.63977     -7.85074        -0.000490     -0.000151     -0.000577
      6.64724     -7.52330     -4.91313        -0.000277      0.000341     -0.001689
      4.26781     -7.59567     -7.13355         0.001479     -0.001571      0.000050
      5.56348     -4.09352     -4.55241        -0.001795      0.001658     -0.002034
      1.04701     -2.00606     -0.88882         0.000490      0.000151      0.000577
      3.17217     -6.55231     -4.18715         0.001795     -0.001658      0.002034
      3.49766     -4.08252     -7.01516        -0.000648      0.000358      0.000845
      5.23800     -6.56331     -1.72440         0.000648     -0.000358     -0.000845
      2.08841     -3.12253     -3.82643         0.000277     -0.000341      0.001689
      4.46784     -3.05015     -1.60600        -0.001479      0.001571     -0.000050
      3.40778     -1.44275     -2.87859        -0.000310      0.002167     -0.000204
      5.32787     -9.20308     -5.86097         0.000310     -0.002167      0.000204
      2.22003     -7.57254     -6.04249        -0.000313     -0.002587     -0.002317
      6.51562     -3.07329     -2.69706         0.000313      0.002587      0.002317
      6.70636     -5.08833     -7.60011        -0.000123      0.000130      0.000379
      2.02929     -5.55749     -1.13944         0.000123     -0.000130     -0.000379
 -----------------------------------------------------------------------------------
    total drift:                                0.000000      0.000000      0.000000
```

### From the stresses to their changes

With a finite basis, VASP's normal stresses carry an offset, which its energies don't, and which falls as one over the volume. It can be read from any strain that changes the volume, provided that both its cells settled and stayed in the same state. Between the two signs, Simpson's rule gives the work per volume as (σ₊ + 4σ₀ + σ₋)·ε/3, and the excess of that over the rise in energy per volume, divided by the change in relative volume, is the offset.

| strain | work (MPa) | rise in energy (MPa) | change in relative volume | offset (GPa) |
| --- | --- | --- | --- | --- |
| 1 | 4.17 | -0.23 | 0.020 | 0.220 |
| 2 | 3.92 | -0.45 | 0.020 | 0.218 |
| 3 | 4.16 | -0.25 | 0.020 | 0.221 |

Their median, 0.220 GPa, times the unstrained volume over the cell's own, is taken off every normal stress from here on. The values span 0.002 GPa. That leaves the unstrained cell with a stress of -0.002 -0.015 -0.004 -0.008 -0.004 -0.008 GPa.

Strain 1. Less the offset, the relaxed stress is 0.418 0.121 0.183 0.013 -0.008 0.037 GPa, and the opposite strain's -0.478 -0.175 -0.217 -0.031 0.000 -0.056. Half their difference is 0.448 0.148 0.200 0.022 -0.004 0.046 GPa. From the first points, with the atoms clamped, it is 0.993 0.338 0.515 0.068 -0.059 0.095 GPa. The atoms relaxed away from where the strain put them. Taking half the difference between the two signs, the root mean square and the largest shift of each element are, in mÅ: Cl 15.8 and 20.6; Pd 8.1 and 8.5; Tl 16.9 and 16.9.

Strain 2. Less the offset, the relaxed stress is 0.133 0.323 0.167 -0.022 0.014 -0.007 GPa, and the opposite strain's -0.162 -0.407 -0.197 0.018 -0.021 -0.001. Half their difference is 0.148 0.365 0.182 -0.020 0.017 -0.003 GPa. From the first points, with the atoms clamped, it is 0.341 0.853 0.447 0.021 0.198 0.065 GPa. The atoms relaxed away from where the strain put them. Taking half the difference between the two signs, the root mean square and the largest shift of each element are, in mÅ: Cl 14.5 and 19.9; Pd 10.0 and 13.8; Tl 9.9 and 9.9.

Strain 3. Less the offset, the relaxed stress is 0.186 0.154 0.413 0.068 0.032 0.001 GPa, and the opposite strain's -0.215 -0.211 -0.469 -0.092 -0.041 -0.014. Half their difference is 0.200 0.182 0.441 0.080 0.037 0.008 GPa. From the first points, with the atoms clamped, it is 0.516 0.446 0.899 0.182 0.177 0.058 GPa. The atoms relaxed away from where the strain put them. Taking half the difference between the two signs, the root mean square and the largest shift of each element are, in mÅ: Cl 11.6 and 15.9; Pd 6.3 and 8.5; Tl 16.0 and 16.0.

Strain 4. Less the offset, the relaxed stress is 0.026 -0.053 0.100 0.121 -0.009 0.001 GPa, and the opposite strain's -0.039 0.009 -0.135 -0.126 0.000 -0.009. Half their difference is 0.033 -0.031 0.118 0.124 -0.005 0.005 GPa. From the first points, with the atoms clamped, it is 0.101 0.031 0.273 0.552 0.082 0.327 GPa. The atoms relaxed away from where the strain put them. Taking half the difference between the two signs, the root mean square and the largest shift of each element are, in mÅ: Cl 19.4 and 28.6; Pd 11.3 and 13.8; Tl 8.7 and 8.7.

Strain 5. Less the offset, the relaxed stress is -0.017 0.008 0.038 -0.010 0.231 0.037 GPa, and the opposite strain's -0.011 -0.049 -0.072 -0.002 -0.235 -0.041. Half their difference is -0.003 0.028 0.055 -0.004 0.233 0.039 GPa. From the first points, with the atoms clamped, it is -0.087 0.299 0.266 0.082 0.645 0.122 GPa. The atoms relaxed away from where the strain put them. Taking half the difference between the two signs, the root mean square and the largest shift of each element are, in mÅ: Cl 17.6 and 25.1; Pd 9.9 and 10.6; Tl 14.1 and 14.1.

Strain 6. Less the offset, the relaxed stress is 0.058 -0.024 0.000 0.001 0.035 0.094 GPa, and the opposite strain's -0.082 -0.009 -0.020 -0.012 -0.039 -0.109. Half their difference is 0.070 -0.008 0.010 0.007 0.037 0.101 GPa. From the first points, with the atoms clamped, it is 0.143 0.098 0.087 0.327 0.123 0.403 GPa. The atoms relaxed away from where the strain put them. Taking half the difference between the two signs, the root mean square and the largest shift of each element are, in mÅ: Cl 14.5 and 21.9; Pd 8.9 and 10.0; Tl 2.0 and 2.0.

### Checks

The energies give a second estimate of each strain's stiffness, ε·Cε/|ε|², which owes nothing to the stresses. It can be much noisier, since the number of plane waves changes in steps with the cell, and so is only a check against gross errors. The sag is the work done on a cell, by the trapezoid rule, less its rise in energy, as a mean over the two signs. It is near zero if the response is linear, and large if the atoms or electrons fell into another state.

| strain | stiffness from the stresses (GPa) | from the energies (GPa) | mean sag (meV/atom) | largest shift of an atom (mÅ) | largest stress that the fit misses (GPa) |
| --- | --- | --- | --- | --- | --- |
| 1 | 44.8 | 44.8 | 0.000 | 21.2 | 0.002 |
| 2 | 36.5 | 35.8 | 0.005 | 20.4 | 0.002 |
| 3 | 44.1 | 42.7 | 0.010 | 16.2 | 0.001 |
| 4 | 8.3 | 7.9 | 0.006 | 29.2 | 0.001 |
| 5 | 15.6 | 15.0 | 0.009 | 25.8 | 0.001 |
| 6 | 6.8 | 6.6 | 0.003 | 22.4 | 0.001 |

To test the k-mesh, strain 1's relaxed cells were calculated again on a 6×6×4 mesh, without relaxing further. Less the offset, the stress came out, in GPa, as:

```
strain 1          0.4173 0.1207 0.1819 0.0130 -0.0084 0.0365
strain 1 reversed -0.4791 -0.1748 -0.2174 -0.0308 0.0005 -0.0559
```

Divided by the strain's smallest component, 1%, the change in half their difference moves a constant by at most 0.04 GPa.

To test the strain's size, strain 6 was repeated at half of it.

For ε₆ = 0.75%, the points were:

```
point 1
DAV:   9    -0.260223353947E+03   -0.59506E-06   -0.47113E-06  5904   0.173E-02
   1 F= -.26022335E+03 E0= -.26022335E+03  d E =-.617971E-94
  in kB      -2.80995    -2.43462    -2.50828    -1.93955    -1.56451    -0.54571
  largest force 56.9 meV/Å
point 2
DAV:  10    -0.260224653013E+03   -0.16635E-06   -0.17009E-06  3904   0.120E-02
   1 F= -.26022465E+03 E0= -.26022465E+03  d E =-.586093E-88
  in kB      -2.42847    -1.87575    -2.11347    -0.35819     0.13976    -0.08749
  largest force 6.5 meV/Å
point 3
DAV:  10    -0.260224575056E+03    0.65349E-06   -0.13920E-06  3440   0.131E-02
   1 F= -.26022458E+03 E0= -.26022458E+03  d E =-.107070E-84
  in kB      -2.47302    -2.09956    -2.15474    -0.44982    -0.00039    -0.16718
  largest force 11.6 meV/Å
point 4
DAV:  10    -0.260224669968E+03    0.53886E-06   -0.62149E-07  3040   0.102E-02
   1 F= -.26022467E+03 E0= -.26022467E+03  d E =-.289209E-86
  in kB      -2.52523    -2.00970    -2.18258    -0.51163    -0.00851    -0.16143
  largest force 5.0 meV/Å
point 5
DAV:  14    -0.260224638733E+03   -0.98553E-08   -0.17015E-07  3001   0.370E-03
   1 F= -.26022464E+03 E0= -.26022464E+03  d E =-.337046E-85
  in kB      -2.52476    -2.11776    -2.22098    -0.53835    -0.08514    -0.20496
  largest force 3.2 meV/Å
point 6
DAV:  14    -0.260224634754E+03   -0.74942E-08   -0.40529E-08  2956   0.193E-03
   1 F= -.26022463E+03 E0= -.26022463E+03  d E =-.322789E-85
  in kB      -2.49157    -2.07566    -2.18353    -0.49795    -0.05537    -0.19153
  largest force 4.2 meV/Å
point 7
DAV:  14    -0.260224648200E+03   -0.96334E-08   -0.83297E-08  2936   0.277E-03
   1 F= -.26022465E+03 E0= -.26022465E+03  d E =-.909442E-86
  in kB      -2.42397    -1.95366    -2.10882    -0.40134     0.04710    -0.13727
  largest force 5.4 meV/Å
point 8
DAV:  14    -0.260224553371E+03   -0.23971E-07   -0.35085E-07  3016   0.574E-03
   1 F= -.26022455E+03 E0= -.26022455E+03  d E =-.128244E-87
  in kB      -2.31326    -1.72459    -2.00252    -0.20425     0.26231    -0.05863
  largest force 8.7 meV/Å
point 9
DAV:  14    -0.260224656055E+03   -0.11496E-07   -0.12468E-07  2981   0.300E-03
   1 F= -.26022466E+03 E0= -.26022466E+03  d E =-.193248E-86
  in kB      -2.42020    -1.92441    -2.11832    -0.37042     0.09084    -0.13532
  largest force 7.3 meV/Å
point 10
DAV:  14    -0.260224672266E+03   -0.70031E-08   -0.56791E-08  2956   0.231E-03
   1 F= -.26022467E+03 E0= -.26022467E+03  d E =-.369121E-86
  in kB      -2.45655    -1.98505    -2.17546    -0.42407     0.04416    -0.14724
  largest force 4.1 meV/Å
point 11
DAV:  14    -0.260224672281E+03   -0.36380E-10   -0.14551E-09  2746   0.375E-04
   1 F= -.26022467E+03 E0= -.26022467E+03  d E =-.369256E-86
  in kB      -2.45586    -1.98434    -2.17496    -0.42362     0.04397    -0.14733
  largest force 2.2 meV/Å
```

For ε₆ = −0.75%, the points were:

```
point 1
DAV:   9    -0.260223018953E+03   -0.66476E-06   -0.41479E-06  5512   0.158E-02
   1 F= -.26022302E+03 E0= -.26022302E+03  d E =-.318327-103
  in kB      -1.38801    -1.47070    -1.64107     2.08813     1.69948     0.67309
  largest force 56.8 meV/Å
point 2
DAV:  10    -0.260224402443E+03    0.45037E-06   -0.12491E-06  3688   0.108E-02
   1 F= -.26022440E+03 E0= -.26022440E+03  d E =-.249386E-83
  in kB      -1.80790    -2.01907    -2.07270     0.51567     0.06303     0.22593
  largest force 4.6 meV/Å
point 3
DAV:   9    -0.260224394507E+03   -0.14427E-06   -0.30628E-06  4448   0.848E-03
   1 F= -.26022439E+03 E0= -.26022439E+03  d E =-.182082E-79
  in kB      -1.78046    -1.99979    -2.07308     0.61081     0.14132     0.26517
  largest force 6.5 meV/Å
point 4
DAV:   7    -0.260224406016E+03    0.69736E-06   -0.24312E-06  4016   0.148E-02
   1 F= -.26022441E+03 E0= -.26022441E+03  d E =-.114744E-77
  in kB      -1.78081    -2.03365    -2.06873     0.60119     0.12160     0.25560
  largest force 5.8 meV/Å
point 5
DAV:  14    -0.260224082146E+03   -0.16604E-07   -0.29770E-07  3016   0.545E-03
   1 F= -.26022408E+03 E0= -.26022408E+03  d E =-.116367E-73
  in kB      -1.62055    -2.14090    -2.02707     0.55432    -0.03037     0.25611
  largest force 14.9 meV/Å
point 6
DAV:  14    -0.260224374673E+03   -0.36034E-07   -0.34981E-07  3006   0.516E-03
   1 F= -.26022437E+03 E0= -.26022437E+03  d E =-.884619E-76
  in kB      -1.73854    -2.05649    -2.05434     0.52331     0.02537     0.23442
  largest force 11.1 meV/Å
point 7
DAV:  14    -0.260224399632E+03   -0.10245E-07   -0.99018E-08  3001   0.267E-03
   1 F= -.26022440E+03 E0= -.26022440E+03  d E =-.214508E-76
  in kB      -1.75719    -2.02049    -2.05663     0.52683     0.06210     0.24650
  largest force 5.9 meV/Å
point 8
DAV:  14    -0.260224403076E+03   -0.10434E-07   -0.93296E-08  2956   0.327E-03
   1 F= -.26022440E+03 E0= -.26022440E+03  d E =-.810329E-77
  in kB      -1.77862    -2.00159    -2.06858     0.56268     0.11224     0.26354
  largest force 2.5 meV/Å
point 9
DAV:  14    -0.260224403091E+03    0.14516E-08   -0.14774E-09  2821   0.413E-04
   1 F= -.26022440E+03 E0= -.26022440E+03  d E =-.808819E-77
  in kB      -1.77897    -2.00214    -2.06908     0.56287     0.11236     0.26331
  largest force 2.3 meV/Å
```

Less the offset, the relaxed stress is 0.026 -0.021 -0.002 -0.004 0.015 0.042 GPa, and the opposite strain's -0.042 -0.019 -0.013 -0.011 -0.026 -0.056. Half their difference is 0.034 -0.001 0.005 0.003 0.021 0.049 GPa. Doubled, that is 0.068 -0.002 0.011 0.007 0.041 0.099 GPa, against the whole strain's 0.070 -0.008 0.010 0.007 0.037 0.101. The difference has a part of 0.0013 GPa that is common to the three normal stresses, and at most 0.0045 GPa besides. The first is read as noise in the pressure, which any strain would have, and over a normal strain of 1% it is 0.13 GPa in a constant. The second holds noise as well as any curvature, and over the whole strain's smallest component, 1.5%, it is 0.30 GPa.

### The tensor

A least-squares fit of a tensor with the crystal's symmetry to all these stresses has 15 to spare. It leaves at most 0.16 GPa unexplained in a constant, and a standard deviation of 0.09 GPa. With the atoms relaxed it is, in GPa:

```
    44.8     14.8     20.0      2.2     -0.3      4.7
    14.8     36.5     18.2     -2.0      1.8     -0.4
    20.0     18.2     44.1      7.9      3.7      0.7
     2.2     -2.0      7.9      8.3     -0.3      0.4
    -0.3      1.8      3.7     -0.3     15.6      2.5
     4.7     -0.4      0.7      0.4      2.5      6.8
```

With the atoms clamped it is:

```
    99.3     34.0     51.6      6.8     -5.8      9.5
    34.0     85.3     44.6      2.1     19.9      6.5
    51.6     44.6     89.9     18.2     17.7      5.8
     6.8      2.1     18.2     36.8      5.5     21.8
    -5.8     19.9     17.7      5.5     43.0      8.2
     9.5      6.5      5.8     21.8      8.2     26.9
```

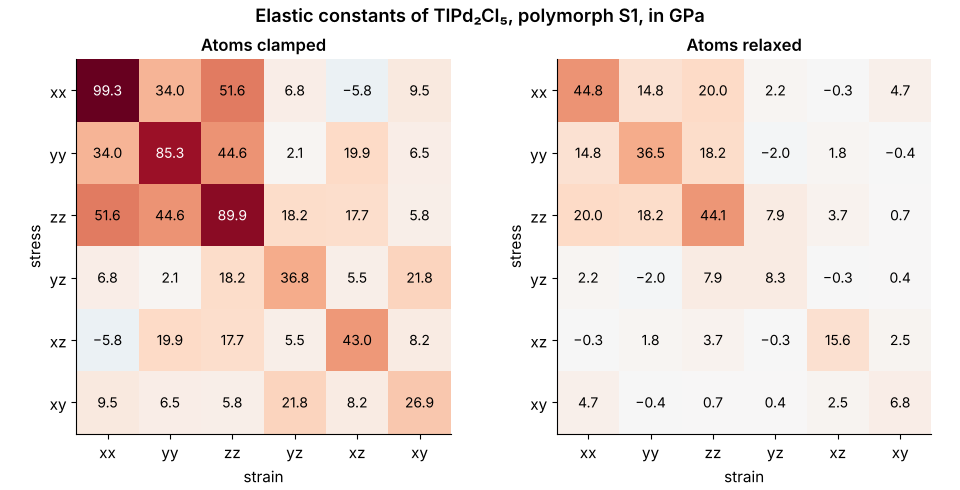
The elastic constants of polymorph S1 in GPa, with the atoms carried along by the strain (left) and after they relax (right). The atoms' own relaxation lowers the six diagonal constants by 51 to 78%.

The error bar of a constant is taken as the root of the summed squares of the fit's scatter, the change with the mesh and the change with the size of the strain, which is √(0.09² + 0.04² + 0.30²) = 0.31 GPa. A constant with an index of 1, 2 or 3 also has the noise in the pressure, which makes √(0.31² + 0.13²) = 0.34 GPa. It covers those alone, as far as the runs here test them. It leaves out the cutoff, the Fourier grids, the limit on forces, the stress left in the unstrained cell, the functional's error and the effect of temperature.

A crystal is mechanically stable if every strain costs energy, which needs all six eigenvalues to be positive in Kelvin's form, where each shear's row and column is multiplied by √2. They are 8.4, 10.2, 27.3, 28.3, 33.0 and 79.3 GPa. It is mechanically stable, since the tensor's least eigenvalue is 8.4 GPa, for a strain in the proportions ε₁ = 0.14, ε₂ = 0.27, ε₃ = −0.45, ε₄ = 1, ε₅ = 0.24, ε₆ = −0.48. This tests uniform strains only. The atoms relax within each strained cell's own size and symmetry, so an unstable vibration need not show.

### A polycrystal's moduli

The compliance is the tensor's inverse. In 1/TPa it is:

```
   33.09    -7.60   -12.75     3.08     8.70   -25.42
   -7.60    42.01   -19.38    30.39    -1.41     8.71
  -12.75   -19.38    45.44   -45.70   -11.04     9.63
    3.08    30.39   -45.70   172.42    12.05    -9.80
    8.70    -1.41   -11.04    12.05    72.80   -33.02
  -25.42     8.71     9.63    -9.80   -33.02   177.86
```

Voigt's bound gives every grain the same strain. With A = C₁₁ + C₂₂ + C₃₃ = 125.3, B = C₁₂ + C₁₃ + C₂₃ = 53.0 and D = C₄₄ + C₅₅ + C₆₆ = 30.6 GPa, the bulk modulus is (A + 2B)/9 = 25.7 GPa and the shear modulus (A − B + 3D)/15 = 10.9 GPa. Reuss's bound gives every grain the same stress. The same sums of the compliance are A′ = 120.53, B′ = -39.73 and D′ = 423.07 per TPa, so the bulk modulus is 1/(A′ + 2B′) = 24.3 GPa and the shear modulus 15/(4A′ − 4B′ + 3D′) = 7.9 GPa.

Hill's means of the two bounds are K = 25.0 GPa and G = 9.4 GPa. Young's modulus is then 9KG/(3K + G) = 25.1 GPa, and Poisson's ratio (3K − 2G)/(6K + 2G) = 0.333. The universal index of anisotropy comes from the ratios of the bounds, as 5 × 10.940/7.852 + 25.705/24.345 − 6 = 2.02, where an isotropic solid has 0. The bounds are so far apart that the means are only a rough guide.

Pugh's ratio K/G is 2.66. The larger it is, the more easily the crystal shears for its resistance to compression.

### How it depends on direction

Written with four indices, C_ijkl is the entry of Voigt's matrix, and S_ijkl is that of the compliance above, halved for each of its two pairs of indices that is a shear. Along a unit vector n, Young's modulus is 1/(S_ijkl n_i n_j n_k n_l), and the linear compressibility, by which a pressure shortens that direction, is S_ijkk n_i n_j. The shear modulus and Poisson's ratio also depend on a second direction at right angles, so the table has their ranges. The squares of the three sound speeds are the eigenvalues of C_ijkl n_j n_l over the density. The directions are those of the conventional cell.

| direction | Young's modulus (GPa) | linear compressibility (1/TPa) | shear modulus (GPa) | Poisson's ratio | sound speeds (km/s) |
| --- | --- | --- | --- | --- | --- |
| [1 0 0] | 30.2 | 12.74 | 5.3 to 15.8 | 0.22 to 0.40 | 1.03, 1.77, 2.96 |
| [0 1 0] | 24.3 | 15.68 | 5.3 to 5.9 | 0.12 to 0.50 | 1.07, 1.26, 2.66 |
| [0 0 1] | 13.3 | 17.29 | 10.5 to 12.4 | 0.20 to 0.57 | 1.52, 1.64, 2.59 |
| [1 1 0] | 18.5 | 10.56 | 6.8 to 13.1 | 0.15 to 0.66 | 1.43, 1.60, 2.71 |
| [1 −1 0] | 14.6 | 17.36 | 8.0 to 14.2 | 0.15 to 0.60 | 1.43, 1.70, 2.42 |
| [1 0 1] | 20.3 | 15.44 | 6.5 to 10.7 | -0.01 to 0.70 | 1.31, 1.48, 2.93 |
| [1 0 −1] | 18.4 | 16.11 | 7.1 to 11.6 | 0.17 to 0.53 | 1.28, 1.58, 2.77 |
| [0 1 1] | 37.0 | 10.19 | 4.4 to 15.0 | 0.19 to 0.43 | 0.96, 1.76, 3.07 |
| [0 1 −1] | 16.9 | 20.30 | 6.1 to 7.1 | 0.20 to 0.45 | 1.24, 1.35, 2.52 |
| [1 1 1] | 42.7 | 7.31 | 4.9 to 13.2 | 0.33 to 0.36 | 1.00, 1.62, 3.28 |
| [1 1 −1] | 14.5 | 17.66 | 6.3 to 14.5 | 0.13 to 0.61 | 1.24, 1.70, 2.46 |
| [1 −1 1] | 18.8 | 20.00 | 4.7 to 11.0 | -0.02 to 0.64 | 1.03, 1.62, 2.57 |
| [1 −1 −1] | 36.2 | 13.69 | 4.5 to 12.9 | 0.07 to 0.44 | 0.97, 1.64, 2.97 |

Over all directions, given as Cartesian unit vectors, Young's modulus runs from 12.3 GPa along (-0.23, -0.48, 0.85) to 45.6 GPa along (0.54, 0.25, 0.81), and the linear compressibility runs from 5.90 per TPa along (0.49, 0.61, 0.63) to 20.65 per TPa along (-0.21, 0.78, -0.59). The shear modulus runs from 4.3 to 16.6 GPa, and Poisson's ratio from -0.06 to 0.76. For some directions of pull it widens sideways, with a negative Poisson's ratio.

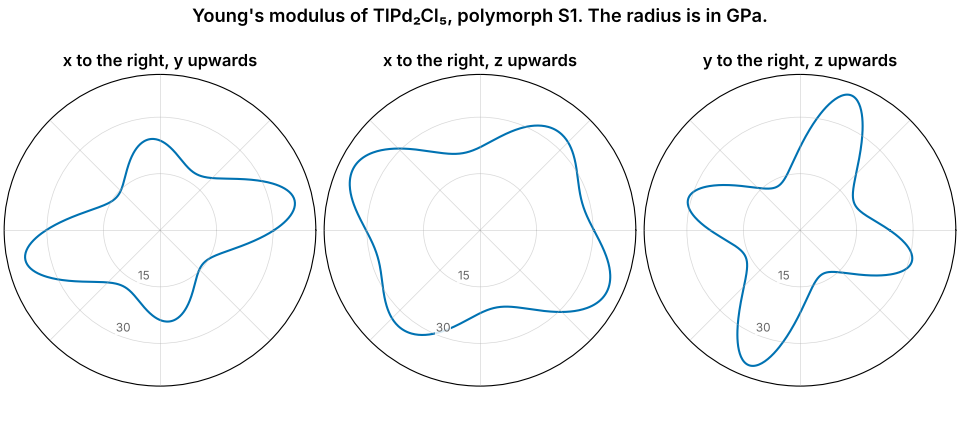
Young's modulus of polymorph S1 along each direction in the three Cartesian planes. An isotropic solid would give three equal circles. Over all directions, in these planes or not, it runs from 12.3 to 45.6 GPa.

### Sound and the Debye temperature

With the standard atomic masses, the cell's 1188.94 u in 380.74 Å³ make a density ρ of 5.185 g/cm³. In a polycrystal the longitudinal speed is √((K + 4G/3)/ρ) = 2.691 km/s and the transverse √(G/ρ) = 1.346 km/s. With these as v_l and v_t, Debye's mean speed is v = [(2/v_t³ + 1/v_l³)/3]^(−1/3) = 1.510 km/s. Averaging the single crystal's own 1/v³ over directions gives 1.463 km/s instead. With 16 atoms in the cell, Debye's wave number is k_D = (6π² N/V)^(1/3) = 1.3551 per Å, and the Debye temperature is ħ k_D v/k_B = 156 K. It governs the lattice's heat capacity at low temperatures, and ignores the optical branches.

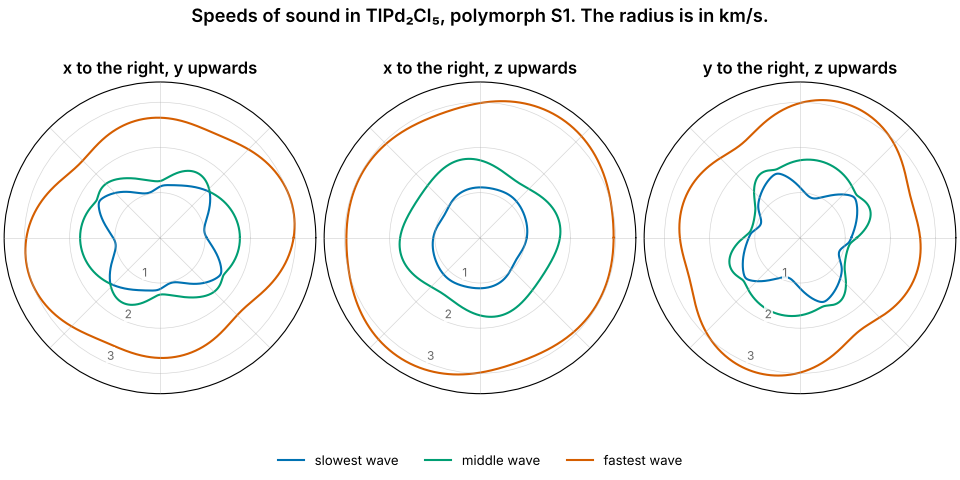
The phase speeds of the three sound waves of polymorph S1 along each direction in the three Cartesian planes. In these planes the slowest falls to 0.92 km/s, and the fastest reaches 3.19 km/s.

For error bars, the working above was repeated on 1,000 tensors. In each, every independent constant was shifted by a Gaussian draw with a standard deviation of 0.31 GPa. The noise in the pressure, 0.13 GPa, was drawn once for all the constants whose indices are both at most 3, and separately for each that has one such index. Half the range that holds the middle 68% of the results gives K = 25.0 ± 0.2 GPa, G = 9.4 ± 0.2 GPa, a Young's modulus of 25.1 ± 0.4 GPa, a Poisson's ratio of 0.333 ± 0.003, a longitudinal speed of 2.69 ± 0.01 km/s, a transverse speed of 1.35 ± 0.01 km/s and a Debye temperature of 156 ± 1 K. These leave out the uncertainty of Hill's mean itself, which the bounds put within ±0.7 GPa for K and ±1.5 GPa for G.

### Films

A film that is held to a substrate has an equal strain e in its plane and no stress on its faces. Its energy per volume is M e², where M is the plane's biaxial modulus, and its strain along the normal is proportional to e. The tensor gives these for the low-index planes:

| plane | biaxial modulus (GPa) | normal strain over e | energy at a misfit of 2% (meV/atom) |
| --- | --- | --- | --- |
| (1 0 0) | 42.7 | -0.78 | 2.5 |
| (0 1 0) | 30.1 | -1.14 | 1.8 |
| (0 0 1) | 35.3 | -1.06 | 2.1 |
| (1 1 0) | 29.1 | -1.08 | 1.7 |
| (1 0 1) | 42.9 | -0.69 | 2.6 |
| (1 0 −1) | 51.3 | -0.71 | 3.0 |
| (1 −1 0) | 35.1 | -1.28 | 2.1 |
| (0 1 1) | 32.6 | -1.00 | 1.9 |
| (0 1 −1) | 53.8 | -0.86 | 3.2 |
| (1 1 1) | 31.7 | -0.93 | 1.9 |
| (1 1 −1) | 36.0 | -1.07 | 2.1 |
| (1 −1 1) | 33.2 | -1.26 | 2.0 |
| (1 −1 −1) | 43.5 | -0.95 | 2.6 |

### How far to trust it

These are the constants of a perfect crystal at 0 K without vibrations. Warming usually softens a crystal, and pores soften a polycrystal much more. No error bar here covers the functional's own error.

## Ideal strength of TlPd2Cl5, polymorph S1

The ideal strength is the highest stress that a perfect crystal bears before it gives way. A real one fails at its flaws far sooner, but the ideal strength sets the limit, and shows which bonds go first and whether shear or tension is the easier way to fail.

The settings and the unstrained structure are those of the elastic constants: VASP with plane waves up to 600 eV and r²SCAN+rVV10, in a cell of 16 atoms with a 4×4×3 k-mesh. There is no spin polarisation or spin–orbit coupling. A load is applied in steps, each to the last one's relaxed cell. One strain is imposed, and the other five and the atoms relax until those stresses match the unstrained cell's, to forces under 10 meV/Å, or 20 after eight points. A relaxation starts from a guess in the open learned potential PET-OMat, where that stays near the start. That guess could break a bond too soon, so where the stress falls by over 3% straight after its highest, the step is done again without it. A load ends once its stress has fallen by about 2% from its highest, or after twelve steps, or at a step that doesn't settle. So only the first peak is found, which may be a slip or a change of structure rather than a fracture. The first pull is across the most widely spaced planes. The shear slides the most widely spaced planes along their shortest repeat, in one sense only. The cell keeps whatever symmetry the load leaves it, so a weaker way of failing that breaks that symmetry, or needs a larger cell, would be missed. The numbers of k-points and of points in the Fourier grids stay as they were, so along a stretch the k-mesh gets finer and the grids coarser.

For each point the listings have VASP's last cycle, its energy in eV and its stress, and then the largest force. The stress is in kbar, in the order xx, yy, zz, xy, yz, zx, and is positive in compression. In the tables it is multiplied by −0.1 and resolved on the load. It is the true stress, and the strain is the engineering one. Normal stresses first have the finite basis's offset taken off, which is 0.220 GPa, with tension positive, times the unstrained volume over the cell's own. The unstrained cell keeps a stress of -0.002 -0.015 -0.004 -0.008 -0.004 -0.008 GPa, with tension positive and in the order xx, yy, zz, yz, xz, xy. Indices are the conventional cell's, and Cartesian directions refer to the frame that has x along a and y in the plane of a and b. The unstrained cell's last point was:

```
DAV:   5    -0.260224911227E+03   -0.40516E-07   -0.38906E-07  3001   0.644E-03
   1 F= -.26022491E+03 E0= -.26022491E+03  d E =-.937351E-82
  in kB      -2.17546    -2.04882    -2.16097     0.07721     0.07502     0.03838
```

Gaps are followed on the k-mesh alone, whose points are in the calculated cell's reciprocal vectors, so the true one may be smaller.

The levels, in eV, are:

```
on the mesh  k = 0.5000 0.5000 0.0000  highest filled 2.1865  lowest empty 3.2704
```

The gap is 3.2704 − 2.1865 = 1.0839 eV.

### The pull across (0 0 1)

In Cartesian axes the pull is along (0.00, 0.00, 1.00). Each step adds a strain of 3% to the last cell. At step 2 the stress fell when the relaxation started from the guess, so that run is set aside, and from that step on the listings are of runs without one.

Step 1:

```
point 1
DAV:   9    -0.260201725168E+03   -0.50594E-06   -0.54431E-06  6520   0.202E-02
   1 F= -.26020173E+03 E0= -.26020173E+03  d E =-.868255E-89
  in kB      -1.61981    -1.34090    -6.95143    -0.22585     0.07096    -0.12168
  largest force 13.4 meV/Å
point 2
DAV:  10    -0.260202572523E+03    0.64475E-06   -0.14683E-06  3504   0.124E-02
   1 F= -.26020257E+03 E0= -.26020257E+03  d E =-.275841E-77
  in kB      -2.11643    -2.02988    -7.54444     0.06249     0.12900     0.06905
  largest force 2.6 meV/Å
```

The last point's cell, positions and forces are:

```
  volume of cell :      384.88
      direct lattice vectors                 reciprocal lattice vectors
     6.400118644  0.007135786 -0.025106514     0.156312457  0.015815360  0.021154966
     0.659294257 -6.689602240  0.129641608     0.000399240 -0.148290839  0.059626350
     1.570340507 -3.583943259 -8.923787829    -0.000433975 -0.002198812 -0.111253325

 POSITION                                       TOTAL-FORCE (eV/Angst)
 -----------------------------------------------------------------------------------
      7.58259     -8.23634     -7.89703        -0.000495      0.000554      0.000037
      6.56759     -7.26738     -4.89236         0.001512     -0.000078      0.001185
      4.20581     -7.28320     -7.12745        -0.000301     -0.000252     -0.000996
      5.50678     -3.90900     -4.69883         0.000719      0.001043      0.001488
      1.04717     -2.03007     -0.92222         0.000495     -0.000554     -0.000037
      3.12298     -6.35741     -4.12042        -0.000719     -0.001043     -0.001488
      3.45396     -3.84900     -7.18984        -0.000932     -0.002238      0.001018
      5.17580     -6.41741     -1.62941         0.000932      0.002238     -0.001018
      2.06216     -2.99903     -3.92689        -0.001512      0.000078     -0.001185
      4.42395     -2.98321     -1.69181         0.000301      0.000252      0.000996
      3.38717     -1.35003     -2.95070         0.000549      0.000743      0.000255
      5.24258     -8.91638     -5.86856        -0.000549     -0.000743     -0.000255
      2.16828     -7.31310     -6.01576         0.000133     -0.000998     -0.000591
      6.46148     -2.95331     -2.80349        -0.000133      0.000998      0.000591
      6.66683     -4.82167     -7.81762        -0.000108      0.000148      0.000151
      1.96292     -5.44474     -1.00163         0.000108     -0.000148     -0.000151
 -----------------------------------------------------------------------------------
    total drift:                                0.000000     -0.000000     -0.000000
```

The levels, in eV, are:

```
on the mesh  k = 0.5000 0.5000 0.0000  highest filled 2.0822  lowest empty 3.1934
```

The gap is 3.1934 − 2.0822 = 1.1112 eV.

Step 2:

```
point 1
DAV:  10    -0.260072200754E+03    0.43248E-06   -0.10261E-06  3576   0.182E-02
   1 F= -.26007220E+03 E0= -.26007220E+03  d E =-.998584E-58
  in kB     -15.81982   -12.95821   -31.96534    -1.60379    -4.42097    -4.81543
  largest force 392.6 meV/Å
point 2
DAV:  13    -0.260143660640E+03   -0.35491E-06   -0.50957E-07  3144   0.882E-03
   1 F= -.26014366E+03 E0= -.26014366E+03  d E =-.752626E-59
  in kB      -0.82890    -0.89310   -11.61666     0.12139    -0.05590     0.96497
  largest force 52.6 meV/Å
point 3
DAV:  13    -0.260153577463E+03    0.46432E-07   -0.16800E-06  3296   0.142E-02
   1 F= -.26015358E+03 E0= -.26015358E+03  d E =-.273459E-41
  in kB      -1.23061    -1.34317   -11.13309    -0.07454    -0.37423     0.30995
  largest force 24.7 meV/Å
point 4
DAV:  14    -0.260166440768E+03   -0.73422E-07   -0.92160E-07  3064   0.829E-03
   1 F= -.26016644E+03 E0= -.26016644E+03  d E =-.419679E-29
  in kB      -2.68007    -2.64576    -9.64349    -0.19402    -0.42814    -0.51159
  largest force 53.0 meV/Å
point 5
DAV:  13    -0.260168768107E+03   -0.61246E-06   -0.15484E-06  3456   0.139E-02
   1 F= -.26016877E+03 E0= -.26016877E+03  d E =-.143655E-20
  in kB      -2.99429    -2.57169    -6.42114    -0.12988    -0.01880    -0.89154
  largest force 88.6 meV/Å
point 6
DAV:  10    -0.260172146927E+03   -0.40970E-06   -0.57687E-06  6608   0.226E-02
   1 F= -.26017215E+03 E0= -.26017215E+03  d E =-.842139E-23
  in kB      -2.59297    -2.64046    -6.29372    -0.14470     0.10101    -0.37423
  largest force 27.1 meV/Å
point 7
DAV:  10    -0.260172687914E+03   -0.34510E-06   -0.29062E-06  5176   0.161E-02
   1 F= -.26017269E+03 E0= -.26017269E+03  d E =-.336950E-21
  in kB      -2.24460    -2.25659    -4.86671    -0.00573     0.12388     0.01852
  largest force 9.6 meV/Å
point 8
DAV:  10    -0.260172725443E+03   -0.11830E-06   -0.63429E-07  3024   0.992E-03
   1 F= -.26017273E+03 E0= -.26017273E+03  d E =-.768088E-22
  in kB      -1.90807    -1.79857    -4.73094     0.03696     0.19364     0.11398
  largest force 9.0 meV/Å
```

The last point's cell, positions and forces are:

```
  volume of cell :      386.81
      direct lattice vectors                 reciprocal lattice vectors
     6.415195300 -0.089609754 -0.024424419     0.156238951  0.019827754  0.021561459
     0.763298513 -6.550732744  0.492979501    -0.001893043 -0.149120994  0.049886817
     1.626316439 -3.030703889 -8.997625279    -0.000527837 -0.008224156 -0.108465669

 POSITION                                       TOTAL-FORCE (eV/Angst)
 -----------------------------------------------------------------------------------
      7.73196     -7.54229     -7.56406         0.002394      0.003484      0.002062
      6.74623     -6.86104     -4.47261        -0.000437      0.003444      0.003972
      4.36450     -6.65815     -6.70780        -0.002464      0.003891     -0.003926
      5.49394     -3.64259     -4.90688         0.000904     -0.007425      0.004995
      1.07285     -2.12875     -0.96501        -0.002394     -0.003484     -0.002062
      3.31087     -6.02846     -3.62219        -0.000904      0.007425     -0.004995
      3.44952     -3.36366     -7.34983         0.001046     -0.000214     -0.001215
      5.35529     -6.30738     -1.17924        -0.001046      0.000214      0.001215
      2.05858     -2.81000     -4.05646         0.000437     -0.003444     -0.003972
      4.44031     -3.01289     -1.82127         0.002464     -0.003891      0.003926
      3.42589     -1.27556     -2.95889         0.000888     -0.002136      0.001561
      5.37892     -8.39549     -5.57018        -0.000888      0.002136     -0.001561
      2.32636     -6.75060     -5.59964        -0.000219     -0.002221     -0.000867
      6.47845     -2.92045     -2.92943         0.000219      0.002221      0.000867
      6.75829     -4.36902     -7.93814        -0.001046      0.000975     -0.004722
      2.04652     -5.30203     -0.59093         0.001046     -0.000975      0.004722
 -----------------------------------------------------------------------------------
    total drift:                                0.000000     -0.000000      0.000000
```

The levels, in eV, are:

```
on the mesh  k = 0.5000 0.5000 0.0000  highest filled 2.0483  lowest empty 3.2142
```

The gap is 3.2142 − 2.0483 = 1.1659 eV.

The table follows the longest of each kind of bond that the unstrained crystal has, which are the contacts within 1.2 times an atom's nearest distance and under 1 Å longer than the sum of the covalent radii, or else under 1.1 times that sum, counting only a cation's distances to anions. Together, the steps are:

| strain (%) | stress (GPa) | energy (meV/atom) | volume (Å³/atom) | space group | gap on the mesh (eV) | longest Pd–Cl (Å) | longest Tl–Cl (Å) |
| --- | --- | --- | --- | --- | --- | --- | --- |
| 0.00 | -0.004 | 0.00 | 23.796 | P-1 | 1.084 | 2.338 | 3.453 |
| 3.00 | 0.537 | 1.40 | 24.055 | P-1 | 1.111 | 2.330 | 3.450 |
| 6.20 | 0.257 | 3.26 | 24.176 | P-1 | 1.166 | 2.330 | 3.508 |

In the relaxed steps the other five stresses stay within 0.023 GPa of the unstrained cell's. The first step's rise in stress over its strain is 18.0 GPa, where the elastic tensor, calculated separately, gives 22.0 for a very small one. The work of a step is the mean of stress times volume at its two ends, times its logarithmic strain, summed over the components. Up to step 1 that comes to 1.3 meV per atom, against a rise in energy of 1.4.

The highest stress is 0.54 GPa, at step 1, so the peak lies at a strain between 0.0 and 6.2%. If the curve bends downwards, no step rises by more than the one before it, so the peak is at most 2 × 0.537 − (-0.004) = 1.08 GPa. The strength is then 0.54 to 1.08 GPa. At step 2 the bond that has stretched most in proportion, which need not be the longest, is Tl–Cl, from 3.24 Å at rest to 3.39.

### The pull along [0 1 0]

In Cartesian axes the pull is along (-0.10, 1.00, 0.00). Each step adds a strain of 3% to the last cell. At step 5 the stress fell when the relaxation started from the guess, so that run is set aside, and from that step on the listings are of runs without one.

Step 1:

```
point 1
DAV:   9    -0.260203611949E+03   -0.11139E-06   -0.46153E-06  5928   0.190E-02
   1 F= -.26020361E+03 E0= -.26020361E+03  d E =-.910781E-13
  in kB      -1.64743    -6.61038    -1.59530     0.78325    -0.18554     0.02175
  largest force 9.2 meV/Å
point 2
DAV:  10    -0.260204496387E+03    0.43966E-06   -0.16356E-06  3920   0.125E-02
   1 F= -.26020450E+03 E0= -.26020450E+03  d E =-.962074E-96
  in kB      -2.27845    -7.48872    -2.12318     0.61318     0.00822    -0.01075
  largest force 2.8 meV/Å
```

The last point's cell, positions and forces are:

```
  volume of cell :      385.42
      direct lattice vectors                 reciprocal lattice vectors
     6.432300083 -0.039301064  0.009916718     0.155529178  0.015672410  0.020732165
     0.712426120 -6.969729382 -0.075756226    -0.000984977 -0.144306360  0.066985294
     1.557708520 -4.023223637 -8.644322054     0.000187054  0.001282637 -0.116246127

 POSITION                                       TOTAL-FORCE (eV/Angst)
 -----------------------------------------------------------------------------------
      7.67741     -9.00941     -7.85367         0.000396     -0.001950      0.000191
      6.62037     -7.82432     -4.94519         0.000221     -0.000117     -0.001668
      4.25468     -7.93598     -7.16348        -0.000915     -0.000679     -0.000858
      5.54346     -4.21235     -4.45814         0.001176      0.000217      0.001717
      1.02503     -2.02284     -0.85649        -0.000396      0.001950     -0.000191
      3.15897     -6.81991     -4.25203        -0.001176     -0.000217     -0.001717
      3.50300     -4.24187     -6.93605        -0.001265      0.000153      0.001191
      5.19944     -6.79039     -1.77411         0.001265     -0.000153     -0.001191
      2.08206     -3.20794     -3.76498        -0.000221      0.000117      0.001668
      4.44775     -3.09628     -1.54669         0.000915      0.000679      0.000858
      3.39096     -1.50125     -2.84109         0.000294      0.000360     -0.000371
      5.31147     -9.53100     -5.86907        -0.000294     -0.000360      0.000371
      2.20581     -7.89185     -6.08015         0.000325     -0.002514      0.001098
      6.49662     -3.14040     -2.63001        -0.000325      0.002514     -0.001098
      6.66723     -5.27261     -7.48789         0.000192     -0.000035      0.000308
      2.03521     -5.75965     -1.22228        -0.000192      0.000035     -0.000308
 -----------------------------------------------------------------------------------
    total drift:                                0.000000      0.000000     -0.000000
```

The levels, in eV, are:

```
on the mesh  k = 0.5000 0.5000 0.0000  highest filled 2.0822  lowest empty 3.1793
```

The gap is 3.1793 − 2.0822 = 1.0971 eV.

Step 2:

```
point 1
DAV:  10    -0.260154847602E+03    0.68026E-06   -0.78197E-07  3576   0.963E-03
   1 F= -.26015485E+03 E0= -.26015485E+03  d E =-.728060E-70
  in kB      -1.85690    -9.81628    -1.64332     1.01001    -0.08973    -0.04549
  largest force 9.5 meV/Å
point 2
DAV:  10    -0.260155327177E+03    0.15730E-06   -0.73827E-07  3016   0.103E-02
   1 F= -.26015533E+03 E0= -.26015533E+03  d E =-.224863E-64
  in kB      -2.21471   -10.11634    -2.07906     0.88522     0.03056     0.01994
  largest force 2.8 meV/Å
```

The last point's cell, positions and forces are:

```
  volume of cell :      390.46
      direct lattice vectors                 reciprocal lattice vectors
     6.435601025 -0.101748987  0.019557534     0.155584104  0.016518482  0.020632555
     0.780612590 -7.174715296 -0.142275456    -0.002440444 -0.141019885  0.069389934
     1.583625972 -4.235033191 -8.551083889     0.000396448  0.002384111 -0.118051580

 POSITION                                       TOTAL-FORCE (eV/Angst)
 -----------------------------------------------------------------------------------
      7.77537     -9.45954     -7.85768         0.000288      0.000737      0.000669
      6.70797     -8.19006     -4.97805        -0.000380     -0.001338     -0.000162
      4.34219     -8.32521     -7.18281        -0.001522     -0.000568      0.001431
      5.54739     -4.37490     -4.36782         0.001384      0.002370     -0.000539
      1.02447     -2.05195     -0.81613        -0.000288     -0.000737     -0.000669
      3.25245     -7.13660     -4.30598        -0.001384     -0.002370      0.000539
      3.52012     -4.43527     -6.84766        -0.000406      0.001732     -0.001288
      5.27972     -7.07623     -1.82615         0.000406     -0.001732      0.001288
      2.09187     -3.32144     -3.69575         0.000380      0.001338      0.000162
      4.45765     -3.18629     -1.49099         0.001522      0.000568     -0.001431
      3.40580     -1.60109     -2.80292        -0.000877     -0.000623      0.000508
      5.39404     -9.91041     -5.87088         0.000877      0.000623     -0.000508
      2.29287     -8.24137     -6.11225         0.000833     -0.001310      0.000539
      6.50697     -3.27012     -2.56155        -0.000833      0.001310     -0.000539
      6.67668     -5.50893     -7.37413        -0.000018     -0.000172      0.000175
      2.12316     -6.00257     -1.29967         0.000018      0.000172     -0.000175
 -----------------------------------------------------------------------------------
    total drift:                                0.000000      0.000000      0.000000
```

The levels, in eV, are:

```
on the mesh  k = 0.5000 -0.2500 0.3333  highest filled 1.9677  lowest empty 3.2238
on the mesh  k = 0.5000 0.5000 0.0000  highest filled 1.9595  lowest empty 3.0921
```

The gap is 3.0921 − 1.9677 = 1.1244 eV.

Step 3:

```
point 1
DAV:  10    -0.260091603032E+03   -0.35285E-07   -0.82410E-07  3696   0.158E-02
   1 F= -.26009160E+03 E0= -.26009160E+03  d E =-.410451E-58
  in kB      -1.79333   -10.74302    -1.57430     1.09911    -0.00443    -0.07003
  largest force 11.8 meV/Å
point 2
DAV:  10    -0.260092253668E+03    0.73507E-06   -0.96897E-07  3096   0.105E-02
   1 F= -.26009225E+03 E0= -.26009225E+03  d E =-.538893E-52
  in kB      -2.18646   -11.18944    -2.03811     1.00102     0.02510     0.03667
  largest force 2.6 meV/Å
```

The last point's cell, positions and forces are:

```
  volume of cell :      395.95
      direct lattice vectors                 reciprocal lattice vectors
     6.452267128 -0.174114684  0.030427642     0.155361398  0.017556824  0.020496554
     0.861774345 -7.385764290 -0.205688253    -0.004058909 -0.137868366  0.071785291
     1.617895928 -4.448797802 -8.452728769     0.000658030  0.003418082 -0.119978028

 POSITION                                       TOTAL-FORCE (eV/Angst)
 -----------------------------------------------------------------------------------
      7.90109     -9.92192     -7.86040         0.000179     -0.001046      0.000600
      6.82288     -8.56971     -5.00974         0.000105     -0.001513     -0.000604
      4.44545     -8.73057     -7.18926        -0.000652     -0.001232      0.001159
      5.57108     -4.53926     -4.27660         0.000973      0.001969      0.001459
      1.03084     -2.08676     -0.76759        -0.000179      0.001046     -0.000600
      3.36086     -7.46942     -4.35139        -0.000973     -0.001969     -0.001459
      3.53719     -4.63127     -6.74538        -0.000866      0.001421     -0.001448
      5.39475     -7.37741     -1.88261         0.000866     -0.001421      0.001448
      2.10906     -3.43897     -3.61825        -0.000105      0.001513      0.000604
      4.48649     -3.27810     -1.43873         0.000652      0.001232     -0.001159
      3.43277     -1.70740     -2.76432        -0.000555     -0.000308     -0.000226
      5.49916    -10.30128     -5.86367         0.000555      0.000308      0.000226
      2.39483     -8.60285     -6.13790         0.001335     -0.001177      0.000342
      6.53711     -3.40583     -2.49009        -0.001335      0.001177     -0.000342
      6.69534     -5.74763     -7.26022         0.000599      0.000036     -0.000070
      2.23660     -6.26105     -1.36777        -0.000599     -0.000036      0.000070
 -----------------------------------------------------------------------------------
    total drift:                                0.000000     -0.000000     -0.000000
```

The levels, in eV, are:

```
on the mesh  k = 0.5000 0.5000 0.3333  highest filled 1.8475  lowest empty 2.9992
```

The gap is 2.9992 − 1.8475 = 1.1517 eV.

Step 4:

```
point 1
DAV:  10    -0.260022564696E+03   -0.12784E-07   -0.72015E-07  3616   0.107E-02
   1 F= -.26002256E+03 E0= -.26002256E+03  d E =-.273142E-59
  in kB      -1.88700   -11.68132    -1.66752     1.08953     0.18325    -0.10959
  largest force 14.4 meV/Å
point 2
DAV:  11    -0.260023181657E+03    0.26132E-07   -0.78514E-07  3016   0.924E-03
   1 F= -.26002318E+03 E0= -.26002318E+03  d E =-.132771E-36
  in kB      -2.13852   -11.55926    -2.00909     1.02504     0.02352     0.01503
  largest force 4.5 meV/Å
```

The last point's cell, positions and forces are:

```
  volume of cell :      401.33
      direct lattice vectors                 reciprocal lattice vectors
     6.471666400 -0.232025207  0.034099563     0.155062145  0.018147490  0.020533943
     0.926178015 -7.605961124 -0.272039492    -0.005223409 -0.134769912  0.074316062
     1.651888668 -4.667847099 -8.348893052     0.000803523  0.004465449 -0.122113997

 POSITION                                       TOTAL-FORCE (eV/Angst)
 -----------------------------------------------------------------------------------
      8.00496    -10.38600     -7.87142        -0.001052     -0.000192      0.000556
      6.91741     -8.95351     -5.05139         0.000251     -0.001486     -0.000348
      4.52335     -9.15336     -7.19756        -0.000872      0.000604      0.001531
      5.60446     -4.69546     -4.18276         0.001954      0.003821     -0.001352
      1.04478     -2.11984     -0.71541         0.001052      0.000192     -0.000556
      3.44528     -7.81037     -4.40407        -0.001954     -0.003821      0.001352
      3.55251     -4.82872     -6.63569        -0.001248      0.000686     -0.001182
      5.49723     -7.67711     -1.95114         0.001248     -0.000686      0.001182
      2.13232     -3.55232     -3.53544        -0.000251      0.001486      0.000348
      4.52639     -3.35247     -1.38928         0.000872     -0.000604     -0.001531
      3.46352     -1.80480     -2.72901        -0.000511     -0.003781      0.000212
      5.58622    -10.70104     -5.85782         0.000511      0.003781     -0.000212
      2.47280     -8.98025     -6.16574        -0.000139     -0.001169      0.001888
      6.57693     -3.52558     -2.42109         0.000139      0.001169     -0.001888
      6.71983     -5.98079     -7.14610         0.000625      0.001495     -0.001214
      2.32990     -6.52504     -1.44073        -0.000625     -0.001495      0.001214
 -----------------------------------------------------------------------------------
    total drift:                               -0.000000      0.000000     -0.000000
```

The levels, in eV, are:

```
on the mesh  k = 0.5000 0.2500 0.3333  highest filled 1.7619  lowest empty 3.0319
on the mesh  k = 0.5000 0.5000 0.3333  highest filled 1.7595  lowest empty 2.9090
```

The gap is 2.9090 − 1.7619 = 1.1471 eV.

Step 5:

```
point 1
DAV:  12    -0.259877564884E+03   -0.24062E-06   -0.70991E-07  3040   0.765E-03
   1 F= -.25987756E+03 E0= -.25987756E+03  d E =-.387185E-23
  in kB     -10.44129   -30.72925   -13.77018    -0.38666    -0.42574    -4.19094
  largest force 345.4 meV/Å
point 2
DAV:  14    -0.259950160088E+03    0.90509E-07   -0.44463E-07  3024   0.706E-03
   1 F= -.25995016E+03 E0= -.25995016E+03  d E =-.193746E-24
  in kB      -1.14866    -9.86107    -1.15000     1.46322    -0.25161     1.02484
  largest force 56.2 meV/Å
point 3
DAV:  10    -0.259953375215E+03    0.36587E-06   -0.33642E-06  4872   0.179E-02
   1 F= -.25995338E+03 E0= -.25995338E+03  d E =-.404702E-22
  in kB      -2.00990   -11.30526    -2.23792     1.19524     0.19175    -0.05312
  largest force 9.1 meV/Å
point 4
DAV:   9    -0.259953844062E+03   -0.46745E-06   -0.77839E-07  3088   0.117E-02
   1 F= -.25995384E+03 E0= -.25995384E+03  d E =-.688644E-22
  in kB      -2.09695   -11.18225    -2.04690     0.96427    -0.00017    -0.04479
  largest force 4.2 meV/Å
point 5
DAV:  10    -0.259954485981E+03   -0.78699E-06   -0.21885E-06  4024   0.117E-02
   1 F= -.25995449E+03 E0= -.25995449E+03  d E =-.114248E-21
  in kB      -2.13932   -10.33272    -1.74928     0.71662    -0.24712     0.05278
  largest force 12.5 meV/Å
point 6
DAV:   8    -0.259954709579E+03    0.72595E-06   -0.21545E-06  4080   0.146E-02
   1 F= -.25995471E+03 E0= -.25995471E+03  d E =-.325493E-22
  in kB      -2.09431   -10.31782    -1.87339     0.86884    -0.05660     0.04150
  largest force 7.1 meV/Å
```

The last point's cell, positions and forces are:

```
  volume of cell :      405.82
      direct lattice vectors                 reciprocal lattice vectors
     6.509795302 -0.202737144  0.014659706     0.154079673  0.016466950  0.021237129
     0.888200044 -7.842442644 -0.363159482    -0.004273925 -0.131601953  0.077884976
     1.654698260 -4.906926541 -8.200414152     0.000464718  0.005857497 -0.125356271

 POSITION                                       TOTAL-FORCE (eV/Angst)
 -----------------------------------------------------------------------------------
      7.99850    -10.82244     -7.90012         0.000249     -0.000931      0.002921
      6.89413     -9.30176     -5.12939        -0.001135      0.002507      0.000562
      4.46747     -9.59153     -7.22406        -0.000754      0.000631     -0.000501
      5.66775     -4.79091     -4.06783        -0.001968     -0.002487      0.003022
      1.05420     -2.12966     -0.64879        -0.000249      0.000931     -0.002921
      3.38495     -8.16120     -4.48109         0.001968      0.002487     -0.003022
      3.57354     -5.01385     -6.48330        -0.003545     -0.001591     -0.000543
      5.47916     -7.93826     -2.06561         0.003545      0.001591      0.000543
      2.15856     -3.65035     -3.41952         0.001135     -0.002507     -0.000562
      4.58522     -3.36057     -1.32486         0.000754     -0.000631      0.000501
      3.48510     -1.86713     -2.68662         0.000464     -0.000571      0.001651
      5.56759    -11.08498     -5.86229        -0.000464      0.000571     -0.001651
      2.41742     -9.39404     -6.20401        -0.003430     -0.000617     -0.006212
      6.63528     -3.55807     -2.34490         0.003430      0.000617      0.006212
      6.74644     -6.15215     -7.00356        -0.000060      0.000273     -0.000460
      2.30626     -6.79995     -1.54535         0.000060     -0.000273      0.000460
 -----------------------------------------------------------------------------------
    total drift:                                0.000000      0.000000      0.000000
```

The levels, in eV, are:

```
on the mesh  k = 0.5000 0.2500 0.3333  highest filled 1.6895  lowest empty 2.9442
on the mesh  k = 0.5000 0.5000 0.3333  highest filled 1.6808  lowest empty 2.8446
```

The gap is 2.8446 − 1.6895 = 1.1551 eV.

The table follows the longest of each kind of bond that the unstrained crystal has, which are the contacts within 1.2 times an atom's nearest distance and under 1 Å longer than the sum of the covalent radii, or else under 1.1 times that sum, counting only a cation's distances to anions. Together, the steps are:

| strain (%) | stress (GPa) | energy (meV/atom) | volume (Å³/atom) | space group | gap on the mesh (eV) | longest Pd–Cl (Å) | longest Tl–Cl (Å) |
| --- | --- | --- | --- | --- | --- | --- | --- |
| 0.00 | -0.013 | 0.00 | 23.796 | P-1 | 1.084 | 2.338 | 3.453 |
| 3.00 | 0.539 | 1.28 | 24.089 | P-1 | 1.097 | 2.341 | 3.461 |
| 6.09 | 0.807 | 4.35 | 24.404 | P-1 | 1.124 | 2.342 | 3.463 |
| 9.30 | 0.919 | 8.29 | 24.747 | P-1 | 1.152 | 2.341 | 3.469 |
| 12.61 | 0.959 | 12.61 | 25.083 | P-1 | 1.147 | 2.340 | 3.473 |
| 16.02 | 0.835 | 16.89 | 25.364 | P-1 | 1.155 | 2.340 | 3.507 |

In the relaxed steps the other five stresses stay within 0.015 GPa of the unstrained cell's. The first step's rise in stress over its strain is 18.4 GPa, where the elastic tensor, calculated separately, gives 24.3 for a very small one. The work of a step is the mean of stress times volume at its two ends, times its logarithmic strain, summed over the components. Up to step 4 that comes to 12.5 meV per atom, against a rise in energy of 12.6.

The highest stress is 0.96 GPa, at step 4, so the peak lies at a strain between 9.3 and 16.0%. If the curve bends downwards, no step rises by more than the one before it, so the peak is at most 2 × 0.919 − 0.807 = 1.03 GPa. The strength is then 0.96 to 1.03 GPa. At step 5 the bond that has stretched most in proportion, which need not be the longest, is Tl–Cl, from 3.19 Å at rest to 3.26.

### The pull along [1 0 0]

In Cartesian axes the pull is along (1.00, 0.00, 0.00). Each step adds a strain of 3% to the last cell.

Step 1:

```
point 1
DAV:   9    -0.260194704478E+03   -0.28554E-06   -0.46044E-06  5864   0.173E-02
   1 F= -.26019470E+03 E0= -.26019470E+03  d E =-.927313-105
  in kB      -9.95547    -1.56620    -1.53852     0.02860     0.10156     0.10016
  largest force 19.1 meV/Å
point 2
DAV:  10    -0.260195049160E+03    0.74297E-06   -0.19741E-06  4272   0.182E-02
   1 F= -.26019505E+03 E0= -.26019505E+03  d E =-.425038E-80
  in kB     -10.33240    -2.08669    -2.09556     0.03189     0.03134    -0.00912
  largest force 3.4 meV/Å
```

The last point's cell, positions and forces are:

```
  volume of cell :      385.27
      direct lattice vectors                 reciprocal lattice vectors
     6.634974014 -0.074386533  0.020936279     0.150843605  0.017126614  0.020566785
     0.767039358 -6.736789861 -0.015781939    -0.001875166 -0.148805733  0.065557596
     1.611679747 -3.824783178 -8.635574334     0.000369136  0.000313472 -0.115870004

 POSITION                                       TOTAL-FORCE (eV/Angst)
 -----------------------------------------------------------------------------------
      7.97113     -8.65344     -7.75642         0.000906      0.000503      0.002051
      6.88592     -7.49415     -4.87631         0.000263      0.000648     -0.001347
      4.38195     -7.56708     -7.01509        -0.000113      0.001407      0.001241
      5.76609     -4.09290     -4.52714        -0.000826     -0.001558     -0.001316
      1.04257     -1.98252     -0.87400        -0.000906     -0.000503     -0.002051
      3.24760     -6.54306     -4.10328         0.000826      0.001558      0.001316
      3.60316     -4.07850     -6.90328         0.000194      0.000469      0.002371
      5.41053     -6.55746     -1.72714        -0.000194     -0.000469     -0.002371
      2.12777     -3.14181     -3.75411        -0.000263     -0.000648      0.001347
      4.63174     -3.06888     -1.61533         0.000113     -0.001407     -0.001241
      3.49734     -1.47174     -2.83735         0.000245     -0.000605     -0.003288
      5.51635     -9.16422     -5.79307        -0.000245      0.000605      0.003288
      2.30327     -7.55667     -5.96565         0.000071     -0.000478      0.001506
      6.71043     -3.07929     -2.66477        -0.000071      0.000478     -0.001506
      6.88328     -5.10674     -7.53034        -0.001128      0.000138      0.000846
      2.13041     -5.52922     -1.10008         0.001128     -0.000138     -0.000846
 -----------------------------------------------------------------------------------
    total drift:                                0.000000     -0.000000     -0.000000
```

The levels, in eV, are:

```
on the mesh  k = 0.5000 0.5000 0.0000  highest filled 2.0606  lowest empty 3.1226
```

The gap is 3.1226 − 2.0606 = 1.0620 eV.

Step 2:

```
point 1
DAV:  10    -0.260111796511E+03    0.55624E-06   -0.82867E-07  3640   0.156E-02
   1 F= -.26011180E+03 E0= -.26011180E+03  d E =-.192017E-94
  in kB     -16.80928    -1.68303    -1.38064     0.02014     0.02523     0.02348
  largest force 12.8 meV/Å
point 2
DAV:  10    -0.260112475792E+03    0.30193E-06   -0.99609E-07  3360   0.146E-02
   1 F= -.26011248E+03 E0= -.26011248E+03  d E =-.806753E-73
  in kB     -17.00559    -2.07402    -2.07762    -0.02505     0.01186    -0.01552
  largest force 5.1 meV/Å
point 3
DAV:  13    -0.260112755264E+03    0.18835E-06   -0.12798E-06  3176   0.131E-02
   1 F= -.26011276E+03 E0= -.26011276E+03  d E =-.339979E-57
  in kB     -16.35222    -2.45017    -2.81924    -0.13975    -0.03803    -0.20004
  largest force 21.0 meV/Å
point 4
DAV:  10    -0.260113233537E+03   -0.75169E-06   -0.18362E-06  3904   0.122E-02
   1 F= -.26011323E+03 E0= -.26011323E+03  d E =-.171317E-54
  in kB     -15.65506    -2.32802    -2.60882     0.06438     0.02489    -0.02695
  largest force 12.2 meV/Å
point 5
DAV:  10    -0.260113376041E+03    0.55697E-08   -0.16150E-06  3752   0.122E-02
   1 F= -.26011338E+03 E0= -.26011338E+03  d E =-.734530E-55
  in kB     -15.53109    -2.04502    -2.16256     0.17243     0.07150     0.18147
  largest force 6.8 meV/Å
```

The last point's cell, positions and forces are:

```
  volume of cell :      389.16
      direct lattice vectors                 reciprocal lattice vectors
     6.836315253 -0.216069378 -0.013840046     0.146975257  0.020692617  0.021542643
     0.931190268 -6.643745473  0.028527316    -0.004638239 -0.150890155  0.064615300
     1.785332151 -3.734698249 -8.593141255    -0.000252115 -0.000534249 -0.116192068

 POSITION                                       TOTAL-FORCE (eV/Angst)
 -----------------------------------------------------------------------------------
      8.44657     -8.61129     -7.68081        -0.002576     -0.000133     -0.000397
      7.33183     -7.42977     -4.83996         0.001493     -0.000172      0.001445
      4.68300     -7.41876     -6.84784         0.000548      0.000528     -0.000321
      6.04159     -4.11723     -4.64915        -0.000460     -0.000340     -0.001772
      1.10626     -1.98322     -0.89764         0.002576      0.000133      0.000397
      3.51124     -6.47728     -3.92930         0.000460      0.000340      0.001772
      3.72719     -4.01821     -6.85931        -0.001579      0.003238     -0.000332
      5.82565     -6.57630     -1.71914         0.001579     -0.003238      0.000332
      2.22101     -3.16475     -3.73849        -0.001493      0.000172     -0.001445
      4.86983     -3.17576     -1.73061        -0.000548     -0.000528      0.000321
      3.66944     -1.54241     -2.84063         0.005183      0.001870      0.004009
      5.88340     -9.05210     -5.73783        -0.005183     -0.001870     -0.004009
      2.57690     -7.41546     -5.83437         0.002899      0.001350      0.003465
      6.97594     -3.17906     -2.74409        -0.002899     -0.001350     -0.003465
      7.30148     -5.16485     -7.56213         0.001406      0.001397     -0.001894
      2.25136     -5.42966     -1.01633        -0.001406     -0.001397      0.001894
 -----------------------------------------------------------------------------------
    total drift:                                0.000000      0.000000     -0.000000
```

The levels, in eV, are:

```
on the mesh  k = 0.5000 -0.2500 0.3333  highest filled 1.9543  lowest empty 3.1545
on the mesh  k = 0.5000 0.5000 0.0000  highest filled 1.9511  lowest empty 3.0120
```

The gap is 3.0120 − 1.9543 = 1.0577 eV.

Step 3:

```
point 1
DAV:  10    -0.260010492547E+03    0.16093E-06   -0.86395E-07  3760   0.167E-02
   1 F= -.26001049E+03 E0= -.26001049E+03  d E =-.546335E-34
  in kB     -19.11364    -1.64799    -1.30048    -0.35947     0.48507     0.17511
  largest force 28.1 meV/Å
point 2
DAV:  10    -0.260012617136E+03    0.69318E-07   -0.10332E-06  3744   0.111E-02
   1 F= -.26001262E+03 E0= -.26001262E+03  d E =-.158334E-26
  in kB     -18.23426    -2.08768    -2.04848     0.09357     0.13120     0.05848
  largest force 7.2 meV/Å
point 3
DAV:   9    -0.260012560214E+03   -0.29133E-06   -0.74407E-06  6592   0.274E-02
   1 F= -.26001256E+03 E0= -.26001256E+03  d E =-.133708E-24
  in kB     -17.80835    -2.07945    -2.07901     0.10413     0.05163     0.00431
  largest force 6.0 meV/Å
```

The last point's cell, positions and forces are:

```
  volume of cell :      391.95
      direct lattice vectors                 reciprocal lattice vectors
     7.049008370 -0.409187447 -0.105827893     0.143710354  0.025688450  0.023661972
     1.145458405 -6.499870490  0.099626687    -0.008022255 -0.154308212  0.062290176
     2.058299007 -3.583076241 -8.611083172    -0.001858976 -0.002100987 -0.115699537

 POSITION                                       TOTAL-FORCE (eV/Angst)
 -----------------------------------------------------------------------------------
      9.04273     -8.50692     -7.66305         0.001345     -0.000121     -0.001899
      7.89728     -7.30580     -4.85562        -0.001599     -0.001972     -0.000404
      5.08650     -7.17646     -6.66738         0.000488     -0.000209     -0.000623
      6.37888     -4.12892     -4.89449        -0.000930     -0.000247      0.000129
      1.21004     -1.98521     -0.95424        -0.001345      0.000121      0.001899
      3.87389     -6.36322     -3.72280         0.000930      0.000247     -0.000129
      3.85795     -3.90808     -6.85361         0.003088     -0.002101     -0.003257
      6.39481     -6.58405     -1.76368        -0.003088      0.002101      0.003257
      2.35548     -3.18633     -3.76166         0.001599      0.001972      0.000404
      5.16626     -3.31567     -1.94990        -0.000488      0.000209      0.000623
      3.90351     -1.62830     -2.90135        -0.005448     -0.000921      0.002252
      6.34925     -8.86383     -5.71594         0.005448      0.000921     -0.002252
      2.95411     -7.18427     -5.68918         0.000962     -0.000524     -0.001405
      7.29866     -3.30786     -2.92811        -0.000962      0.000524      0.001405
      7.87041     -5.24159     -7.70408        -0.000983     -0.001830      0.000561
      2.38235     -5.25055     -0.91320         0.000983      0.001830     -0.000561
 -----------------------------------------------------------------------------------
    total drift:                               -0.000000      0.000000      0.000000
```

The levels, in eV, are:

```
on the mesh  k = 0.5000 -0.2500 0.3333  highest filled 1.8742  lowest empty 3.0475
on the mesh  k = 0.5000 0.5000 0.3333  highest filled 1.8386  lowest empty 2.9225
```

The gap is 2.9225 − 1.8742 = 1.0483 eV.

Step 4:

```
point 1
DAV:  10    -0.259874136601E+03   -0.18117E-06   -0.11568E-06  3848   0.153E-02
   1 F= -.25987414E+03 E0= -.25987414E+03  d E =-.209195E-17
  in kB     -24.24234    -1.67361    -1.38601    -0.05144     0.13634    -0.06625
  largest force 22.5 meV/Å
point 2
DAV:  11    -0.259874655042E+03    0.35483E-06   -0.17513E-06  3296   0.132E-02
   1 F= -.25987466E+03 E0= -.25987466E+03  d E =-.224762E-36
  in kB     -24.48077    -1.98953    -2.01491     0.04181     0.06523    -0.02623
  largest force 6.5 meV/Å
point 3
DAV:  10    -0.259874474866E+03    0.26352E-06   -0.14131E-06  3728   0.118E-02
   1 F= -.25987447E+03 E0= -.25987447E+03  d E =-.365917E-35
  in kB     -24.27335    -1.96250    -2.10669     0.09520     0.05353     0.04533
  largest force 16.0 meV/Å
point 4
DAV:  10    -0.259874676598E+03   -0.11789E-06   -0.55930E-07  3024   0.747E-03
   1 F= -.25987468E+03 E0= -.25987468E+03  d E =-.331566E-36
  in kB     -24.36517    -1.94896    -2.05651     0.05949     0.07813     0.02631
  largest force 3.6 meV/Å
```

The last point's cell, positions and forces are:

```
  volume of cell :      395.90
      direct lattice vectors                 reciprocal lattice vectors
     7.266406411 -0.488822396 -0.173108921     0.140077681  0.027634886  0.025144911
     1.254545929 -6.436651412  0.085195941    -0.009019177 -0.156287819  0.062734943
     2.242164384 -3.568826488 -8.568456421    -0.002919673 -0.002112275 -0.116591367

 POSITION                                       TOTAL-FORCE (eV/Angst)
 -----------------------------------------------------------------------------------
      9.53017     -8.54956     -7.70347         0.000171      0.000865      0.000754
      8.32036     -7.28559     -4.95683        -0.000679     -0.000527     -0.000163
      5.36221     -7.13185     -6.57934        -0.000405     -0.001123      0.001288
      6.68493     -4.15649     -4.99438        -0.000284      0.000267     -0.001268
      1.23294     -1.94474     -0.95290        -0.000171     -0.000865     -0.000754
      4.07819     -6.33781     -3.66199         0.000284     -0.000267      0.001268
      4.00921     -3.91808     -6.75099        -0.001078     -0.000694      0.000061
      6.75391     -6.57622     -1.90538         0.001078      0.000694     -0.000061
      2.44276     -3.20871     -3.69954         0.000679      0.000527      0.000163
      5.40090     -3.36245     -2.07703         0.000405      0.001123     -0.001288
      4.06719     -1.66744     -2.92666         0.001496     -0.002306     -0.002256
      6.69593     -8.82686     -5.72971        -0.001496      0.002306      0.002256
      3.19266     -7.14658     -5.64909        -0.000488      0.000357      0.001317
      7.57045     -3.34772     -3.00728         0.000488     -0.000357     -0.001317
      8.26118     -5.32063     -7.77444         0.000587     -0.000416     -0.000309
      2.50194     -5.17367     -0.88193        -0.000587      0.000416      0.000309
 -----------------------------------------------------------------------------------
    total drift:                                0.000000     -0.000000     -0.000000
```

The levels, in eV, are:

```
on the mesh  k = 0.2500 -0.2500 0.3333  highest filled 1.7531  lowest empty 3.1817
on the mesh  k = 0.5000 0.5000 0.3333  highest filled 1.7069  lowest empty 2.7847
```

The gap is 2.7847 − 1.7531 = 1.0316 eV.

Step 5:

```
point 1
DAV:  11    -0.259683120483E+03    0.91361E-07   -0.14726E-06  3680   0.102E-02
   1 F= -.25968312E+03 E0= -.25968312E+03  d E =-.386549E-26
  in kB     -31.68183    -1.47141    -1.38726     0.17247     0.00128    -0.08397
  largest force 19.1 meV/Å
point 2
DAV:  12    -0.259684095957E+03   -0.51812E-07   -0.22986E-06  3984   0.109E-02
   1 F= -.25968410E+03 E0= -.25968410E+03  d E =-.206400E-16
  in kB     -31.79988    -1.84735    -1.94239     0.07501     0.04113     0.04136
  largest force 5.6 meV/Å
point 3
DAV:  11    -0.259683986205E+03    0.58797E-06   -0.88828E-07  3032   0.121E-02
   1 F= -.25968399E+03 E0= -.25968399E+03  d E =-.286679E-15
  in kB     -31.74455    -1.91174    -2.06353     0.05750     0.08164     0.02921
  largest force 3.4 meV/Å
```

The last point's cell, positions and forces are:

```
  volume of cell :      401.54
      direct lattice vectors                 reciprocal lattice vectors
     7.488867645 -0.521771378 -0.267149128     0.136485957  0.028502996  0.027150459
     1.322257658 -6.401128991  0.072991394    -0.008710813 -0.157302923  0.063043586
     2.436442241 -3.550022751 -8.521177178    -0.004353614 -0.002241041 -0.117665853

 POSITION                                       TOTAL-FORCE (eV/Angst)
 -----------------------------------------------------------------------------------
     10.00450     -8.57029     -7.79148        -0.001628     -0.000021      0.000315
      8.72341     -7.25993     -5.09952        -0.001055     -0.000646      0.002458
      5.61580     -7.09313     -6.50774        -0.001522      0.000307      0.000043
      6.99902     -4.14723     -5.09337        -0.001312      0.000460     -0.003155
      1.24307     -1.90263     -0.92385         0.001628      0.000021     -0.000315
      4.24855     -6.32569     -3.62196         0.001312     -0.000460      0.003155
      4.17452     -3.90720     -6.61785        -0.000850      0.000819     -0.000788
      7.07305     -6.56573     -2.09749         0.000850     -0.000819      0.000788
      2.52416     -3.21299     -3.61582         0.001055      0.000646     -0.002458
      5.63177     -3.37979     -2.20759         0.001522     -0.000307     -0.000043
      4.22953     -1.68426     -2.96300         0.000263     -0.002353      0.001988
      7.01804     -8.78867     -5.75234        -0.000263      0.002353     -0.001988
      3.40589     -7.13151     -5.62845        -0.000535     -0.000381      0.001872
      7.84168     -3.34142     -3.08689         0.000535      0.000381     -0.001872
      8.65589     -5.34304     -7.86746         0.000675     -0.000704     -0.000005
      2.59168     -5.12988     -0.84787        -0.000675      0.000704      0.000005
 -----------------------------------------------------------------------------------
    total drift:                                0.000000      0.000000      0.000000
```

The levels, in eV, are:

```
on the mesh  k = 0.2500 -0.2500 0.3333  highest filled 1.6100  lowest empty 3.0070
on the mesh  k = 0.5000 0.5000 0.3333  highest filled 1.5431  lowest empty 2.6187
```

The gap is 2.6187 − 1.6100 = 1.0087 eV.

Step 6:

```
point 1
DAV:  12    -0.259435386449E+03   -0.13635E-06   -0.43986E-07  3336   0.721E-03
   1 F= -.25943539E+03 E0= -.25943539E+03  d E =-.100712E-14
  in kB     -39.54244    -1.28383    -1.64562     0.03079    -0.22052    -0.27050
  largest force 19.1 meV/Å
point 2
DAV:   9    -0.259436483515E+03    0.62929E-06   -0.39291E-06  5200   0.265E-02
   1 F= -.25943648E+03 E0= -.25943648E+03  d E =-.879176E-16
  in kB     -38.91566    -1.77638    -1.82832     0.09571     0.03140    -0.04832
  largest force 3.4 meV/Å
point 3
DAV:   9    -0.259436793090E+03    0.35151E-06   -0.12837E-06  3632   0.168E-02
   1 F= -.25943679E+03 E0= -.25943679E+03  d E =-.117293E-17
  in kB     -38.46421    -1.91086    -2.02730     0.03861     0.03534     0.08107
  largest force 2.6 meV/Å
point 4
DAV:  10    -0.259436782641E+03    0.43671E-06   -0.64455E-07  3288   0.105E-02
   1 F= -.25943678E+03 E0= -.25943678E+03  d E =-.166798E-21
  in kB     -37.67237    -1.96472    -2.06417    -0.01765     0.07470     0.23282
  largest force 3.8 meV/Å
```

The last point's cell, positions and forces are:

```
  volume of cell :      409.49
      direct lattice vectors                 reciprocal lattice vectors
     7.718903322 -0.480365474 -0.454431813     0.133131089  0.028179434  0.031004826
     1.328928264 -6.387028187  0.098732084    -0.006118863 -0.156883565  0.061902658
     2.706127396 -3.452362979 -8.482036190    -0.007203828 -0.003335882 -0.118836772

 POSITION                                       TOTAL-FORCE (eV/Angst)
 -----------------------------------------------------------------------------------
     10.46539     -8.43609     -7.95045        -0.001868     -0.000671     -0.000985
      9.09340     -7.12836     -5.29547        -0.002919      0.002248      0.000904
      5.82239     -6.96819     -6.39707         0.002872      0.001388      0.000541
      7.38267     -4.01450     -5.31721        -0.002383     -0.000412     -0.002173
      1.28857     -1.88367     -0.88728         0.001868      0.000671      0.000985
      4.37129     -6.30526     -3.52052         0.002383      0.000412      0.002173
      4.38844     -3.79112     -6.50328         0.002623      0.002147      0.000121
      7.36552     -6.52864     -2.33446        -0.002623     -0.002147     -0.000121
      2.66056     -3.19139     -3.54227         0.002919     -0.002248     -0.000904
      5.93157     -3.35157     -2.44066        -0.002872     -0.001388     -0.000541
      4.43617     -1.66236     -3.04075         0.001921      0.001970     -0.000072
      7.31779     -8.65739     -5.79699        -0.001921     -0.001970      0.000072
      3.57956     -7.06842     -5.56335        -0.000317      0.000925     -0.001266
      8.17440     -3.25133     -3.27439         0.000317     -0.000925      0.001266
      9.16897     -5.23398     -8.06272        -0.001877      0.000172      0.000485
      2.58499     -5.08577     -0.77502         0.001877     -0.000172     -0.000485
 -----------------------------------------------------------------------------------
    total drift:                                0.000000     -0.000000     -0.000000
```

The levels, in eV, are:

```
on the mesh  k = 0.2500 -0.2500 0.3333  highest filled 1.4119  lowest empty 2.7764
on the mesh  k = 0.5000 0.5000 0.3333  highest filled 1.3421  lowest empty 2.4190
```

The gap is 2.4190 − 1.4119 = 1.0071 eV.

Step 7:

```
point 1
DAV:  12    -0.259140925636E+03   -0.24278E-06   -0.44799E-07  3448   0.666E-03
   1 F= -.25914093E+03 E0= -.25914093E+03  d E =-.463967E-25
  in kB     -44.63845    -0.99269    -1.69073    -0.03677    -0.31444    -0.06531
  largest force 34.9 meV/Å
point 2
DAV:  13    -0.259143074851E+03    0.54310E-06   -0.38002E-06  4976   0.211E-02
   1 F= -.25914307E+03 E0= -.25914307E+03  d E =-.253785E-23
  in kB     -44.69638    -1.95238    -1.94847     0.15419     0.04614    -0.04871
  largest force 7.8 meV/Å
point 3
DAV:  10    -0.259143145790E+03   -0.78838E-06   -0.10835E-06  3232   0.932E-03
   1 F= -.25914315E+03 E0= -.25914315E+03  d E =-.558468E-25
  in kB     -44.51308    -1.81742    -1.88453     0.08390     0.03849    -0.01271
  largest force 10.4 meV/Å
point 4
DAV:   9    -0.259143156254E+03    0.71686E-07   -0.55282E-06  5432   0.157E-02
   1 F= -.25914316E+03 E0= -.25914316E+03  d E =-.527267E-25
  in kB     -44.37616    -1.76461    -1.88169     0.07116     0.05680     0.01891
  largest force 4.5 meV/Å
```

The last point's cell, positions and forces are:

```
  volume of cell :      416.47
      direct lattice vectors                 reciprocal lattice vectors
     7.959489709 -0.394161484 -0.674036453     0.130045754  0.027830075  0.035796730
     1.306208079 -6.364178109  0.202497184    -0.002734045 -0.155818637  0.058833766
     3.004868323 -3.227180604 -8.407407354    -0.010491845 -0.005984166 -0.120395573

 POSITION                                       TOTAL-FORCE (eV/Angst)
 -----------------------------------------------------------------------------------
     10.94504     -8.11037     -8.04558         0.000092      0.000933      0.000153
      9.45901     -6.84572     -5.42956        -0.001473      0.000120     -0.000146
      6.02496     -6.70120     -6.16289        -0.000320      0.000768      0.000227
      7.79775     -3.73740     -5.60026         0.000451      0.000324     -0.000640
      1.32552     -1.87515     -0.83337        -0.000092     -0.000933     -0.000153
      4.47281     -6.24813     -3.27868        -0.000451     -0.000324      0.000640
      4.65617     -3.53519     -6.38261        -0.000793     -0.000223      0.000502
      7.61440     -6.45033     -2.49633         0.000793      0.000223     -0.000502
      2.81155     -3.13980     -3.44939         0.001473     -0.000120      0.000146
      6.24561     -3.28432     -2.71605         0.000320     -0.000768     -0.000227
      4.64949     -1.60818     -3.10611         0.001569      0.002080      0.000268
      7.62108     -8.37734     -5.77283        -0.001569     -0.002080     -0.000268
      3.74730     -6.89649     -5.38538        -0.002779      0.000514      0.003442
      8.52327     -3.08903     -3.49357         0.002779     -0.000514     -0.003442
      9.73108     -4.96147     -8.23171        -0.000352      0.000080      0.000073
      2.53949     -5.02405     -0.64724         0.000352     -0.000080     -0.000073
 -----------------------------------------------------------------------------------
    total drift:                               -0.000000     -0.000000      0.000000
```

The levels, in eV, are:

```
on the mesh  k = 0.2500 -0.2500 0.3333  highest filled 1.2170  lowest empty 2.5682
on the mesh  k = 0.5000 0.5000 0.3333  highest filled 1.1855  lowest empty 2.2439
```

The gap is 2.2439 − 1.2170 = 1.0269 eV.

Step 8:

```
point 1
DAV:  12    -0.258771686114E+03   -0.57753E-06   -0.76927E-07  3464   0.901E-03
   1 F= -.25877169E+03 E0= -.25877169E+03  d E =-.125953E-19
  in kB     -55.46437    -1.32180    -1.90682     0.20008    -0.20658    -0.20655
  largest force 23.0 meV/Å
point 2
DAV:  12    -0.258773609299E+03   -0.41488E-06   -0.69845E-07  3232   0.870E-03
   1 F= -.25877361E+03 E0= -.25877361E+03  d E =-.190946E-17
  in kB     -55.36430    -1.61400    -1.81767     0.26443    -0.23030    -0.03409
  largest force 20.3 meV/Å
point 3
DAV:  11    -0.258774674267E+03    0.48128E-06   -0.12483E-06  3416   0.128E-02
   1 F= -.25877467E+03 E0= -.25877467E+03  d E =-.107754E-17
  in kB     -55.30079    -1.80236    -1.80784     0.13306    -0.15050     0.16072
  largest force 17.5 meV/Å
point 4
DAV:  12    -0.258774757005E+03   -0.12713E-06   -0.13791E-06  3336   0.926E-03
   1 F= -.25877476E+03 E0= -.25877476E+03  d E =-.407425E-19
  in kB     -55.25827    -1.94341    -1.82090    -0.05123    -0.05990     0.36531
  largest force 7.3 meV/Å
point 5
DAV:  10    -0.258775001510E+03   -0.10034E-06   -0.11518E-06  3504   0.143E-02
   1 F= -.25877500E+03 E0= -.25877500E+03  d E =-.316967E-19
  in kB     -55.00113    -1.87386    -1.98514    -0.13357     0.02668     0.42122
  largest force 8.7 meV/Å
point 6
DAV:  11    -0.258775230164E+03   -0.71232E-06   -0.90110E-07  3384   0.119E-02
   1 F= -.25877523E+03 E0= -.25877523E+03  d E =-.100873E-17
  in kB     -54.87787    -1.70730    -1.88276    -0.14424     0.13818     0.29647
  largest force 8.6 meV/Å
```

The last point's cell, positions and forces are:

```
  volume of cell :      421.42
      direct lattice vectors                 reciprocal lattice vectors
     8.206508558 -0.286624803 -0.800011187     0.126627962  0.027504828  0.039111816
     1.272418147 -6.322664427  0.326757509     0.000018769 -0.155272444  0.055822917
     3.206290534 -2.978566670 -8.286014548    -0.012225136 -0.008778721 -0.122260144

 POSITION                                       TOTAL-FORCE (eV/Angst)
 -----------------------------------------------------------------------------------
     11.36582     -7.71963     -7.95720         0.001647      0.002655      0.005088
      9.78429     -6.53245     -5.35675        -0.000388     -0.002734      0.000672
      6.18679     -6.38113     -5.88440        -0.001563     -0.000084      0.001873
      8.10387     -3.44353     -5.76915         0.002574      0.000804      0.001997
      1.31940     -1.86823     -0.80207        -0.001647     -0.002655     -0.005088
      4.58135     -6.14433     -2.99011        -0.002574     -0.000804     -0.001997
      4.91029     -3.22570     -6.31300        -0.005663     -0.003050      0.001981
      7.77493     -6.36216     -2.44627         0.005663      0.003050     -0.001981
      2.90093     -3.05540     -3.40252         0.000388      0.002734     -0.000672
      6.49843     -3.20673     -2.87487         0.001563      0.000084     -0.001873
      4.82126     -1.55002     -3.10703        -0.003459     -0.007714      0.001477
      7.86396     -8.03784     -5.65224         0.003459      0.007714     -0.001477
      3.87817     -6.67442     -5.13708        -0.001074      0.003537      0.001493
      8.80705     -2.91344     -3.62219         0.001074     -0.003537     -0.001493
     10.18419     -4.64083     -8.22013         0.002627      0.000168      0.001255
      2.50103     -4.94703     -0.53914        -0.002627     -0.000168     -0.001255
 -----------------------------------------------------------------------------------
    total drift:                               -0.000000      0.000000      0.000000
```

The levels, in eV, are:

```
on the mesh  k = 0.5000 0.5000 0.3333  highest filled 1.1083  lowest empty 2.0893
```

The gap is 2.0893 − 1.1083 = 0.9810 eV.

Step 9:

```
point 1
DAV:  11    -0.258317776182E+03   -0.19898E-06   -0.16648E-06  3992   0.120E-02
   1 F= -.25831778E+03 E0= -.25831778E+03  d E =-.615047E-17
  in kB     -64.95223    -1.42516    -1.79295    -0.10531     0.01862     0.14512
  largest force 22.5 meV/Å
point 2
DAV:  11    -0.258318880566E+03    0.62955E-06   -0.30853E-06  4824   0.170E-02
   1 F= -.25831888E+03 E0= -.25831888E+03  d E =-.111427E-16
  in kB     -64.65515    -1.67274    -1.76192     0.08885     0.10774    -0.00887
  largest force 9.3 meV/Å
point 3
DAV:  10    -0.258318842910E+03   -0.37304E-07   -0.23327E-06  4256   0.130E-02
   1 F= -.25831884E+03 E0= -.25831884E+03  d E =-.199721E-16
  in kB     -64.60347    -1.78739    -1.90926     0.07794     0.14677    -0.02020
  largest force 13.7 meV/Å
point 4
DAV:  10    -0.258318914330E+03   -0.71640E-06   -0.12263E-06  3544   0.906E-03
   1 F= -.25831891E+03 E0= -.25831891E+03  d E =-.204684E-15
  in kB     -64.61381    -1.74980    -1.85605     0.06003     0.11094     0.00877
  largest force 5.7 meV/Å
```

The last point's cell, positions and forces are:

```
  volume of cell :      425.83
      direct lattice vectors                 reciprocal lattice vectors
     8.449759181 -0.238424888 -0.771933146     0.122730213  0.027246230  0.039568927
     1.279553471 -6.283796611  0.358106700     0.000696601 -0.155820313  0.055752953
     3.272359482 -2.902020283 -8.151554553    -0.011591662 -0.009425511 -0.123973784

 POSITION                                       TOTAL-FORCE (eV/Angst)
 -----------------------------------------------------------------------------------
     11.72288     -7.58155     -7.76461         0.000078     -0.001339     -0.000815
     10.08715     -6.42549     -5.17905         0.000516     -0.000276     -0.000083
      6.32785     -6.26133     -5.71639         0.000252     -0.000620     -0.000310
      8.29720     -3.34828     -5.73386         0.000507     -0.000656      0.001623
      1.27879     -1.84269     -0.80077        -0.000078      0.001339      0.000815
      4.70447     -6.07596     -2.83152        -0.000507      0.000656     -0.001623
      5.10693     -3.11531     -6.24164        -0.000590     -0.000542      0.000708
      7.89474     -6.30893     -2.32374         0.000590      0.000542     -0.000708
      2.91452     -2.99875     -3.38633        -0.000516      0.000276      0.000083
      6.67382     -3.16291     -2.84900        -0.000252      0.000620      0.000310
      4.94032     -1.52889     -3.04316        -0.002416     -0.000987     -0.000793
      8.06135     -7.89535     -5.52222         0.002416      0.000987      0.000793
      3.98727     -6.58335     -4.97580        -0.001931     -0.005255      0.001085
      9.01440     -2.84089     -3.58958         0.001931      0.005255     -0.001085
     10.48114     -4.53547     -8.03124         0.000369      0.000341      0.001197
      2.52053     -4.88877     -0.53414        -0.000369     -0.000341     -0.001197
 -----------------------------------------------------------------------------------
    total drift:                               -0.000000     -0.000000     -0.000000
```

The levels, in eV, are:

```
on the mesh  k = 0.5000 0.5000 0.3333  highest filled 1.0415  lowest empty 1.9254
```

The gap is 1.9254 − 1.0415 = 0.8839 eV.

Step 10:

```
point 1
DAV:  14    -0.257800876252E+03    0.67613E-06   -0.32723E-07  3312   0.653E-03
   1 F= -.25780088E+03 E0= -.25780088E+03  d E =-.262142E-59
  in kB     -69.56201    -1.64259    -1.70303    -0.02529    -0.02218    -0.04565
  largest force 30.7 meV/Å
point 2
DAV:  10    -0.257802632374E+03    0.70243E-06   -0.61777E-06  6448   0.236E-02
   1 F= -.25780263E+03 E0= -.25780263E+03  d E =-.257143E-55
  in kB     -68.64467    -1.59441    -1.81455    -0.01202     0.05712    -0.01570
  largest force 5.0 meV/Å
point 3
DAV:  11    -0.257803062238E+03   -0.39738E-07   -0.10520E-06  3376   0.108E-02
   1 F= -.25780306E+03 E0= -.25780306E+03  d E =-.507961E-63
  in kB     -68.10672    -1.71633    -1.91267    -0.01286     0.07340     0.08023
  largest force 5.7 meV/Å
point 4
DAV:  15    -0.257801288037E+03    0.62557E-06   -0.20612E-06  4208   0.120E-02
   1 F= -.25780129E+03 E0= -.25780129E+03  d E =-.145053E-82
  in kB     -65.01368    -2.03125    -1.88319     0.18025     0.18015     0.65860
  largest force 36.1 meV/Å
point 5
DAV:  12    -0.257803630205E+03   -0.33501E-06   -0.72830E-06  6120   0.148E-02
   1 F= -.25780363E+03 E0= -.25780363E+03  d E =-.227602E-84
  in kB     -67.38437    -1.80240    -1.91930    -0.08905     0.04282     0.15127
  largest force 6.8 meV/Å
```

The last point's cell, positions and forces are:

```
  volume of cell :      429.67
      direct lattice vectors                 reciprocal lattice vectors
     8.702232876 -0.128700086 -0.773059680     0.118925789  0.025781709  0.040878865
     1.239036240 -6.291633253  0.363407786     0.002742690 -0.155126109  0.056699725
     3.352832793 -2.849145487 -7.957227866    -0.011428605 -0.009589374 -0.127053881

 POSITION                                       TOTAL-FORCE (eV/Angst)
 -----------------------------------------------------------------------------------
     12.03818     -7.43271     -7.58560        -0.001960      0.000243      0.001992
     10.40852     -6.34133     -4.98375        -0.005575      0.003456      0.001919
      6.41108     -6.17221     -5.58587         0.003235      0.003323      0.004225
      8.45531     -3.23021     -5.68378        -0.001852     -0.001017     -0.001495
      1.25592     -1.83677     -0.78128         0.001960     -0.000243     -0.001992
      4.83880     -6.03926     -2.68310         0.001852      0.001017      0.001495
      5.27974     -2.99611     -6.12956        -0.003628     -0.003896     -0.000464
      8.01436     -6.27337     -2.23732         0.003628      0.003896      0.000464
      2.88558     -2.92815     -3.38313         0.005575     -0.003456     -0.001919
      6.88302     -3.09727     -2.78101        -0.003235     -0.003323     -0.004225
      5.12315     -1.49005     -2.97281         0.000506      0.005751      0.002576
      8.17095     -7.77942     -5.39407        -0.000506     -0.005751     -0.002576
      4.07663     -6.53775     -4.81041        -0.000560     -0.001992     -0.002971
      9.21747     -2.73172     -3.55647         0.000560      0.001992      0.002971
     10.86460     -4.35323     -7.70044         0.002208     -0.000569     -0.000058
      2.42950     -4.91625     -0.66644        -0.002208      0.000569      0.000058
 -----------------------------------------------------------------------------------
    total drift:                               -0.000000      0.000000      0.000000
```

The levels, in eV, are:

```
on the mesh  k = 0.5000 0.5000 0.3333  highest filled 0.9815  lowest empty 1.8147
```

The gap is 1.8147 − 0.9815 = 0.8332 eV.

Step 11:

```
point 1
DAV:  11    -0.257199252829E+03   -0.11065E-06   -0.13032E-06  3728   0.954E-03
   1 F= -.25719925E+03 E0= -.25719925E+03  d E =-.364462E-60
  in kB     -85.67899   -10.34469    -9.22455     1.22120    -0.86712    -0.67782
  largest force 377.9 meV/Å
point 2
DAV:  13    -0.257309537137E+03    0.31549E-06   -0.95076E-07  3520   0.130E-02
   1 F= -.25730954E+03 E0= -.25730954E+03  d E =-.847727E-81
  in kB     -64.74054    -1.13695    -3.45001     2.02265     0.34638     0.52279
  largest force 114.8 meV/Å
point 3
DAV:  14    -0.257371514185E+03    0.49403E-06   -0.23888E-06  4296   0.163E-02
   1 F= -.25737151E+03 E0= -.25737151E+03  d E =-.105290E-11
  in kB     -43.52799     1.58597    -0.95043     1.01971     0.34683    -0.42482
  largest force 162.9 meV/Å
point 4
DAV:  16    -0.257401089478E+03    0.65967E-07   -0.45273E-06  5456   0.177E-02
   1 F= -.25740109E+03 E0= -.25740109E+03  d E =-.144008E-26
  in kB     -30.09981     4.23528     1.61517    -0.10191     0.03032     0.42382
  largest force 441.1 meV/Å
point 5
DAV:  16    -0.257440907214E+03    0.31136E-06   -0.83857E-07  3184   0.134E-02
   1 F= -.25744091E+03 E0= -.25744091E+03  d E =-.609863E-33
  in kB     -20.74817     3.15410     1.39043    -1.90387     0.53816     0.81362
  largest force 278.3 meV/Å
point 6
DAV:  16    -0.257461872565E+03   -0.48907E-06   -0.22020E-07  3088   0.543E-03
   1 F= -.25746187E+03 E0= -.25746187E+03  d E =-.598825E-21
  in kB     -34.94024    -6.78532    -4.57253     1.04474     0.74151    -1.34974
  largest force 306.8 meV/Å
point 7
DAV:  14    -0.257494290280E+03   -0.73595E-06   -0.52188E-07  3184   0.107E-02
   1 F= -.25749429E+03 E0= -.25749429E+03  d E =-.119151E-23
  in kB     -26.99937    -3.06944    -2.82020     0.40638    -0.51139    -0.88196
  largest force 121.2 meV/Å
point 8
DAV:  16    -0.257513130518E+03   -0.66818E-06   -0.71930E-07  3016   0.136E-02
   1 F= -.25751313E+03 E0= -.25751313E+03  d E =-.657177E-21
  in kB     -23.87024    -2.20604    -3.07603    -2.11313    -1.38441     0.81028
  largest force 210.7 meV/Å
point 9
DAV:  16    -0.257522664479E+03    0.22790E-06   -0.52136E-07  3016   0.851E-03
   1 F= -.25752266E+03 E0= -.25752266E+03  d E =-.379083E-18
  in kB     -16.40175    -3.19683     1.02325    -0.69600    -0.04617    -0.73636
  largest force 109.5 meV/Å
point 10
DAV:  17    -0.257539002086E+03    0.70956E-06   -0.96037E-08  3016   0.376E-03
   1 F= -.25753900E+03 E0= -.25753900E+03  d E =-.746004E-14
  in kB     -22.25068    -2.18701     1.25527     0.38612    -0.24855     1.47167
  largest force 106.3 meV/Å
point 11
DAV:  18    -0.257555149551E+03   -0.34833E-06   -0.16119E-07  3272   0.443E-03
   1 F= -.25755515E+03 E0= -.25755515E+03  d E =-.126549E-33
  in kB     -22.75122    -4.39742    -0.54093    -0.53974    -0.47590     0.00830
  largest force 136.1 meV/Å
point 12
DAV:  12    -0.257574021881E+03   -0.57181E-06   -0.78597E-07  3520   0.872E-03
   1 F= -.25757402E+03 E0= -.25757402E+03  d E =-.116849E-46
  in kB     -21.83579    -4.09650    -2.43228     0.12160    -0.59935    -1.47412
  largest force 116.9 meV/Å
point 13
DAV:  11    -0.257595632189E+03    0.78704E-07   -0.75391E-06  7368   0.215E-02
   1 F= -.25759563E+03 E0= -.25759563E+03  d E =-.610072E-30
  in kB     -21.67904    -4.58914    -3.24643    -0.31018    -0.93919    -0.99374
  largest force 103.5 meV/Å
point 14
DAV:  14    -0.257612658154E+03   -0.14025E-06   -0.58437E-07  3448   0.893E-03
   1 F= -.25761266E+03 E0= -.25761266E+03  d E =-.459996E-25
  in kB     -17.16109    -0.96298    -1.61349     0.58982    -1.52909    -0.87615
  largest force 159.9 meV/Å
point 15
DAV:  13    -0.257634586635E+03    0.78457E-06   -0.94221E-07  3328   0.105E-02
   1 F= -.25763459E+03 E0= -.25763459E+03  d E =-.340594E-19
  in kB     -20.33859    -3.04792    -0.77179     0.97498    -0.32524    -0.34464
  largest force 93.9 meV/Å
point 16
DAV:  21    -0.257653455850E+03   -0.70856E-06   -0.41025E-08  3016   0.226E-03
   1 F= -.25765346E+03 E0= -.25765346E+03  d E =-.395526E-11
  in kB     -23.61292    -3.99657    -0.35658     0.94860     0.08437     0.93044
  largest force 109.9 meV/Å
point 17
DAV:  17    -0.257669555840E+03   -0.38301E-06   -0.16003E-07  3144   0.452E-03
   1 F= -.25766956E+03 E0= -.25766956E+03  d E =-.862054E-12
  in kB     -21.97255    -3.48528    -1.26277     0.67793    -0.12845     0.02515
  largest force 71.6 meV/Å
point 18
DAV:  20    -0.257682615969E+03    0.27470E-06   -0.87043E-08  3016   0.331E-03
   1 F= -.25768262E+03 E0= -.25768262E+03  d E =-.257226E-24
  in kB     -19.22378    -1.91790    -1.63471     0.73558    -0.23196    -0.45654
  largest force 41.2 meV/Å
```

The last point's cell, positions and forces are:

```
  volume of cell :      443.90
      direct lattice vectors                 reciprocal lattice vectors
     8.955909644 -0.045337199 -0.725244055     0.115099956  0.031956338  0.040504983
     1.285579808 -6.018102029  1.094836183     0.002160010 -0.159042637  0.036615815
     3.379020670 -1.831968511 -8.156579805    -0.009944205 -0.024189278 -0.121287072

 POSITION                                       TOTAL-FORCE (eV/Angst)
 -----------------------------------------------------------------------------------
     12.40731     -6.43363     -7.48198        -0.004901      0.014830      0.001465
     11.13712     -5.65333     -4.67814        -0.011855     -0.019091     -0.008666
      6.51987     -5.86388     -5.64232         0.024495     -0.030764     -0.006489
      8.40829     -2.72718     -5.12317        -0.017156      0.008836      0.003996
      1.21320     -1.46178     -0.30501         0.004901     -0.014830     -0.001465
      5.21222     -5.16823     -2.66382         0.017156     -0.008836     -0.003996
      5.15933     -2.73382     -5.18757        -0.036256     -0.019536      0.000938
      8.46118     -5.16159     -2.59942         0.036256      0.019536     -0.000938
      2.48339     -2.24208     -3.10885         0.011855      0.019091      0.008666
      7.10064     -2.03153     -2.14466        -0.024495      0.030764      0.006489
      6.84405     -6.65092     -2.02620        -0.030366     -0.015998      0.016919
      6.77646     -1.24449     -5.76079         0.030366      0.015998     -0.016919
      4.34490     -5.80362     -4.72978         0.020570     -0.002641     -0.000573
      9.27561     -2.09178     -3.05720        -0.020570      0.002641      0.000573
     11.22544     -3.27072     -7.00348         0.009774      0.004227      0.008256
      2.39507     -4.62468     -0.78351        -0.009774     -0.004227     -0.008256
 -----------------------------------------------------------------------------------
    total drift:                                0.000000     -0.000000      0.000000
```

The levels, in eV, are:

```
on the mesh  k = 0.0000 0.5000 0.3333  highest filled 1.0221  lowest empty 1.6941
on the mesh  k = 0.5000 0.5000 0.3333  highest filled 0.9489  lowest empty 1.5673
```

The gap is 1.5673 − 1.0221 = 0.5452 eV.

The table follows the longest of each kind of bond that the unstrained crystal has, which are the contacts within 1.2 times an atom's nearest distance and under 1 Å longer than the sum of the covalent radii, or else under 1.1 times that sum, counting only a cation's distances to anions. Together, the steps are:

| strain (%) | stress (GPa) | energy (meV/atom) | volume (Å³/atom) | space group | gap on the mesh (eV) | longest Pd–Cl (Å) | longest Tl–Cl (Å) |
| --- | --- | --- | --- | --- | --- | --- | --- |
| 0.00 | -0.002 | 0.00 | 23.796 | P-1 | 1.084 | 2.338 | 3.453 |
| 3.00 | 0.816 | 1.87 | 24.079 | P-1 | 1.062 | 2.346 | 3.548 |
| 6.13 | 1.338 | 6.97 | 24.323 | P-1 | 1.058 | 2.353 | 3.819 |
| 9.43 | 1.567 | 13.27 | 24.497 | P-1 | 1.048 | 2.359 | 4.313 |
| 12.80 | 2.225 | 21.89 | 24.744 | P-1 | 1.032 | 2.369 | 4.593 |
| 16.25 | 2.966 | 33.81 | 25.096 | P-1 | 1.009 | 2.381 | 4.869 |
| 19.82 | 3.563 | 49.26 | 25.593 | P-1 | 1.007 | 2.396 | 5.231 |
| 23.56 | 4.237 | 67.61 | 26.029 | P-1 | 1.027 | 2.417 | 5.586 |
| 27.39 | 5.289 | 90.61 | 26.338 | P-1 | 0.981 | 2.458 | 5.784 |
| 31.17 | 6.265 | 119.12 | 26.614 | P-1 | 0.884 | 2.526 | 5.840 |
| 35.09 | 6.544 | 151.33 | 26.855 | P-1 | 0.833 | 2.691 | 5.958 |
| 39.03 | 1.734 | 158.89 | 27.744 | P-1 | 0.545 | 3.471 | 6.355 |

At step 11 the atoms were still moving when the relaxation stopped, with a force of 41 meV/Å, so that row is no relaxed state. In the relaxed steps the other five stresses stay within 0.027 GPa of the unstrained cell's. The first step's rise in stress over its strain is 27.3 GPa, where the elastic tensor, calculated separately, gives 30.2 for a very small one. The work of a step is the mean of stress times volume at its two ends, times its logarithmic strain, summed over the components. Up to step 10 that comes to 150.9 meV per atom, against a rise in energy of 151.3.

The stress was at its highest in the last relaxed step, and the next step did not settle, so that stress, 6.54 GPa at a strain of 35.1%, is only a lower bound on this path's strength.

### The shear on (0 0 1) along [1 0 0]

In Cartesian axes the plane's normal is (0.00, 0.00, 1.00), and the side that it faces slides along (1.00, 0.00, 0.00). Each step adds a strain of 4% to the last cell. Step 4, where the stress falls, started without a guess.

Step 1:

```
point 1
DAV:   9    -0.260199032481E+03   -0.27569E-06   -0.50664E-06  6016   0.163E-02
   1 F= -.26019903E+03 E0= -.26019903E+03  d E =-.120138E-65
  in kB      -1.97923    -2.22932    -2.11169     0.17812     0.06371    -5.35036
  largest force 12.7 meV/Å
point 2
DAV:   9    -0.260199176892E+03   -0.62558E-06   -0.87991E-07  3184   0.123E-02
   1 F= -.26019918E+03 E0= -.26019918E+03  d E =-.116786E-55
  in kB      -2.24401    -2.14261    -2.19353     0.06035     0.06363    -5.53782
  largest force 2.4 meV/Å
```

The last point's cell, positions and forces are:

```
  volume of cell :      380.88
      direct lattice vectors                 reciprocal lattice vectors
     6.473292217 -0.063665799  0.001309319     0.154643908  0.016874763  0.014615660
     0.741630975 -6.775904839 -0.023736599    -0.001468506 -0.147970929  0.065209172
     1.242835541 -3.849023323 -8.706113387     0.000027261  0.000405970 -0.115037407

 POSITION                                       TOTAL-FORCE (eV/Angst)
 -----------------------------------------------------------------------------------
      7.48996     -8.68432     -7.83987         0.001579      0.001077      0.001459
      6.48979     -7.54840     -4.92598        -0.000215      0.001065     -0.000240
      4.07266     -7.65953     -7.14028        -0.000331      0.000142     -0.001194
      5.43263     -4.09831     -4.52594         0.000475     -0.000963     -0.000480
      0.96780     -2.00428     -0.88867        -0.001579     -0.001077     -0.001459
      3.02513     -6.59028     -4.20260        -0.000475      0.000963      0.000480
      3.28903     -4.12903     -6.96718        -0.000141     -0.000068      0.001997
      5.16873     -6.55956     -1.76136         0.000141      0.000068     -0.001997
      1.96797     -3.14019     -3.80256         0.000215     -0.001065      0.000240
      4.38509     -3.02906     -1.58826         0.000331     -0.000142      0.001194
      3.29192     -1.44720     -2.87096        -0.000290      0.000098     -0.000985
      5.16584     -9.24139     -5.85758         0.000290     -0.000098      0.000985
      2.03134     -7.61042     -6.04409         0.000708     -0.000469     -0.000335
      6.42642     -3.07817     -2.68445        -0.000708      0.000469      0.000335
      6.40399     -5.11613     -7.56739        -0.000305      0.000181      0.000125
      2.05376     -5.57246     -1.16115         0.000305     -0.000181     -0.000125
 -----------------------------------------------------------------------------------
    total drift:                                0.000000     -0.000000     -0.000000
```

The levels, in eV, are:

```
on the mesh  k = 0.5000 0.5000 0.0000  highest filled 2.2264  lowest empty 3.2406
```

The gap is 3.2406 − 2.2264 = 1.0142 eV.

Step 2:

```
point 1
DAV:   9    -0.260121686074E+03   -0.32398E-06   -0.48925E-06  6240   0.259E-02
   1 F= -.26012169E+03 E0= -.26012169E+03  d E =-.511893E-28
  in kB      -1.97097    -2.13940    -1.89561     0.16870     0.10521   -10.31359
  largest force 12.7 meV/Å
point 2
DAV:   9    -0.260121822445E+03   -0.64910E-06   -0.12581E-06  3376   0.138E-02
   1 F= -.26012182E+03 E0= -.26012182E+03  d E =-.543529E-23
  in kB      -2.26067    -2.17701    -2.22493     0.07564     0.06030   -10.44622
  largest force 2.6 meV/Å
```

The last point's cell, positions and forces are:

```
  volume of cell :      382.63
      direct lattice vectors                 reciprocal lattice vectors
     6.501017468 -0.150291401  0.001307824     0.154257950  0.018927523  0.008422363
     0.834813305 -6.791414352 -0.027538732    -0.003433057 -0.147931784  0.065365323
     0.950134887 -3.869214906 -8.706726611     0.000034029  0.000470740 -0.115059207

 POSITION                                       TOTAL-FORCE (eV/Angst)
 -----------------------------------------------------------------------------------
      7.37735     -8.79895     -7.83064         0.001690      0.000622      0.000917
      6.41621     -7.62674     -4.93976        -0.000076      0.000350     -0.000218
      3.96358     -7.77098     -7.14024         0.000260      0.000574     -0.000011
      5.31946     -4.14833     -4.52722         0.000350     -0.000761     -0.000459
      0.90861     -2.01197     -0.90232        -0.001690     -0.000622     -0.000917
      2.96651     -6.66259     -4.20574        -0.000350      0.000761      0.000459
      3.10229     -4.21299     -6.94121         0.000810      0.000838      0.001673
      5.18367     -6.59793     -1.79175        -0.000810     -0.000838     -0.001673
      1.86975     -3.18418     -3.79319         0.000076     -0.000350      0.000218
      4.32239     -3.03994     -1.59271        -0.000260     -0.000574      0.000011
      3.19693     -1.47846     -2.87767        -0.000417     -0.000944     -0.000265
      5.08904     -9.33247     -5.85529         0.000417      0.000944      0.000265
      1.93040     -7.66483     -6.04030         0.002070     -0.001272     -0.000906
      6.35556     -3.14609     -2.69266        -0.002070      0.001272      0.000906
      6.15450     -5.19755     -7.55498         0.000253      0.000140      0.000414
      2.13147     -5.61337     -1.17798        -0.000253     -0.000140     -0.000414
 -----------------------------------------------------------------------------------
    total drift:                                0.000000     -0.000000     -0.000000
```

The levels, in eV, are:

```
on the mesh  k = 0.5000 0.5000 0.0000  highest filled 2.2285  lowest empty 3.1802
```

The gap is 3.1802 − 2.2285 = 0.9517 eV.

Step 3:

```
point 1
DAV:  10    -0.260004452862E+03   -0.67932E-06   -0.90648E-07  3816   0.159E-02
   1 F= -.26000445E+03 E0= -.26000445E+03  d E =-.419865E-25
  in kB      -1.53106    -2.10677    -1.80715     0.25243    -0.06505   -12.31598
  largest force 14.9 meV/Å
point 2
DAV:  12    -0.260005944180E+03   -0.19031E-06   -0.55887E-06  6344   0.146E-02
   1 F= -.26000594E+03 E0= -.26000594E+03  d E =-.106289E-19
  in kB      -2.18321    -2.16411    -2.15663     0.14234     0.08298   -12.79910
  largest force 5.6 meV/Å
point 3
DAV:  12    -0.260005980167E+03   -0.34807E-06   -0.29519E-06  4392   0.118E-02
   1 F= -.26000598E+03 E0= -.26000598E+03  d E =-.146043E-16
  in kB      -2.21811    -2.01413    -2.19337     0.10557     0.08179   -13.21045
  largest force 2.2 meV/Å
```

The last point's cell, positions and forces are:

```
  volume of cell :      386.20
      direct lattice vectors                 reciprocal lattice vectors
     6.513516446 -0.264554835  0.002112161     0.154405293  0.021645105  0.002321224
     0.955598915 -6.816552379 -0.001955955    -0.006014401 -0.147563389  0.064527619
     0.671686057 -3.853222257 -8.749040319     0.000038621  0.000038215 -0.114312116

 POSITION                                       TOTAL-FORCE (eV/Angst)
 -----------------------------------------------------------------------------------
      7.30103     -8.92838     -7.83467        -0.001122     -0.000008     -0.001717
      6.37946     -7.71480     -4.96176        -0.000080      0.000731      0.000464
      3.90063     -7.90684     -7.15185         0.001748     -0.000592      0.001152
      5.18922     -4.19691     -4.52924         0.000402     -0.000664     -0.001833
      0.83977     -2.00595     -0.91421         0.001122      0.000008      0.001717
      2.95158     -6.73742     -4.21964        -0.000402      0.000664      0.001833
      2.92440     -4.30999     -6.92213        -0.000983      0.000488      0.000106
      5.21641     -6.62434     -1.82675         0.000983     -0.000488     -0.000106
      1.76135     -3.21953     -3.78712         0.000080     -0.000731     -0.000464
      4.24017     -3.02749     -1.59703        -0.001748      0.000592     -0.001152
      3.09617     -1.49693     -2.90492         0.000082     -0.000467      0.000721
      5.04463     -9.43740     -5.84396        -0.000082      0.000467     -0.000721
      1.87866     -7.71894     -6.04697         0.000867      0.001572      0.001207
      6.26214     -3.21539     -2.70192        -0.000867     -0.001572     -0.001207
      5.94033     -5.28204     -7.52697         0.000317      0.000241     -0.000115
      2.20047     -5.65229     -1.22191        -0.000317     -0.000241      0.000115
 -----------------------------------------------------------------------------------
    total drift:                                0.000000      0.000000     -0.000000
```

The levels, in eV, are:

```
on the mesh  k = 0.5000 0.5000 0.0000  highest filled 2.1766  lowest empty 3.0974
```

The gap is 3.0974 − 2.1766 = 0.9208 eV.

Step 4:

```
point 1
DAV:  12    -0.259794745031E+03   -0.13698E-06   -0.54135E-07  3520   0.760E-03
   1 F= -.25979475E+03 E0= -.25979475E+03  d E =-.477860E-21
  in kB       0.37376    -7.50849    -5.34685    -4.20234    -0.66268   -30.77211
  largest force 451.2 meV/Å
point 2
DAV:  13    -0.259877495951E+03   -0.29994E-06   -0.11376E-06  3616   0.118E-02
   1 F= -.25987750E+03 E0= -.25987750E+03  d E =-.922956E-16
  in kB      -1.09427    -0.31423     0.25156    -0.59074    -0.18522   -13.28408
  largest force 65.7 meV/Å
point 3
DAV:  13    -0.259889539755E+03    0.29623E-06   -0.14275E-06  3424   0.135E-02
   1 F= -.25988954E+03 E0= -.25988954E+03  d E =-.100699E-18
  in kB      -2.16729    -1.43036    -1.31836     0.40710    -0.19020   -11.06808
  largest force 34.2 meV/Å
point 4
DAV:  13    -0.259897356551E+03    0.40656E-06   -0.38647E-06  5144   0.145E-02
   1 F= -.25989736E+03 E0= -.25989736E+03  d E =-.304134E-24
  in kB      -2.61834    -2.88987    -2.87522     0.71488     0.11891    -9.14027
  largest force 43.0 meV/Å
point 5
DAV:  13    -0.259899831043E+03    0.67171E-06   -0.12762E-06  3272   0.113E-02
   1 F= -.25989983E+03 E0= -.25989983E+03  d E =-.554942E-25
  in kB      -2.69133    -2.75938    -2.72841     0.25858     0.07763    -8.03638
  largest force 19.3 meV/Å
point 6
DAV:  10    -0.259900424183E+03   -0.27564E-06   -0.61041E-07  3104   0.895E-03
   1 F= -.25990042E+03 E0= -.25990042E+03  d E =-.749846E-23
  in kB      -2.09345    -1.93804    -2.14815     0.18004     0.28526    -8.39783
  largest force 10.9 meV/Å
point 7
DAV:  10    -0.259900792347E+03    0.27767E-06   -0.43924E-06  5235   0.193E-02
   1 F= -.25990079E+03 E0= -.25990079E+03  d E =-.111848E-21
  in kB      -1.91520    -1.72046    -2.00936     0.14503     0.34419    -7.94643
  largest force 12.1 meV/Å
point 8
DAV:  12    -0.259900571853E+03   -0.44726E-06   -0.19719E-06  3928   0.928E-03
   1 F= -.25990057E+03 E0= -.25990057E+03  d E =-.702440E-22
  in kB      -2.07103    -1.84451    -2.05766     0.14714     0.23207    -8.21001
  largest force 2.9 meV/Å
```

The last point's cell, positions and forces are:

```
  volume of cell :      394.82
      direct lattice vectors                 reciprocal lattice vectors
     6.454262039 -0.486570193  0.007959336     0.156945320  0.026596329 -0.003171199
     1.175281496 -6.917203876  0.152213455    -0.011014069 -0.145117830  0.060014490
     0.448497846 -3.704976326 -8.876495282    -0.000048139 -0.002464621 -0.111630795

 POSITION                                       TOTAL-FORCE (eV/Angst)
 -----------------------------------------------------------------------------------
      7.33348     -9.21996     -7.88657         0.000137      0.000087     -0.000866
      6.50315     -7.91575     -5.00209         0.000740     -0.001134      0.000651
      4.02341     -8.23281     -7.21967        -0.000552      0.002286     -0.001680
      4.93008     -4.20782     -4.40513        -0.000332     -0.000396      0.001361
      0.74456     -1.88879     -0.82975        -0.000137     -0.000087      0.000866
      3.14796     -6.90093     -4.31119         0.000332      0.000396     -0.001361
      2.75437     -4.50252     -6.80370        -0.000717     -0.000973      0.000590
      5.32367     -6.60623     -1.91263         0.000717      0.000973     -0.000590
      1.57489     -3.19300     -3.71423        -0.000740      0.001134     -0.000651
      4.05463     -2.87594     -1.49665         0.000552     -0.002286      0.001680
      4.14464     -8.37329     -2.82644         0.000398     -0.001075     -0.000508
      3.93340     -2.73546     -5.88988        -0.000398      0.001075      0.000508
      2.02926     -7.86950     -6.10685        -0.000160      0.000354     -0.001908
      6.04878     -3.23925     -2.60947         0.000160     -0.000354      0.001908
      5.88469     -5.42501     -7.28331        -0.000887     -0.000478      0.001261
      2.19335     -5.68374     -1.43301         0.000887      0.000478     -0.001261
 -----------------------------------------------------------------------------------
    total drift:                                0.000000     -0.000000     -0.000000
```

The levels, in eV, are:

```
on the mesh  k = 0.5000 0.5000 0.0000  highest filled 1.9355  lowest empty 2.9829
```

The gap is 2.9829 − 1.9355 = 1.0474 eV.

The table follows the longest of each kind of bond that the unstrained crystal has, which are the contacts within 1.2 times an atom's nearest distance and under 1 Å longer than the sum of the covalent radii, or else under 1.1 times that sum, counting only a cation's distances to anions. Together, the steps are:

| strain (%) | stress (GPa) | energy (meV/atom) | volume (Å³/atom) | space group | gap on the mesh (eV) | longest Pd–Cl (Å) | longest Tl–Cl (Å) |
| --- | --- | --- | --- | --- | --- | --- | --- |
| 0.00 | -0.004 | 0.00 | 23.796 | P-1 | 1.084 | 2.338 | 3.453 |
| 4.02 | 0.554 | 1.61 | 23.805 | P-1 | 1.014 | 2.342 | 3.535 |
| 8.03 | 1.045 | 6.44 | 23.915 | P-1 | 0.952 | 2.347 | 3.601 |
| 12.03 | 1.321 | 13.68 | 24.137 | P-1 | 0.921 | 2.351 | 3.620 |
| 15.88 | 0.821 | 20.27 | 24.676 | P-1 | 1.047 | 2.346 | 4.378 |

In the relaxed steps the other five stresses stay within 0.016 GPa of the unstrained cell's. The first step's rise in stress over its strain is 13.9 GPa, where the elastic tensor, calculated separately, gives 13.7 for a very small one. The work of a step is the mean of stress times volume at its two ends, times its logarithmic strain, summed over the components. Up to step 3 that comes to 13.6 meV per atom, against a rise in energy of 13.7.

The highest stress is 1.32 GPa, at step 3, so the peak lies at a strain between 8.0 and 15.9%. If the curve bends downwards, no step rises by more than the one before it, so the peak is at most 2 × 1.321 − 1.045 = 1.60 GPa. The strength is then 1.32 to 1.60 GPa. At step 4 the bond that has stretched most in proportion, which need not be the longest, is Tl–Cl, from 3.28 Å at rest to 4.38.

### All the loads

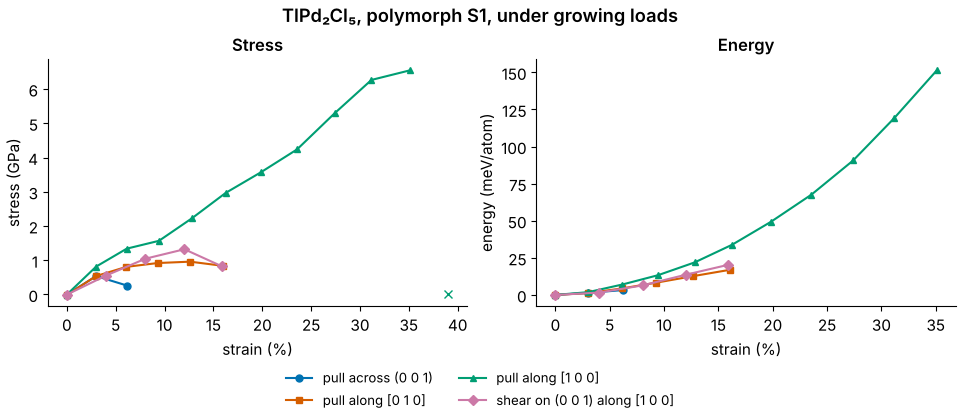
The stress (left) and the energy (right) of polymorph S1 along each load, with the other strains and the atoms relaxed at every step. A curve's peak, which lies near its highest point, is its ideal strength. A curve that ends without a peak gives only a lower bound on its strength. A cross at zero stress marks the strain of a further step, which isn't drawn since its atoms didn't settle.

In the pull along [1 0 0], the atoms were still moving when the last step stopped, with a force of 41 meV/Å. By then the volume had changed by +3.3% in that step and one Tl–Cl contact had come from 4.63 Å at rest to a bond's 3.33, so the structure may have been changing into another. These strengths are for a perfect crystal at 0 K, with its symmetry kept, and along these loads alone. The weakest direction may be another, and vibrations and flaws would lower them all. Their ranges come from the steps' size alone, and leave out the k-mesh and the functional's error.

## Vibrations at the zone centre, in DFT: polymorph S1 of TlPd2Cl5

The state of this polymorph that was run is S3.

### The relaxed cell

Frequencies are curvatures of the energy at its minimum, and a low one moves a lot with a small error in the structure. So the cell and the atoms were relaxed again with the settings that give the forces: r²SCAN+rVV10 in our DFT code, with projector-augmented waves up to 500 eV and a mesh of 5×5×4 k-points through Γ. All the runs here are without spin polarisation or spin–orbit coupling. Our DFT code's steps follow, between which the energy can also shift slightly as the basis follows the cell. The aim was forces under 0.004 eV/Å and stresses under 0.01 GPa.

| Step | Energy above the lowest (meV/atom) | Largest force component (eV/Å) | Pressure (GPa) |
| --- | --- | --- | --- |
| 1 | 0.033 | 0.0229 | 0.016 |
| 2 | 0.011 | 0.0053 | -0.016 |
| 3 | 0.003 | 0.0033 | -0.001 |
| 4 | 0.000 | 0.0015 | 0.004 |

The volume went from 23.809 to 23.780 Å³ per atom. The total energy at rest is -3855.5286 eV per atom, which compares only with runs of the same build and settings. The space group is P-1 and the point group -1. The gap on this mesh is 1.10 eV. The primitive cell that it returned, averaged over that symmetry, has these vectors, as rows in Å. They fix the Cartesian axes x, y and z of every tensor below:

```
 6.4398   0.0053   0.0052
-0.6656   6.7743   0.0154
-0.8739  -2.9454   8.7133
```

| Atom | Fractional coordinates in the primitive cell |
| --- | --- |
| Cl1 | 0.88939 0.33780 0.10105 |
| Cl2 | 0.80475 0.64824 0.43723 |
| Cl3 | 0.38851 0.52453 0.18221 |
| Cl4 | 0.70546 0.17389 0.48101 |
| Cl5 | 0.11061 0.66220 0.89895 |
| Cl6 | 0.29454 0.82611 0.51899 |
| Cl7 | 0.33344 0.05045 0.19762 |
| Cl8 | 0.66656 0.94955 0.80238 |
| Cl9 | 0.19525 0.35176 0.56277 |
| Cl10 | 0.61149 0.47547 0.81779 |
| Pd1 | 0.44468 0.64747 0.67034 |
| Pd2 | 0.55532 0.35253 0.32966 |
| Pd3 | 0.09315 0.58050 0.30752 |
| Pd4 | 0.90685 0.41950 0.69248 |
| Tl1 | 0.79980 0.87541 0.13046 |
| Tl2 | 0.20020 0.12459 0.86954 |

### Displaced cells and force constants

Each atom that symmetry doesn't relate to an earlier one was moved by 0.015 Å, in as many directions as its site's symmetry needs, and in both senses unless symmetry turns one into the other. That takes 48 cells, where there would be 96 without symmetry. Our DFT code returned these energies in eV (at zero smearing) and forces along x, y and z in eV/Å, with the shifts in Å:

```
at rest; energy -61688.457220
Cl1 0.00018 0.00064 -0.00115
Cl2 -0.00110 -0.00021 0.00100
Cl3 -0.00013 -0.00042 -0.00051
Cl4 -0.00001 -0.00132 -0.00046
Cl5 -0.00018 -0.00064 0.00115
Cl6 0.00001 0.00132 0.00046
Cl7 -0.00039 0.00006 0.00030
Cl8 0.00039 -0.00006 -0.00030
Cl9 0.00110 0.00021 -0.00100
Cl10 0.00013 0.00042 0.00051
Pd1 0.00013 0.00005 -0.00066
Pd2 -0.00013 -0.00005 0.00066
Pd3 0.00151 -0.00024 -0.00024
Pd4 -0.00151 0.00024 0.00024
Tl1 -0.00012 0.00019 -0.00074
Tl2 0.00012 -0.00019 0.00074

Cl1 moved by 0.01500 0.00001 0.00001; energy -61688.456715
Cl1 -0.06760 -0.02605 -0.03319
Cl2 -0.00499 -0.00465 -0.00587
Cl3 0.01353 0.00301 0.00409
Cl4 -0.00001 -0.00066 -0.00151
Cl5 0.00011 0.00076 -0.00001
Cl6 -0.00237 0.00479 0.00618
Cl7 0.00330 -0.00080 0.00108
Cl8 0.00261 0.00214 0.00217
Cl9 0.00139 0.00060 -0.00057
Cl10 0.00172 -0.00191 0.00243
Pd1 -0.00129 -0.00015 -0.00025
Pd2 0.00292 0.00228 -0.00287
Pd3 0.04680 0.02067 0.03298
Pd4 -0.00118 0.00074 0.00066
Tl1 -0.00018 0.00094 -0.00081
Tl2 0.00524 -0.00172 -0.00450

Cl1 moved by -0.01500 -0.00001 -0.00001; energy -61688.456713
Cl1 0.06722 0.02644 0.02955
Cl2 0.00273 0.00420 0.00792
Cl3 -0.01358 -0.00354 -0.00482
Cl4 -0.00001 -0.00200 0.00061
Cl5 -0.00046 -0.00201 0.00230
Cl6 0.00232 -0.00207 -0.00517
Cl7 -0.00404 0.00084 -0.00048
Cl8 -0.00185 -0.00231 -0.00277
Cl9 0.00080 -0.00018 -0.00146
Cl10 -0.00149 0.00278 -0.00144
Pd1 0.00158 0.00027 -0.00109
Pd2 -0.00329 -0.00245 0.00439
Pd3 -0.04326 -0.02040 -0.03240
Pd4 -0.00185 -0.00027 -0.00019
Tl1 -0.00006 -0.00054 -0.00068
Tl2 -0.00477 0.00125 0.00573

Cl1 moved by -0.00147 0.01493 0.00003; energy -61688.456891
Cl1 -0.01969 -0.04647 -0.04371
Cl2 -0.00270 0.00029 0.00343
Cl3 0.00153 -0.00033 -0.00161
Cl4 -0.00002 -0.00100 -0.00075
Cl5 0.00121 0.00323 -0.00123
Cl6 0.00358 -0.00260 0.00689
Cl7 -0.00275 0.00147 -0.00033
Cl8 0.00174 0.00308 0.00354
Cl9 0.00122 0.00027 -0.00087
Cl10 -0.00126 0.00204 -0.00050
Pd1 0.00038 0.00081 0.00040
Pd2 0.00035 -0.00038 0.00068
Pd3 0.01863 0.03381 0.03552
Pd4 -0.00130 0.00061 0.00036
Tl1 0.00011 0.00543 -0.00300
Tl2 -0.00103 -0.00026 0.00117

Cl1 moved by 0.00147 -0.01493 -0.00003; energy -61688.456871
Cl1 0.01937 0.04802 0.04040
Cl2 0.00049 -0.00075 -0.00136
Cl3 -0.00183 -0.00053 0.00060
Cl4 -0.00001 -0.00165 -0.00017
Cl5 -0.00148 -0.00438 0.00342
Cl6 -0.00349 0.00516 -0.00586
Cl7 0.00203 -0.00135 0.00095
Cl8 -0.00104 -0.00329 -0.00425
Cl9 0.00097 0.00014 -0.00115
Cl10 0.00150 -0.00123 0.00145
Pd1 -0.00010 -0.00062 -0.00172
Pd2 -0.00056 0.00030 0.00061
Pd3 -0.01502 -0.03413 -0.03488
Pd4 -0.00174 -0.00013 0.00012
Tl1 -0.00040 -0.00544 0.00157
Tl2 0.00129 -0.00012 0.00028

Cl1 moved by -0.00142 -0.00478 0.01415; energy -61688.456622
Cl1 -0.01512 -0.02440 -0.09304
Cl2 -0.00104 0.00463 0.00872
Cl3 -0.00190 -0.00068 -0.00498
Cl4 0.00024 -0.00192 0.00024
Cl5 -0.00170 -0.00427 0.00391
Cl6 0.00491 0.00939 0.00493
Cl7 -0.00031 -0.00135 -0.00040
Cl8 0.00118 0.00437 0.00386
Cl9 0.00151 0.00028 -0.00030
Cl10 0.00181 -0.00385 0.00358
Pd1 -0.00068 -0.00023 -0.00136
Pd2 -0.00709 -0.00312 0.00452
Pd3 0.02282 0.02474 0.06690
Pd4 -0.00153 -0.00023 -0.00094
Tl1 -0.00059 -0.00368 0.00149
Tl2 -0.00251 0.00034 0.00287

Cl1 moved by 0.00142 0.00478 -0.01415; energy -61688.456666
Cl1 0.01439 0.02383 0.08894
Cl2 -0.00116 -0.00486 -0.00646
Cl3 0.00163 -0.00021 0.00386
Cl4 -0.00028 -0.00075 -0.00113
Cl5 0.00141 0.00315 -0.00167
Cl6 -0.00478 -0.00655 -0.00393
Cl7 -0.00049 0.00146 0.00099
Cl8 -0.00043 -0.00463 -0.00452
Cl9 0.00069 0.00013 -0.00172
Cl10 -0.00166 0.00481 -0.00266
Pd1 0.00095 0.00033 0.00001
Pd2 0.00660 0.00295 -0.00311
Pd3 -0.01864 -0.02359 -0.06547
Pd4 -0.00148 0.00072 0.00139
Tl1 0.00037 0.00398 -0.00303
Tl2 0.00288 -0.00077 -0.00149

Cl2 moved by 0.01500 0.00001 0.00001; energy -61688.456094
Cl1 -0.00379 -0.00136 -0.00210
Cl2 -0.14979 -0.02959 0.02079
Cl3 0.01529 0.00090 -0.00212
Cl4 -0.00188 -0.00252 -0.00272
Cl5 0.00012 -0.00048 0.00166
Cl6 0.01495 0.00387 0.00297
Cl7 -0.00176 0.00504 0.00300
Cl8 0.00082 -0.00135 -0.00314
Cl9 0.00503 -0.00190 0.00045
Cl10 -0.00003 0.00093 0.00014
Pd1 0.00207 -0.00098 -0.00304
Pd2 0.03634 0.02776 0.02327
Pd3 0.08692 -0.00185 -0.03916
Pd4 -0.00346 0.00043 0.00002
Tl1 -0.00080 0.00067 -0.00096
Tl2 -0.00002 0.00043 0.00094

Cl2 moved by -0.01500 -0.00001 -0.00001; energy -61688.456152
Cl1 0.00394 0.00260 -0.00013
Cl2 0.14263 0.03083 -0.01411
Cl3 -0.01528 -0.00182 0.00058
Cl4 0.00195 -0.00008 0.00189
Cl5 -0.00047 -0.00078 0.00062
Cl6 -0.01462 -0.00100 -0.00193
Cl7 0.00097 -0.00521 -0.00264
Cl8 -0.00002 0.00124 0.00259
Cl9 -0.00280 0.00228 -0.00242
Cl10 0.00029 -0.00011 0.00088
Pd1 -0.00183 0.00103 0.00176
Pd2 -0.03784 -0.02930 -0.02298
Pd3 -0.07814 0.00136 0.03538
Pd4 0.00042 0.00006 0.00044
Tl1 0.00055 -0.00030 -0.00051
Tl2 0.00026 -0.00080 0.00059

Cl2 moved by -0.00147 0.01493 0.00003; energy -61688.456604
Cl1 -0.00386 0.00094 0.00355
Cl2 -0.01553 -0.08349 -0.03558
Cl3 -0.00588 -0.01307 0.00064
Cl4 0.00128 0.01015 0.00099
Cl5 0.00019 -0.00056 0.00125
Cl6 0.00459 0.00060 -0.00120
Cl7 0.00765 0.00314 0.00460
Cl8 -0.00080 0.00032 0.00048
Cl9 -0.00131 0.00225 -0.00250
Cl10 -0.00020 0.00052 0.00028
Pd1 0.00121 0.00025 -0.00191
Pd2 0.02168 0.05583 0.02230
Pd3 -0.00442 0.01979 0.01420
Pd4 -0.00389 0.00271 -0.00574
Tl1 -0.00078 0.00090 -0.00139
Tl2 0.00006 -0.00028 0.00003

Cl2 moved by 0.00147 -0.01493 -0.00003; energy -61688.456596
Cl1 0.00423 0.00039 -0.00586
Cl2 0.01577 0.08556 0.03886
Cl3 0.00577 0.01237 -0.00165
Cl4 -0.00150 -0.01300 -0.00194
Cl5 -0.00054 -0.00074 0.00104
Cl6 -0.00458 0.00197 0.00214
Cl7 -0.00864 -0.00310 -0.00416
Cl8 0.00156 -0.00044 -0.00106
Cl9 0.00360 -0.00187 0.00052
Cl10 0.00045 0.00030 0.00073
Pd1 -0.00092 -0.00015 0.00057
Pd2 -0.02377 -0.05827 -0.02232
Pd3 0.00696 -0.02015 -0.01458
Pd4 0.00087 -0.00226 0.00639
Tl1 0.00055 -0.00053 -0.00011
Tl2 0.00017 -0.00010 0.00144

Cl2 moved by -0.00142 -0.00478 0.01415; energy -61688.456688
Cl1 -0.00449 0.00236 0.00486
Cl2 0.03775 -0.00250 -0.07332
Cl3 -0.00099 0.00367 0.00283
Cl4 -0.00298 -0.00667 -0.00461
Cl5 0.00010 -0.00051 0.00187
Cl6 -0.00036 0.00130 -0.00320
Cl7 0.00359 0.00488 -0.00314
Cl8 -0.00070 0.00105 0.00339
Cl9 0.00278 -0.00150 -0.00098
Cl10 -0.00020 -0.00024 0.00163
Pd1 -0.00190 0.00041 0.00016
Pd2 0.00260 -0.00243 0.02169
Pd3 -0.03583 0.00448 0.04309
Pd4 0.00022 -0.00249 0.00444
Tl1 0.00048 -0.00187 0.00112
Tl2 -0.00007 0.00007 0.00017

Cl2 moved by 0.00142 0.00478 -0.01415; energy -61688.456652
Cl1 0.00498 -0.00120 -0.00734
Cl2 -0.04215 0.00272 0.07592
Cl3 0.00075 -0.00457 -0.00388
Cl4 0.00294 0.00390 0.00360
Cl5 -0.00043 -0.00076 0.00044
Cl6 0.00028 0.00138 0.00415
Cl7 -0.00438 -0.00476 0.00370
Cl8 0.00143 -0.00112 -0.00386
Cl9 -0.00052 0.00189 -0.00105
Cl10 0.00043 0.00104 -0.00057
Pd1 0.00215 -0.00031 -0.00148
Pd2 -0.00264 0.00245 -0.02005
Pd3 0.04079 -0.00540 -0.04434
Pd4 -0.00319 0.00285 -0.00384
Tl1 -0.00073 0.00234 -0.00271
Tl2 0.00030 -0.00043 0.00130

Cl3 moved by 0.01500 0.00001 0.00001; energy -61688.456195
Cl1 0.01365 0.00360 -0.00066
Cl2 0.01408 -0.00458 0.00043
Cl3 -0.13561 0.02515 0.00065
Cl4 -0.00213 -0.00668 0.00270
Cl5 0.00142 -0.00185 0.00270
Cl6 -0.00296 -0.00066 -0.00285
Cl7 -0.00318 0.00062 -0.00190
Cl8 0.00035 -0.00009 -0.00086
Cl9 0.00094 -0.00013 -0.00147
Cl10 0.00125 0.00075 -0.00054
Pd1 0.00049 0.00062 -0.00110
Pd2 0.03569 -0.02458 0.02845
Pd3 0.07647 0.00545 -0.02892
Pd4 -0.00195 0.00026 0.00108
Tl1 0.00132 0.00098 -0.00062
Tl2 0.00016 0.00114 0.00290

Cl3 moved by -0.01500 -0.00001 -0.00001; energy -61688.456173
Cl1 -0.01347 -0.00245 -0.00167
Cl2 -0.01649 0.00414 0.00214
Cl3 0.14067 -0.02475 -0.00621
Cl4 0.00211 0.00381 -0.00343
Cl5 -0.00179 0.00062 -0.00047
Cl6 0.00314 0.00336 0.00379
Cl7 0.00236 -0.00044 0.00239
Cl8 0.00043 -0.00003 0.00028
Cl9 0.00127 0.00056 -0.00054
Cl10 -0.00100 0.00009 0.00153
Pd1 -0.00020 -0.00053 -0.00021
Pd2 -0.03531 0.02360 -0.02614
Pd3 -0.07920 -0.00613 0.03142
Pd4 -0.00110 0.00022 -0.00063
Tl1 -0.00153 -0.00056 -0.00086
Tl2 0.00011 -0.00150 -0.00140

Cl3 moved by -0.00147 0.01493 0.00003; energy -61688.456468
Cl1 0.00213 0.00077 -0.00100
Cl2 -0.00130 -0.01232 0.00132
Cl3 0.03705 -0.09617 0.03172
Cl4 -0.00616 0.00150 -0.00683
Cl5 -0.00269 0.00092 -0.00338
Cl6 -0.00306 0.00137 0.00325
Cl7 -0.00183 0.01613 -0.00132
Cl8 0.00044 0.00014 -0.00080
Cl9 0.00163 0.00041 -0.00152
Cl10 0.00035 0.00068 0.00044
Pd1 0.00014 0.00001 -0.00066
Pd2 -0.02251 0.06489 -0.03269
Pd3 -0.00360 0.01687 0.00705
Pd4 -0.00261 0.00178 -0.00015
Tl1 0.00081 0.00116 -0.00054
Tl2 0.00120 0.00185 0.00510

Cl3 moved by 0.00147 -0.01493 -0.00003; energy -61688.456461
Cl1 -0.00175 0.00052 -0.00131
Cl2 -0.00103 0.01199 0.00066
Cl3 -0.03977 0.09882 -0.03533
Cl4 0.00632 -0.00423 0.00619
Cl5 0.00227 -0.00215 0.00557
Cl6 0.00304 0.00122 -0.00231
Cl7 0.00109 -0.01628 0.00208
Cl8 0.00033 -0.00027 0.00021
Cl9 0.00057 0.00001 -0.00048
Cl10 -0.00009 0.00015 0.00057
Pd1 0.00013 0.00009 -0.00067
Pd2 0.02418 -0.06816 0.03654
Pd3 0.00715 -0.01737 -0.00767
Pd4 -0.00042 -0.00130 0.00063
Tl1 -0.00101 -0.00081 -0.00096
Tl2 -0.00100 -0.00224 -0.00373

Cl3 moved by -0.00142 -0.00478 0.01415; energy -61688.456309
Cl1 0.00209 -0.00044 -0.00548
Cl2 -0.00435 0.00525 0.00457
Cl3 0.00813 0.06146 -0.10747
Cl4 0.00834 -0.01005 0.00087
Cl5 0.00218 -0.00168 0.00535
Cl6 -0.00342 0.00440 0.00788
Cl7 -0.00284 -0.00542 -0.00411
Cl8 0.00067 -0.00008 0.00010
Cl9 0.00060 -0.00006 0.00021
Cl10 -0.00102 0.00014 0.00142
Pd1 -0.00021 -0.00078 0.00020
Pd2 0.02527 -0.04910 0.05524
Pd3 -0.03549 -0.00475 0.04064
Pd4 -0.00067 0.00001 -0.00012
Tl1 0.00002 0.00066 -0.00116
Tl2 0.00071 0.00045 0.00186

Cl3 moved by 0.00142 0.00478 -0.01415; energy -61688.456338
Cl1 -0.00167 0.00164 0.00317
Cl2 0.00197 -0.00553 -0.00254
Cl3 -0.00854 -0.05934 0.10339
Cl4 -0.00807 0.00710 -0.00168
Cl5 -0.00266 0.00049 -0.00322
Cl6 0.00329 -0.00166 -0.00678
Cl7 0.00204 0.00559 0.00470
Cl8 0.00010 -0.00006 -0.00070
Cl9 0.00161 0.00048 -0.00220
Cl10 0.00135 0.00072 -0.00050
Pd1 0.00047 0.00087 -0.00147
Pd2 -0.02375 0.04619 -0.05191
Pd3 0.03701 0.00418 -0.04010
Pd4 -0.00238 0.00050 0.00060
Tl1 -0.00027 -0.00033 -0.00035
Tl2 -0.00049 -0.00083 -0.00040

Cl4 moved by 0.01500 0.00001 0.00001; energy -61688.456655
Cl1 0.00017 0.00063 -0.00087
Cl2 -0.00301 0.00099 -0.00189
Cl3 -0.00224 -0.00683 0.00573
Cl4 -0.07522 0.00159 -0.05906
Cl5 -0.00255 0.00273 0.00724
Cl6 0.00206 0.00449 0.00038
Cl7 0.00378 0.00020 0.00654
Cl8 0.00016 -0.00049 0.00004
Cl9 0.01604 0.00642 0.00231
Cl10 -0.00295 -0.00294 -0.00446
Pd1 0.00045 -0.00144 -0.00122
Pd2 0.02865 -0.02174 0.02199
Pd3 0.00058 -0.00004 -0.00096
Pd4 0.03283 0.01724 0.02651
Tl1 0.00102 -0.00003 -0.00298
Tl2 0.00022 -0.00077 0.00069

Cl4 moved by -0.01500 -0.00001 -0.00001; energy -61688.456657
Cl1 0.00017 0.00064 -0.00142
Cl2 0.00082 -0.00146 0.00395
Cl3 0.00200 0.00616 -0.00685
Cl4 0.07501 -0.00559 0.05790
Cl5 0.00214 -0.00389 -0.00482
Cl6 -0.00210 -0.00193 0.00054
Cl7 -0.00464 0.00002 -0.00611
Cl8 0.00063 0.00038 -0.00061
Cl9 -0.01352 -0.00568 -0.00406
Cl10 0.00315 0.00376 0.00551
Pd1 -0.00019 0.00148 -0.00008
Pd2 -0.02918 0.02215 -0.02155
Pd3 0.00247 -0.00046 0.00050
Pd4 -0.03550 -0.01638 -0.02517
Tl1 -0.00127 0.00039 0.00148
Tl2 0.00001 0.00041 0.00079

Cl4 moved by -0.00147 0.01493 0.00003; energy -61688.456262
Cl1 0.00084 0.00102 -0.00159
Cl2 -0.00214 0.01120 -0.00063
Cl3 -0.00524 0.00263 -0.01004
Cl4 0.01170 -0.12650 0.00122
Cl5 0.00355 -0.00454 0.00822
Cl6 0.00295 0.00417 0.00050
Cl7 -0.00018 -0.00680 0.00035
Cl8 0.00047 0.00073 -0.00145
Cl9 0.00206 -0.00086 -0.00129
Cl10 -0.00158 0.00061 0.00397
Pd1 -0.00140 0.00242 0.00080
Pd2 -0.02328 0.07716 -0.02760
Pd3 0.00221 -0.00008 -0.00150
Pd4 0.00991 0.03937 0.02791
Tl1 -0.00024 -0.00022 -0.00063
Tl2 0.00039 -0.00030 0.00176

Cl4 moved by 0.00147 -0.01493 -0.00003; energy -61688.456323
Cl1 -0.00050 0.00024 -0.00070
Cl2 -0.00006 -0.01148 0.00248
Cl3 0.00476 -0.00336 0.00873
Cl4 -0.01011 0.11978 -0.00041
Cl5 -0.00376 0.00320 -0.00574
Cl6 -0.00302 -0.00159 0.00042
Cl7 -0.00062 0.00677 0.00025
Cl8 0.00029 -0.00090 0.00091
Cl9 0.00010 0.00124 -0.00074
Cl10 0.00184 0.00020 -0.00295
Pd1 0.00161 -0.00227 -0.00209
Pd2 0.02147 -0.07362 0.02661
Pd3 0.00083 -0.00041 0.00101
Pd4 -0.01266 -0.03832 -0.02669
Tl1 -0.00001 0.00061 -0.00081
Tl2 -0.00016 -0.00008 -0.00028

Cl4 moved by -0.00142 -0.00478 0.01415; energy -61688.456361
Cl1 -0.00103 0.00014 -0.00059
Cl2 -0.00267 -0.00280 -0.00201
Cl3 0.00452 -0.00630 0.00125
Cl4 -0.04848 0.03102 -0.11545
Cl5 0.00438 0.00687 0.00539
Cl6 -0.00127 0.00004 0.00017
Cl7 0.00509 0.00204 0.00651
Cl8 0.00039 -0.00183 0.00168
Cl9 0.00123 -0.00161 -0.00528
Cl10 -0.00210 0.00315 0.00793
Pd1 -0.00109 0.00094 -0.00041
Pd2 0.02656 -0.04863 0.04594
Pd3 0.00173 -0.00123 0.00100
Pd4 0.01325 0.01724 0.05188
Tl1 -0.00080 0.00181 0.00182
Tl2 0.00030 -0.00084 0.00016

Cl4 moved by 0.00142 0.00478 -0.01415; energy -61688.456353
Cl1 0.00140 0.00114 -0.00171
Cl2 0.00052 0.00240 0.00411
Cl3 -0.00501 0.00576 -0.00233
Cl4 0.04982 -0.03819 0.11489
Cl5 -0.00456 -0.00789 -0.00300
Cl6 0.00131 0.00263 0.00073
Cl7 -0.00603 -0.00187 -0.00602
Cl8 0.00039 0.00164 -0.00220
Cl9 0.00095 0.00194 0.00315
Cl10 0.00231 -0.00219 -0.00672
Pd1 0.00137 -0.00085 -0.00090
Pd2 -0.02894 0.05135 -0.04686
Pd3 0.00131 0.00078 -0.00152
Pd4 -0.01540 -0.01559 -0.04948
Tl1 0.00063 -0.00153 -0.00346
Tl2 -0.00006 0.00046 0.00133

Cl7 moved by 0.01500 0.00001 0.00001; energy -61688.456826
Cl1 0.00381 -0.00136 -0.00138
Cl2 -0.00246 0.00791 0.00786
Cl3 -0.00291 -0.00216 -0.00399
Cl4 0.00422 -0.00068 0.00615
Cl5 0.00206 0.00096 0.00274
Cl6 -0.00023 0.00139 0.00046
Cl7 -0.05222 -0.03935 -0.03727
Cl8 0.00029 -0.00034 -0.00035
Cl9 0.00152 -0.00092 -0.00246
Cl10 0.00008 0.00046 0.00082
Pd1 0.00063 0.00074 -0.00074
Pd2 0.04267 0.03485 0.02997
Pd3 0.00102 -0.00062 -0.00036
Pd4 -0.00230 -0.00005 -0.00140
Tl1 0.00331 -0.00081 -0.00005
Tl2 0.00050 -0.00002 -0.00001

Cl7 moved by -0.01500 -0.00001 -0.00001; energy -61688.456841
Cl1 -0.00353 0.00272 -0.00093
Cl2 0.00028 -0.00817 -0.00576
Cl3 0.00262 0.00128 0.00292
Cl4 -0.00419 -0.00191 -0.00691
Cl5 -0.00241 -0.00228 -0.00053
Cl6 0.00024 0.00126 0.00047
Cl7 0.05072 0.03801 0.03660
Cl8 0.00050 0.00022 -0.00027
Cl9 0.00068 0.00136 0.00048
Cl10 0.00016 0.00036 0.00019
Pd1 -0.00037 -0.00064 -0.00058
Pd2 -0.04236 -0.03359 -0.02745
Pd3 0.00196 0.00010 -0.00016
Pd4 -0.00067 0.00054 0.00190
Tl1 -0.00336 0.00109 -0.00145
Tl2 -0.00028 -0.00036 0.00148

Cl7 moved by -0.00147 0.01493 0.00003; energy -61688.456538
Cl1 -0.00102 0.00217 -0.00225
Cl2 0.00426 0.00266 0.00721
Cl3 0.00075 0.01619 -0.00040
Cl4 -0.00034 -0.00825 -0.00132
Cl5 0.00180 0.00258 0.00707
Cl6 -0.00039 0.00207 -0.00112
Cl7 -0.03497 -0.09530 -0.03673
Cl8 0.00012 -0.00053 0.00046
Cl9 -0.00023 0.00058 0.00025
Cl10 0.00009 0.00061 0.00054
Pd1 0.00057 0.00017 -0.00080
Pd2 0.03210 0.07325 0.03075
Pd3 0.00134 0.00059 0.00078
Pd4 -0.00253 0.00089 -0.00089
Tl1 -0.00094 0.00016 -0.00127
Tl2 -0.00061 0.00215 -0.00228

Cl7 moved by 0.00147 -0.01493 -0.00003; energy -61688.456549
Cl1 0.00132 -0.00089 -0.00006
Cl2 -0.00621 -0.00299 -0.00508
Cl3 -0.00081 -0.01666 -0.00053
Cl4 0.00026 0.00541 0.00035
Cl5 -0.00220 -0.00390 -0.00487
Cl6 0.00042 0.00054 0.00209
Cl7 0.03194 0.09231 0.03529
Cl8 0.00066 0.00041 -0.00105
Cl9 0.00245 -0.00016 -0.00225
Cl10 0.00016 0.00022 0.00049
Pd1 -0.00031 -0.00006 -0.00052
Pd2 -0.03039 -0.07053 -0.02747
Pd3 0.00164 -0.00103 -0.00122
Pd4 -0.00049 -0.00037 0.00137
Tl1 0.00072 0.00017 -0.00021
Tl2 0.00083 -0.00248 0.00365

Cl7 moved by -0.00142 -0.00478 0.01415; energy -61688.456980
Cl1 0.00082 -0.00013 -0.00156
Cl2 0.00008 0.00230 -0.00352
Cl3 -0.00207 -0.00721 -0.00529
Cl4 0.00560 0.00145 0.00613
Cl5 0.00120 0.00200 0.00476
Cl6 0.00048 -0.00006 0.00261
Cl7 -0.01799 -0.00256 -0.03687
Cl8 0.00046 0.00083 0.00064
Cl9 -0.00125 0.00072 0.00232
Cl10 -0.00040 -0.00019 0.00063
Pd1 -0.00082 -0.00019 -0.00123
Pd2 0.01294 0.00410 0.02739
Pd3 0.00099 0.00105 0.00076
Pd4 -0.00002 -0.00045 -0.00097
Tl1 -0.00055 0.00002 0.00029
Tl2 0.00052 -0.00168 0.00391

Cl7 moved by 0.00142 0.00478 -0.01415; energy -61688.456969
Cl1 -0.00047 0.00140 -0.00071
Cl2 -0.00223 -0.00270 0.00545
Cl3 0.00177 0.00646 0.00432
Cl4 -0.00546 -0.00401 -0.00692
Cl5 -0.00161 -0.00333 -0.00250
Cl6 -0.00045 0.00263 -0.00163
Cl7 0.01721 0.00250 0.03779
Cl8 0.00034 -0.00096 -0.00125
Cl9 0.00341 -0.00024 -0.00426
Cl10 0.00065 0.00101 0.00040
Pd1 0.00105 0.00029 -0.00009
Pd2 -0.01324 -0.00432 -0.02622
Pd3 0.00204 -0.00152 -0.00122
Pd4 -0.00297 0.00093 0.00144
Tl1 0.00034 0.00035 -0.00181
Tl2 -0.00037 0.00150 -0.00279

Pd1 moved by 0.01500 0.00001 0.00001; energy -61688.455987
Cl1 -0.00126 0.00071 -0.00212
Cl2 0.00086 0.00107 -0.00055
Cl3 0.00022 -0.00037 -0.00082
Cl4 0.00030 -0.00281 -0.00222
Cl5 0.00292 0.00014 -0.00540
Cl6 0.02876 -0.01791 0.02550
Cl7 0.00012 0.00057 -0.00047
Cl8 0.04309 0.03624 0.03063
Cl9 0.03753 0.02579 0.01382
Cl10 0.03596 -0.02020 0.02401
Pd1 -0.16430 -0.01958 -0.09610
Pd2 -0.00092 -0.00082 0.00118
Pd3 0.00518 -0.00303 0.00294
Pd4 0.01096 0.00173 0.00872
Tl1 0.00119 0.00003 0.00213
Tl2 -0.00059 -0.00156 -0.00125

Pd1 moved by -0.01500 -0.00001 -0.00001; energy -61688.455981
Cl1 0.00162 0.00050 -0.00016
Cl2 -0.00303 -0.00145 0.00251
Cl3 -0.00047 -0.00045 -0.00020
Cl4 -0.00035 0.00014 0.00132
Cl5 -0.00329 -0.00142 0.00796
Cl6 -0.02905 0.02139 -0.02583
Cl7 -0.00089 -0.00042 0.00107
Cl8 -0.04192 -0.03491 -0.02978
Cl9 -0.03666 -0.02722 -0.01714
Cl10 -0.03504 0.01976 -0.02156
Pd1 0.16504 0.02060 0.09446
Pd2 0.00070 0.00070 0.00012
Pd3 -0.00213 0.00271 -0.00349
Pd4 -0.01390 -0.00149 -0.00843
Tl1 -0.00143 0.00034 -0.00361
Tl2 0.00080 0.00121 0.00275

Pd1 moved by -0.00147 0.01493 0.00003; energy -61688.455254
Cl1 0.00008 0.00133 -0.00117
Cl2 -0.00231 -0.00022 0.00148
Cl3 0.00041 -0.00039 -0.00129
Cl4 -0.00148 0.00099 0.00123
Cl5 0.00186 -0.00080 -0.00119
Cl6 -0.02562 0.07839 -0.03356
Cl7 0.00025 0.00020 0.00024
Cl8 0.03142 0.07324 0.03121
Cl9 0.02483 0.05616 0.01744
Cl10 -0.02619 0.06473 -0.03117
Pd1 -0.00406 -0.26390 0.01400
Pd2 -0.00080 -0.00148 0.00159
Pd3 0.00493 -0.00838 0.00169
Pd4 -0.00326 -0.00100 -0.00216
Tl1 0.00004 -0.00238 -0.00044
Tl2 -0.00007 0.00351 0.00209

Pd1 moved by 0.00147 -0.01493 -0.00003; energy -61688.455256
Cl1 0.00022 -0.00004 -0.00119
Cl2 0.00008 -0.00017 0.00055
Cl3 -0.00065 -0.00042 0.00026
Cl4 0.00150 -0.00370 -0.00220
Cl5 -0.00223 -0.00043 0.00350
Cl6 0.02373 -0.07196 0.03161
Cl7 -0.00103 -0.00007 0.00034
Cl8 -0.02838 -0.07026 -0.02963
Cl9 -0.02470 -0.05835 -0.02067
Cl10 0.02866 -0.06750 0.03503
Pd1 0.00375 0.26341 -0.01629
Pd2 0.00055 0.00139 -0.00031
Pd3 -0.00176 0.00774 -0.00210
Pd4 0.00026 0.00147 0.00274
Tl1 -0.00027 0.00275 -0.00104
Tl2 0.00028 -0.00385 -0.00060

Pd1 moved by -0.00142 -0.00478 0.01415; energy -61688.455937
Cl1 0.00078 0.00141 -0.00134
Cl2 -0.00322 -0.00173 0.00117
Cl3 -0.00073 -0.00045 0.00053
Cl4 -0.00014 -0.00057 -0.00015
Cl5 -0.00473 -0.00098 0.00614
Cl6 0.02371 -0.04256 0.04696
Cl7 -0.00073 -0.00018 -0.00023
Cl8 0.01260 0.00270 0.02591
Cl9 0.01018 0.00164 0.02194
Cl10 0.03153 -0.05019 0.05508
Pd1 -0.06776 0.09291 -0.15601
Pd2 0.00069 0.00144 0.00107
Pd3 0.00163 -0.00246 0.00279
Pd4 -0.00350 -0.00201 -0.00645
Tl1 0.00030 0.00114 0.00227
Tl2 -0.00063 -0.00013 0.00034

Pd1 moved by 0.00142 0.00478 -0.01415; energy -61688.455955
Cl1 -0.00041 -0.00022 -0.00098
Cl2 0.00103 0.00137 0.00084
Cl3 0.00054 -0.00035 -0.00160
Cl4 0.00007 -0.00207 -0.00077
Cl5 0.00421 -0.00027 -0.00378
Cl6 -0.02592 0.04819 -0.04836
Cl7 -0.00005 0.00030 0.00079
Cl8 -0.01164 -0.00272 -0.02648
Cl9 -0.00818 -0.00145 -0.02381
Cl10 -0.02862 0.04792 -0.05222
Pd1 0.06794 -0.09283 0.15497
Pd2 -0.00094 -0.00157 0.00019
Pd3 0.00135 0.00220 -0.00315
Pd4 0.00030 0.00247 0.00692
Tl1 -0.00052 -0.00078 -0.00374
Tl2 0.00083 -0.00021 0.00117

Pd3 moved by 0.01500 0.00001 0.00001; energy -61688.455366
Cl1 0.04487 0.02147 0.03196
Cl2 0.07836 0.00210 -0.02888
Cl3 0.08082 0.00199 -0.03197
Cl4 -0.00094 -0.00077 -0.00007
Cl5 0.00017 -0.00038 0.00124
Cl6 0.03447 0.01638 0.02467
Cl7 -0.00088 -0.00020 -0.00045
Cl8 -0.00043 -0.00119 0.00081
Cl9 -0.00088 -0.00237 -0.00028
Cl10 -0.00030 -0.00073 0.00098
Pd1 0.00382 0.00382 0.00115
Pd2 0.01232 -0.00042 -0.00027
Pd3 -0.24871 -0.03965 0.00191
Pd4 -0.00136 0.00097 -0.00111
Tl1 0.00126 0.00007 -0.00002
Tl2 -0.00259 -0.00111 0.00034

Pd3 moved by -0.01500 -0.00001 -0.00001; energy -61688.455320
Cl1 -0.04518 -0.02115 -0.03560
Cl2 -0.08668 -0.00286 0.03411
Cl3 -0.07485 -0.00266 0.02774
Cl4 0.00095 -0.00197 -0.00073
Cl5 -0.00051 -0.00088 0.00105
Cl6 -0.03386 -0.01301 -0.02260
Cl7 0.00006 0.00020 0.00088
Cl8 0.00119 0.00102 -0.00140
Cl9 0.00300 0.00281 -0.00176
Cl10 0.00054 0.00155 0.00003
Pd1 -0.00348 -0.00360 -0.00239
Pd2 -0.01256 0.00068 0.00165
Pd3 0.25176 0.03932 -0.00228
Pd4 -0.00167 -0.00051 0.00159
Tl1 -0.00157 0.00034 -0.00148
Tl2 0.00286 0.00073 0.00119

Pd3 moved by -0.00147 0.01493 0.00003; energy -61688.456406
Cl1 0.01586 0.03445 0.03476
Cl2 -0.01085 0.01929 0.01599
Cl3 -0.00207 0.01708 0.00429
Cl4 0.00029 -0.00121 -0.00146
Cl5 0.00029 -0.00024 0.00083
Cl6 0.01368 0.04054 0.03161
Cl7 -0.00070 0.00083 0.00195
Cl8 0.00016 0.00063 -0.00096
Cl9 0.00147 0.00295 -0.00302
Cl10 0.00020 0.00207 0.00074
Pd1 -0.00305 -0.00865 -0.00640
Pd2 0.00031 -0.00102 -0.00184
Pd3 -0.01310 -0.10983 -0.07756
Pd4 -0.00081 0.00080 -0.00061
Tl1 -0.00061 0.00147 -0.00076
Tl2 -0.00108 0.00083 0.00244

Pd3 moved by 0.00147 -0.01493 -0.00003; energy -61688.456418
Cl1 -0.01624 -0.03333 -0.03837
Cl2 0.00870 -0.01984 -0.01384
Cl3 0.00178 -0.01783 -0.00542
Cl4 -0.00031 -0.00146 0.00055
Cl5 -0.00064 -0.00103 0.00146
Cl6 -0.01310 -0.03753 -0.02936
Cl7 -0.00007 -0.00075 -0.00136
Cl8 0.00060 -0.00079 0.00038
Cl9 0.00072 -0.00254 0.00102
Cl10 0.00008 -0.00123 0.00030
Pd1 0.00334 0.00871 0.00504
Pd2 -0.00052 0.00102 0.00313
Pd3 0.01626 0.10916 0.07709
Pd4 -0.00225 -0.00032 0.00110
Tl1 0.00034 -0.00104 -0.00076
Tl2 0.00130 -0.00119 -0.00097

Pd3 moved by -0.00142 -0.00478 0.01415; energy -61688.455784
Cl1 0.01955 0.02238 0.06346
Cl2 -0.04474 0.00358 0.04432
Cl3 -0.03667 -0.00234 0.04006
Cl4 -0.00066 -0.00272 0.00060
Cl5 0.00003 -0.00063 0.00014
Cl6 0.01621 0.01590 0.05150
Cl7 -0.00035 0.00077 0.00115
Cl8 -0.00100 -0.00140 -0.00198
Cl9 0.00105 -0.00627 0.00178
Cl10 0.00098 -0.00028 0.00002
Pd1 0.00378 0.00457 0.00493
Pd2 0.00624 -0.00116 -0.00479
Pd3 0.04003 -0.03271 -0.20973
Pd4 -0.00306 -0.00099 0.00353
Tl1 -0.00009 0.00011 -0.00079
Tl2 -0.00133 0.00118 0.00580

Pd3 moved by 0.00142 0.00478 -0.01415; energy -61688.455795
Cl1 -0.02037 -0.02301 -0.06776
Cl2 0.04015 -0.00346 -0.04131
Cl3 0.03865 0.00124 -0.04219
Cl4 0.00068 0.00003 -0.00150
Cl5 -0.00039 -0.00063 0.00211
Cl6 -0.01525 -0.01170 -0.04837
Cl7 -0.00047 -0.00065 -0.00055
Cl8 0.00176 0.00121 0.00142
Cl9 0.00119 0.00640 -0.00367
Cl10 -0.00070 0.00107 0.00103
Pd1 -0.00341 -0.00423 -0.00625
Pd2 -0.00657 0.00107 0.00616
Pd3 -0.03667 0.03247 0.20900
Pd4 0.00000 0.00145 -0.00303
Tl1 -0.00017 0.00030 -0.00074
Tl2 0.00157 -0.00155 -0.00434

Tl1 moved by 0.01500 0.00001 0.00001; energy -61688.457129
Cl1 0.00012 0.00089 -0.00157
Cl2 -0.00179 -0.00096 0.00133
Cl3 0.00127 0.00061 0.00015
Cl4 0.00114 -0.00131 -0.00108
Cl5 0.00495 -0.00135 -0.00155
Cl6 0.00012 0.00161 0.00076
Cl7 0.00289 -0.00041 0.00001
Cl8 0.00077 -0.00075 -0.00003
Cl9 0.00096 0.00014 -0.00124
Cl10 0.00016 0.00152 0.00151
Pd1 0.00145 0.00033 0.00001
Pd2 -0.00079 -0.00025 -0.00022
Pd3 0.00291 -0.00059 -0.00018
Pd4 -0.00425 -0.00122 -0.00207
Tl1 -0.01205 0.00076 0.00389
Tl2 0.00214 0.00097 0.00029

Tl1 moved by -0.01500 -0.00001 -0.00001; energy -61688.457133
Cl1 0.00024 0.00038 -0.00070
Cl2 -0.00043 0.00050 0.00067
Cl3 -0.00158 -0.00150 -0.00115
Cl4 -0.00115 -0.00130 0.00019
Cl5 -0.00505 0.00000 0.00362
Cl6 -0.00010 0.00104 0.00017
Cl7 -0.00379 0.00060 0.00062
Cl8 -0.00001 0.00063 -0.00060
Cl9 0.00124 0.00028 -0.00077
Cl10 0.00011 -0.00070 -0.00053
Pd1 -0.00116 -0.00023 -0.00132
Pd2 0.00061 0.00023 0.00162
Pd3 0.00008 0.00009 -0.00032
Pd4 0.00119 0.00169 0.00252
Tl1 0.01172 -0.00041 -0.00518
Tl2 -0.00192 -0.00130 0.00115

Tl1 moved by -0.00147 0.01493 0.00003; energy -61688.457105
Cl1 0.00093 0.00633 -0.00327
Cl2 -0.00055 0.00061 -0.00089
Cl3 0.00048 0.00052 0.00038
Cl4 -0.00034 -0.00176 0.00122
Cl5 -0.00213 -0.00080 0.00174
Cl6 -0.00059 0.00113 -0.00038
Cl7 -0.00168 0.00005 0.00004
Cl8 0.00051 0.00236 -0.00125
Cl9 0.00173 0.00019 -0.00067
Cl10 0.00143 0.00247 0.00190
Pd1 -0.00014 -0.00256 -0.00058
Pd2 -0.00147 0.00349 0.00187
Pd3 0.00129 0.00103 0.00013
Pd4 -0.00217 0.00130 0.00214
Tl1 0.00166 -0.01547 -0.00159
Tl2 0.00106 0.00111 -0.00078

Tl1 moved by 0.00147 -0.01493 -0.00003; energy -61688.457101
Cl1 -0.00055 -0.00464 0.00085
Cl2 -0.00165 -0.00107 0.00299
Cl3 -0.00078 -0.00138 -0.00140
Cl4 0.00032 -0.00088 -0.00211
Cl5 0.00182 -0.00049 0.00050
Cl6 0.00061 0.00151 0.00129
Cl7 0.00086 0.00015 0.00058
Cl8 0.00025 -0.00242 0.00054
Cl9 0.00047 0.00024 -0.00134
Cl10 -0.00120 -0.00168 -0.00099
Pd1 0.00040 0.00265 -0.00071
Pd2 0.00117 -0.00365 -0.00051
Pd3 0.00183 -0.00153 -0.00047
Pd4 -0.00086 -0.00082 -0.00166
Tl1 -0.00187 0.01552 0.00022
Tl2 -0.00080 -0.00151 0.00223

Tl1 moved by -0.00142 -0.00478 0.01415; energy -61688.457054
Cl1 -0.00011 -0.00327 0.00110
Cl2 -0.00141 -0.00105 0.00332
Cl3 -0.00040 -0.00065 -0.00119
Cl4 -0.00218 -0.00129 0.00154
Cl5 -0.00491 -0.00059 0.00288
Cl6 0.00015 0.00231 0.00043
Cl7 0.00026 -0.00027 0.00140
Cl8 -0.00043 -0.00352 0.00207
Cl9 0.00108 -0.00042 -0.00185
Cl10 0.00171 0.00394 0.00267
Pd1 0.00274 0.00138 0.00268
Pd2 -0.00153 -0.00009 0.00012
Pd3 0.00214 -0.00056 -0.00030
Pd4 -0.00135 0.00165 0.00548
Tl1 0.00507 0.00463 -0.02050
Tl2 -0.00083 -0.00220 0.00015

Tl1 moved by 0.00142 0.00478 -0.01415; energy -61688.457074
Cl1 0.00047 0.00465 -0.00338
Cl2 -0.00081 0.00056 -0.00119
Cl3 0.00013 -0.00019 0.00018
Cl4 0.00210 -0.00132 -0.00232
Cl5 0.00474 -0.00075 -0.00073
Cl6 -0.00012 0.00033 0.00050
Cl7 -0.00103 0.00045 -0.00078
Cl8 0.00116 0.00362 -0.00304
Cl9 0.00112 0.00085 -0.00016
Cl10 -0.00149 -0.00321 -0.00178
Pd1 -0.00251 -0.00131 -0.00403
Pd2 0.00123 -0.00005 0.00112
Pd3 0.00095 0.00004 -0.00022
Pd4 -0.00165 -0.00117 -0.00501
Tl1 -0.00537 -0.00435 0.01946
Tl2 0.00108 0.00185 0.00137
```

The force constants are Φ(iα, jβ) = −ΔF(jβ)/Δu(iα), with the forces at rest taken off. In the first cell the force on Cl1 changes by -0.06783 eV/Å along its shift, so its spring that way is 0.06783/0.015 = 4.522 eV/Å² from this one sense. The two senses are averaged, and symmetry supplies the other atoms.

An exact Φ is symmetric, and each row sums to zero over the atoms, since moving the whole crystal costs nothing. The raw one is asymmetric by 0.00043 eV/Å² in root mean square and 0.0054 at most, and its sums miss zero by up to 0.00027. Both faults were taken out. That repair, weighted by the masses and applied to a mode's eigenvector, measures the mode's noise, which is taken as no less than the root-mean-square asymmetry divided by the mode's mean mass, weighted by the squared displacements. For the lowest mode its size is 2.29e-06 eV/Å²/amu, which is worth 521.47 × √2.29e-06 = 0.8 cm⁻¹. A mode whose frequency is under its own noise can't be told from zero.

Each site's own block of Φ gives the springs that hold it when all other atoms stand still, and the frequencies at which it would rattle alone:

| Site | Atoms | Principal springs (eV/Å²) | Lone frequencies (cm⁻¹) |
| --- | --- | --- | --- |
| Cl1 | 2 | 1.60 3.48 10.39 | 111 163 282 |
| Cl2 | 2 | 2.80 8.15 10.60 | 147 250 285 |
| Cl3 | 2 | 3.86 8.18 10.20 | 172 250 280 |
| Cl4 | 2 | 2.50 8.24 11.12 | 139 251 292 |
| Cl7 | 2 | 1.14 2.61 9.99 | 93 141 277 |
| Pd1 | 2 | 4.76 17.11 18.38 | 110 209 217 |
| Pd3 | 2 | 4.74 16.77 19.27 | 110 207 222 |
| Tl1 | 2 | 0.66 1.03 1.52 | 30 37 45 |

### The modes

Dividing Φ by the square roots of the two masses gives the dynamical matrix, whose eigenvalues are the squared frequencies. Three are the crystal's rigid translations, which leaves 45 optical modes. The matrix was first split by the point group's representations, so that each mode has a label however close two frequencies lie. By symmetry the optical modes are 24Ag, allowed in Raman spectra alone; 21Au, allowed in infrared spectra alone.

For the highest mode the eigenvalue is 0.4203 eV/Å²/amu, and 521.47 × √0.4203 = 338.1 cm⁻¹. These are transverse frequencies, without the field of a long polar wave. The number of atoms that take part is the inverse of the sum of the squares of their shares of the kinetic energy.

| Mode | cm⁻¹ | THz | Symmetry | Allowed in | Atoms taking part | Kinetic energy and motion |
| --- | --- | --- | --- | --- | --- | --- |
| 1 | 28.8 | 0.86 | Ag | Raman | 2.1 | Tl 98% |
| 2 | 30.6 | 0.92 | Au | infrared | 4.5 | Tl 65%, Pd 21% |
| 3 | 31.2 | 0.94 | Ag | Raman | 3.2 | Tl 79% |
| 4 | 38.6 | 1.16 | Ag | Raman | 2.6 | Tl 88% |
| 5 | 38.7 | 1.16 | Au | infrared | 4.7 | Tl 63%, Pd 22%, Cl 15% |
| 6 | 52.6 | 1.58 | Ag | Raman | 11.4 | Cl 52%, Pd 45% |
| 7 | 55.0 | 1.65 | Au | infrared | 4.5 | Tl 65%, Pd 21% |
| 8 | 55.8 | 1.67 | Ag | Raman | 9.8 | Pd 38%, Cl 36%, Tl 26% |
| 9 | 73.5 | 2.20 | Ag | Raman | 8.5 | Cl 54%, Pd 43% |
| 10 | 81.4 | 2.44 | Au | infrared | 5.5 | Cl 83%, Pd 16% |
| 11 | 84.6 | 2.54 | Ag | Raman | 10.7 | Cl 61%, Pd 38% |
| 12 | 89.6 | 2.69 | Ag | Raman | 7.3 | Pd 57%, Cl 43% |
| 13 | 92.8 | 2.78 | Au | infrared | 8.7 | Cl 71%, Pd 29% |
| 14 | 98.1 | 2.94 | Ag | Raman | 6.6 | Pd 61%, Cl 38% |
| 15 | 99.7 | 2.99 | Au | infrared | 10.0 | Cl 95% |
| 16 | 111.0 | 3.33 | Ag | Raman | 8.7 | Cl 74%, Pd 25% |
| 17 | 117.5 | 3.52 | Au | infrared | 9.3 | Cl 70%, Pd 30% |
| 18 | 123.9 | 3.71 | Au | infrared | 5.8 | Pd 72%, Cl 27% |
| 19 | 127.4 | 3.82 | Ag | Raman | 6.8 | Cl 65%, Pd 34% |
| 20 | 132.7 | 3.98 | Au | infrared | 10.3 | Cl 64%, Pd 36% |
| 21 | 133.6 | 4.01 | Ag | Raman | 10.7 | Cl 72%, Pd 27% |
| 22 | 145.6 | 4.37 | Ag | Raman | 10.0 | Cl 65%, Pd 35% |
| 23 | 152.1 | 4.56 | Au | infrared | 9.0 | Pd 61%, Cl 39% |
| 24 | 164.2 | 4.92 | Au | infrared | 7.0 | Cl 89% |
| 25 | 169.8 | 5.09 | Ag | Raman | 6.0 | Cl 90% |
| 26 | 171.8 | 5.15 | Au | infrared | 7.2 | Cl 89% |
| 27 | 183.1 | 5.49 | Ag | Raman | 7.1 | Cl 87% |
| 28 | 198.0 | 5.94 | Au | infrared | 5.7 | Cl 95% |
| 29 | 198.7 | 5.96 | Ag | Raman | 5.3 | Cl 96% |
| 30 | 259.3 | 7.78 | Au | infrared | 6.8 | Cl 98%; stretches Pd–Cl |
| 31 | 262.3 | 7.86 | Ag | Raman | 7.9 | Cl 97%; stretches Pd–Cl |
| 32 | 267.9 | 8.03 | Au | infrared | 5.3 | Cl 97%; stretches Pd–Cl |
| 33 | 268.8 | 8.06 | Ag | Raman | 5.0 | Cl 96%; stretches Pd–Cl |
| 34 | 285.3 | 8.55 | Ag | Raman | 7.0 | Cl 89%; stretches Pd–Cl |
| 35 | 285.5 | 8.56 | Au | infrared | 8.0 | Cl 82%, Pd 18%; stretches Pd–Cl |
| 36 | 297.6 | 8.92 | Au | infrared | 9.0 | Cl 97%; stretches Pd–Cl |
| 37 | 307.6 | 9.22 | Ag | Raman | 7.2 | Cl 90%; stretches Pd–Cl |
| 38 | 310.6 | 9.31 | Au | infrared | 8.4 | Cl 70%, Pd 30%; stretches Pd–Cl |
| 39 | 313.2 | 9.39 | Ag | Raman | 9.0 | Cl 73%, Pd 27%; stretches Pd–Cl |
| 40 | 319.0 | 9.56 | Ag | Raman | 7.8 | Cl 66%, Pd 34%; stretches Pd–Cl |
| 41 | 323.4 | 9.70 | Au | infrared | 8.3 | Cl 73%, Pd 27%; stretches Pd–Cl |
| 42 | 329.6 | 9.88 | Au | infrared | 8.4 | Cl 62%, Pd 38%; stretches Pd–Cl |
| 43 | 331.3 | 9.93 | Ag | Raman | 8.7 | Cl 68%, Pd 32%; stretches Pd–Cl |
| 44 | 336.9 | 10.10 | Au | infrared | 7.9 | Cl 66%, Pd 34%; stretches Pd–Cl |
| 45 | 338.1 | 10.14 | Ag | Raman | 7.9 | Cl 65%, Pd 35%; stretches Pd–Cl |

The eigenvectors of the lowest and highest modes follow, weighted by mass and of unit length, with one partner of any degenerate set:

| Atom | 29 cm⁻¹ (Ag) | 31 cm⁻¹ (Au) | 31 cm⁻¹ (Ag) | 337 cm⁻¹ (Au) | 338 cm⁻¹ (Ag) |
| --- | --- | --- | --- | --- | --- |
| Cl1 | 0.004 -0.016 0.012 | 0.089 0.026 0.054 | 0.044 -0.018 -0.092 | 0.156 0.158 0.292 | 0.165 0.171 0.314 |
| Cl2 | 0.014 -0.007 0.005 | 0.125 0.047 0.024 | 0.061 0.009 -0.088 | -0.087 -0.016 0.077 | -0.003 0.077 0.061 |
| Cl3 | 0.010 -0.012 -0.030 | 0.108 0.002 0.000 | 0.052 -0.054 -0.100 | 0.016 0.007 0.036 | 0.005 -0.007 0.049 |
| Cl4 | -0.030 0.000 0.015 | 0.144 0.040 0.016 | -0.075 0.040 0.107 | 0.201 0.017 0.324 | -0.178 -0.046 -0.281 |
| Cl5 | -0.004 0.016 -0.012 | 0.089 0.026 0.054 | -0.044 0.018 0.092 | 0.156 0.158 0.292 | -0.165 -0.171 -0.314 |
| Cl6 | 0.030 0.000 -0.015 | 0.144 0.040 0.016 | 0.075 -0.040 -0.107 | 0.201 0.017 0.324 | 0.178 0.046 0.281 |
| Cl7 | 0.053 0.000 -0.051 | 0.074 0.040 0.058 | -0.033 -0.022 0.077 | -0.094 -0.124 -0.102 | 0.095 0.146 0.120 |
| Cl8 | -0.053 0.000 0.051 | 0.074 0.040 0.058 | 0.033 0.022 -0.077 | -0.094 -0.124 -0.102 | -0.095 -0.146 -0.120 |
| Cl9 | -0.014 0.007 -0.005 | 0.125 0.047 0.024 | -0.061 -0.009 0.088 | -0.087 -0.016 0.077 | 0.003 -0.077 -0.061 |
| Cl10 | -0.010 0.012 0.030 | 0.108 0.002 0.000 | -0.052 0.054 0.100 | 0.016 0.007 0.036 | -0.005 0.007 -0.049 |
| Pd1 | -0.009 0.002 0.027 | 0.209 0.057 0.042 | -0.018 -0.007 0.001 | 0.015 0.138 -0.039 | 0.017 0.133 0.026 |
| Pd2 | 0.009 -0.002 -0.027 | 0.209 0.057 0.042 | 0.018 0.007 -0.001 | 0.015 0.138 -0.039 | -0.017 -0.133 -0.026 |
| Pd3 | 0.037 -0.015 -0.008 | 0.218 0.063 0.047 | 0.101 -0.071 -0.165 | -0.125 -0.164 -0.326 | -0.146 -0.173 -0.324 |
| Pd4 | -0.037 0.015 0.008 | 0.218 0.063 0.047 | -0.101 0.071 0.165 | -0.125 -0.164 -0.326 | 0.146 0.173 0.324 |
| Tl1 | 0.571 -0.037 0.402 | -0.533 -0.152 -0.127 | -0.207 0.499 0.319 | -0.001 0.001 0.002 | 0.001 0.002 -0.003 |
| Tl2 | -0.571 0.037 -0.402 | -0.533 -0.152 -0.127 | 0.207 -0.499 -0.319 | -0.001 0.001 0.002 | -0.001 -0.002 0.003 |

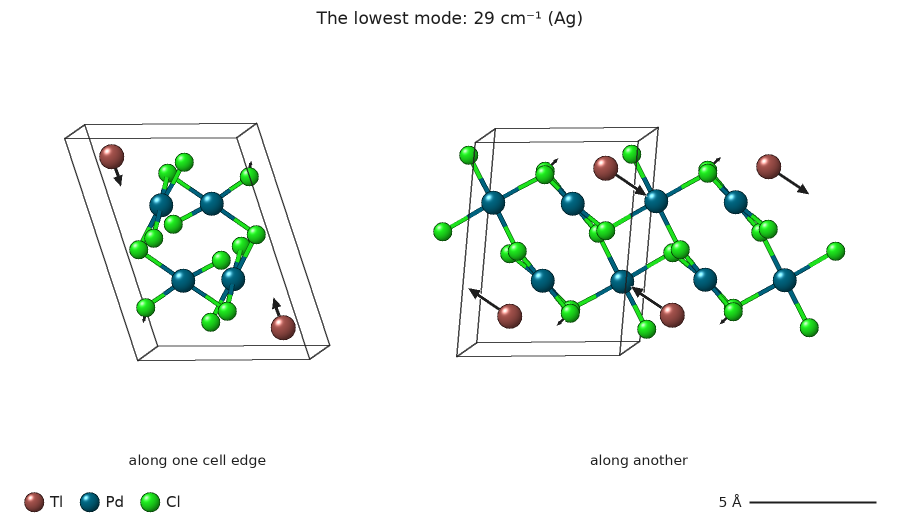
The lowest mode of polymorph S1 of TlPd2Cl5, at 29 cm⁻¹ (Ag). Its kinetic energy and motion: Tl 98%. The arrows give the atoms' displacements, much enlarged and seen along two edges of the cell. Those under 15% of the largest are left out.

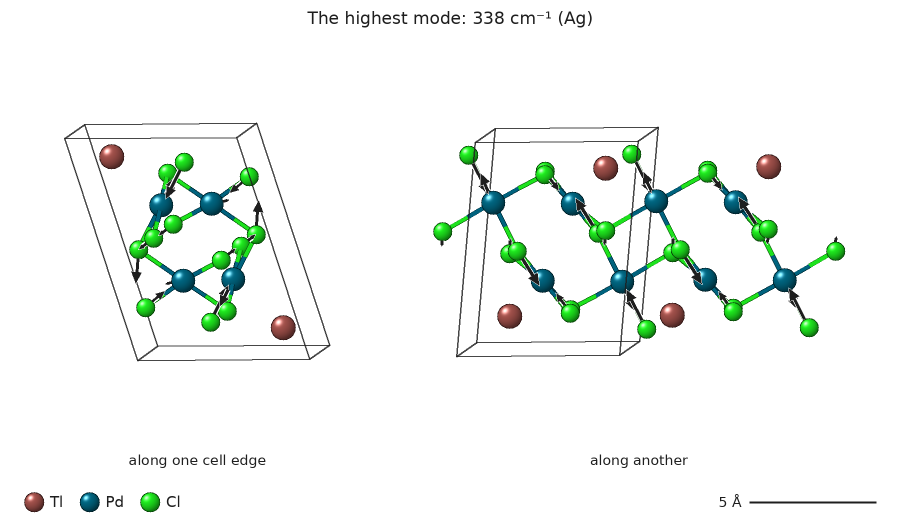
The highest mode of polymorph S1 of TlPd2Cl5, at 338 cm⁻¹ (Ag). Its kinetic energy and motion: Cl 65%, Pd 35%; stretches Pd–Cl. The arrows give the atoms' displacements, much enlarged and seen along two edges of the cell. Those under 15% of the largest are left out.

### Convergence and error bars

To test the settings, a mode was frozen in, by 0.03 Å for the atom that moves most, in both senses. The table has its normal coordinate Q in Å √amu, and the returned forces projected on it, in eV/(Å √amu). The frequency is 521.47 times the root of (F₋ − F₊)/2Q.

| Mode | k-mesh | Cutoff (eV) | Q | F₊ | F₋ | cm⁻¹ |
| --- | --- | --- | --- | --- | --- | --- |
| 31 cm⁻¹ (Au) | 5×5×4 | 500 | 0.75458 | -0.002600 | 0.002600 | 30.61 |
| 31 cm⁻¹ (Au) | 7×7×5 | 500 | 0.75458 | -0.002600 | 0.002600 | 30.61 |
| 31 cm⁻¹ (Au) | 5×5×4 | 650 | 0.75458 | -0.002597 | 0.002597 | 30.59 |
| 338 cm⁻¹ (Ag) | 5×5×4 | 500 | 0.45345 | -0.196946 | 0.186388 | 339.03 |
| 338 cm⁻¹ (Ag) | 7×7×5 | 500 | 0.45345 | -0.196945 | 0.186388 | 339.03 |
| 338 cm⁻¹ (Ag) | 5×5×4 | 650 | 0.45345 | -0.196753 | 0.186328 | 338.92 |

So the mode at 31 cm⁻¹ (Au) moves by 0.00 for the finer mesh, 0.02 for the higher cutoff, 0.03 for freezing the mode in place of single atoms and 0.02 for the noise in the force constants, which add in quadrature to ±0.1 cm⁻¹.

So the mode at 338 cm⁻¹ (Ag) moves by 0.00 for the finer mesh, 0.11 for the higher cutoff, 0.95 for freezing the mode in place of single atoms and 0.02 for the noise in the force constants, which add in quadrature to ±1.0 cm⁻¹.

The error bars are numerical, and rounded up. They leave out the functional's own error, which is usually the larger, and all effects of temperature.

### Against the learned potential

The search for structures calculated the same modes in its learned interatomic potential, which is neither PET-MAD nor PET-OMat, and returned the frequencies in the last column.

| Place | DFT (cm⁻¹) | Potential (cm⁻¹) |
| --- | --- | --- |
| 1 | 29 | 30 |
| 2 | 31 | 32 |
| 3 | 31 | 32 |
| 4 | 39 | 39 |
| 5 | 39 | 40 |
| 6 | 53 | 54 |
| 7 | 55 | 57 |
| 8 | 56 | 58 |
| 9 | 73 | 73 |
| 10 | 81 | 82 |
| 11 | 85 | 86 |
| 12 | 90 | 91 |
| 13 | 93 | 92 |
| 14 | 98 | 98 |
| 15 | 100 | 103 |
| 16 | 111 | 115 |
| 17 | 118 | 120 |
| 18 | 124 | 129 |
| 19 | 127 | 131 |
| 20 | 133 | 136 |
| 21 | 134 | 138 |
| 22 | 146 | 150 |
| 23 | 152 | 156 |
| 24 | 164 | 167 |
| 25 | 170 | 172 |
| 26 | 172 | 175 |
| 27 | 183 | 187 |
| 28 | 198 | 201 |
| 29 | 199 | 201 |
| 30 | 259 | 271 |
| 31 | 262 | 277 |
| 32 | 268 | 282 |
| 33 | 269 | 283 |
| 34 | 285 | 296 |
| 35 | 285 | 298 |
| 36 | 298 | 314 |
| 37 | 308 | 322 |
| 38 | 311 | 328 |
| 39 | 313 | 332 |
| 40 | 319 | 335 |
| 41 | 323 | 341 |
| 42 | 330 | 347 |
| 43 | 331 | 348 |
| 44 | 337 | 353 |
| 45 | 338 | 355 |

Paired in order of frequency, the learned potential's 45 optical modes differ from DFT's by 9 cm⁻¹ in root mean square, and by 18 at most. Above 100 cm⁻¹ the potential is 4.2% higher at the median. Its lowest is 30 cm⁻¹ and its highest 355. Each method is on its own relaxed cell.

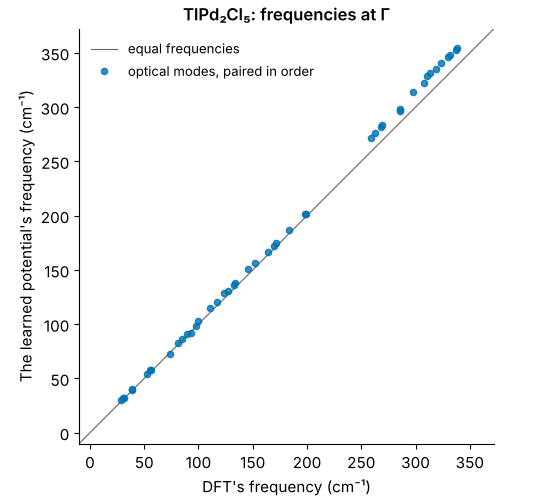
The optical frequencies at Γ of polymorph S1 of TlPd2Cl5, in the learned potential against DFT, paired in order of frequency and not by symmetry. An imaginary frequency is drawn as negative.

```
Our DFT code, r²SCAN+rVV10, a relaxation of the cell and the atoms: 16 atoms (P-1 at rest), 5×5×4 k-points, 500 eV, 5 s on one NVIDIA H100 GPU
Our DFT code, r²SCAN+rVV10, the forces and stress at rest: 16 atoms (P-1 at rest), 5×5×4 k-points, 500 eV, 4 s on one NVIDIA H100 GPU
Our DFT code, r²SCAN+rVV10, the forces of a displaced cell: 16 atoms (P-1 at rest), 5×5×4 k-points, 500 eV, 4 s (median of 48 runs) on one NVIDIA H100 GPU
Our DFT code, r²SCAN+rVV10, the forces of a frozen mode: 16 atoms (P-1 at rest), 5×5×4 k-points, 500 eV, 4 s (median of 4 runs) on one NVIDIA H100 GPU
Our DFT code, r²SCAN+rVV10, the forces of a frozen mode: 16 atoms (P-1 at rest), 7×7×5 k-points, 500 eV, 5 s (median of 4 runs) on one NVIDIA H100 GPU
Our DFT code, r²SCAN+rVV10, the forces of a frozen mode: 16 atoms (P-1 at rest), 5×5×4 k-points, 650 eV, 4 s (median of 4 runs) on one NVIDIA H100 GPU
```

### Limits

Only Γ was calculated, so these modes say nothing of distortions that enlarge the cell. They are harmonic, at 0 K.

## The vibrations under pressure: polymorph S1 of TlPd2Cl5

The state of this polymorph that was run is S3.

The modes are from r²SCAN+rVV10, in our DFT code.

Pressure shortens bonds and usually raises their frequencies, and a mode that falls instead may point to a coming distortion. The elastic constants and the atoms' shifts under strain, from strained cells, gave the cell and the atoms for a small pressure of each sign. Each of those cells then had its force constants calculated as the relaxed one had, by displacements of 0.015 Å in r²SCAN+rVV10, in our DFT code.

### The squeezed cell

Its vectors, as rows in Å, are:

```
 6.4156   0.0125   0.0081
-0.6554   6.7428   0.0258
-0.8699  -2.9193   8.6759
```

It returned this stress in GPa, positive in tension:

```
-0.3047  -0.0010  -0.0002
-0.0010  -0.3062   0.0015
-0.0002   0.0015  -0.3031
```

So its pressure is +0.3009 GPa from the relaxed cell's 0.0037, at a volume -1.20% from it. The largest force left on an atom is 1.6 meV/Å. Its displaced cells returned these forces in eV/Å, with the shifts in Å:

```
at rest
Cl1 0.00088 0.00040 -0.00032
Cl2 -0.00070 -0.00089 0.00092
Cl3 -0.00014 -0.00137 0.00030
Cl4 0.00048 -0.00017 -0.00034
Cl5 -0.00088 -0.00040 0.00032
Cl6 -0.00048 0.00017 0.00034
Cl7 -0.00021 0.00092 0.00010
Cl8 0.00021 -0.00092 -0.00010
Cl9 0.00070 0.00089 -0.00092
Cl10 0.00014 0.00137 -0.00030
Pd1 0.00008 0.00004 -0.00056
Pd2 -0.00008 -0.00004 0.00056
Pd3 0.00129 -0.00059 -0.00016
Pd4 -0.00129 0.00059 0.00016
Tl1 -0.00024 0.00079 -0.00137
Tl2 0.00024 -0.00079 0.00137

Cl1 moved by 0.01500 0.00003 0.00002
Cl1 -0.06802 -0.02675 -0.03236
Cl2 -0.00463 -0.00540 -0.00597
Cl3 0.01381 0.00204 0.00477
Cl4 0.00048 0.00052 -0.00139
Cl5 -0.00056 0.00105 -0.00088
Cl6 -0.00283 0.00363 0.00605
Cl7 0.00362 0.00001 0.00092
Cl8 0.00247 0.00141 0.00247
Cl9 0.00098 0.00128 -0.00046
Cl10 0.00188 -0.00116 0.00183
Pd1 -0.00138 -0.00014 -0.00013
Pd2 0.00323 0.00238 -0.00324
Pd3 0.04667 0.02084 0.03334
Pd4 -0.00096 0.00110 0.00059
Tl1 -0.00036 0.00158 -0.00143
Tl2 0.00558 -0.00239 -0.00411

Cl1 moved by -0.01500 -0.00003 -0.00002
Cl1 0.06905 0.02665 0.03037
Cl2 0.00315 0.00360 0.00786
Cl3 -0.01390 -0.00446 -0.00388
Cl4 0.00047 -0.00087 0.00072
Cl5 -0.00120 -0.00184 0.00152
Cl6 0.00181 -0.00323 -0.00527
Cl7 -0.00399 0.00174 -0.00071
Cl8 -0.00208 -0.00329 -0.00269
Cl9 0.00043 0.00049 -0.00141
Cl10 -0.00161 0.00395 -0.00245
Pd1 0.00156 0.00024 -0.00101
Pd2 -0.00350 -0.00254 0.00456
Pd3 -0.04358 -0.02126 -0.03259
Pd4 -0.00162 0.00007 -0.00028
Tl1 -0.00013 0.00005 -0.00131
Tl2 -0.00485 0.00071 0.00658

Cl1 moved by -0.00145 0.01493 0.00006
Cl1 -0.01938 -0.04854 -0.04365
Cl2 -0.00232 -0.00037 0.00327
Cl3 0.00150 -0.00124 -0.00079
Cl4 0.00047 0.00018 -0.00062
Cl5 0.00056 0.00353 -0.00211
Cl6 0.00312 -0.00360 0.00681
Cl7 -0.00267 0.00241 -0.00052
Cl8 0.00166 0.00239 0.00392
Cl9 0.00084 0.00095 -0.00077
Cl10 -0.00144 0.00324 -0.00157
Pd1 0.00030 0.00066 0.00052
Pd2 0.00040 -0.00045 0.00056
Pd3 0.01910 0.03400 0.03651
Pd4 -0.00107 0.00099 0.00024
Tl1 -0.00007 0.00675 -0.00367
Tl2 -0.00100 -0.00091 0.00187

Cl1 moved by 0.00145 -0.01493 -0.00006
Cl1 0.02044 0.04960 0.04194
Cl2 0.00090 -0.00145 -0.00136
Cl3 -0.00183 -0.00153 0.00138
Cl4 0.00048 -0.00052 -0.00006
Cl5 -0.00223 -0.00421 0.00265
Cl6 -0.00400 0.00385 -0.00600
Cl7 0.00232 -0.00059 0.00076
Cl8 -0.00132 -0.00430 -0.00425
Cl9 0.00056 0.00081 -0.00109
Cl10 0.00171 -0.00051 0.00090
Pd1 -0.00012 -0.00048 -0.00164
Pd2 -0.00051 0.00039 0.00052
Pd3 -0.01591 -0.03500 -0.03566
Pd4 -0.00151 0.00020 0.00008
Tl1 -0.00047 -0.00555 0.00100
Tl2 0.00150 -0.00069 0.00084

Cl1 moved by -0.00142 -0.00476 0.01415
Cl1 -0.01412 -0.02462 -0.09307
Cl2 -0.00058 0.00405 0.00870
Cl3 -0.00205 -0.00165 -0.00414
Cl4 0.00074 -0.00079 0.00034
Cl5 -0.00246 -0.00412 0.00312
Cl6 0.00445 0.00823 0.00479
Cl7 -0.00013 -0.00056 -0.00058
Cl8 0.00102 0.00366 0.00421
Cl9 0.00116 0.00096 -0.00021
Cl10 0.00205 -0.00325 0.00310
Pd1 -0.00075 -0.00017 -0.00124
Pd2 -0.00734 -0.00324 0.00460
Pd3 0.02267 0.02488 0.06683
Pd4 -0.00132 0.00009 -0.00092
Tl1 -0.00071 -0.00331 0.00082
Tl2 -0.00264 -0.00016 0.00367

Cl1 moved by 0.00142 0.00476 -0.01415
Cl1 0.01483 0.02357 0.09067
Cl2 -0.00083 -0.00563 -0.00659
Cl3 0.00174 -0.00116 0.00463
Cl4 0.00021 0.00043 -0.00099
Cl5 0.00077 0.00346 -0.00254
Cl6 -0.00530 -0.00770 -0.00402
Cl7 -0.00030 0.00238 0.00078
Cl8 -0.00064 -0.00564 -0.00448
Cl9 0.00024 0.00081 -0.00165
Cl10 -0.00188 0.00613 -0.00380
Pd1 0.00092 0.00025 0.00009
Pd2 0.00694 0.00308 -0.00339
Pd3 -0.01896 -0.02444 -0.06527
Pd4 -0.00124 0.00112 0.00121
Tl1 0.00024 0.00482 -0.00361
Tl2 0.00326 -0.00149 -0.00105

Cl2 moved by 0.01500 0.00003 0.00002
Cl1 -0.00313 -0.00160 -0.00120
Cl2 -0.15020 -0.03063 0.02121
Cl3 0.01517 -0.00003 -0.00127
Cl4 -0.00141 -0.00144 -0.00268
Cl5 -0.00060 -0.00023 0.00089
Cl6 0.01479 0.00271 0.00277
Cl7 -0.00162 0.00588 0.00280
Cl8 0.00065 -0.00227 -0.00309
Cl9 0.00485 -0.00133 0.00058
Cl10 -0.00002 0.00193 -0.00072
Pd1 0.00219 -0.00101 -0.00310
Pd2 0.03629 0.02802 0.02348
Pd3 0.08721 -0.00190 -0.03959
Pd4 -0.00328 0.00075 -0.00002
Tl1 -0.00100 0.00134 -0.00164
Tl2 0.00010 -0.00018 0.00155

Cl2 moved by -0.01500 -0.00003 -0.00002
Cl1 0.00468 0.00238 0.00062
Cl2 0.14383 0.03048 -0.01466
Cl3 -0.01518 -0.00280 0.00133
Cl4 0.00246 0.00114 0.00208
Cl5 -0.00116 -0.00056 -0.00026
Cl6 -0.01546 -0.00214 -0.00197
Cl7 0.00120 -0.00434 -0.00282
Cl8 -0.00023 0.00046 0.00292
Cl9 -0.00341 0.00306 -0.00240
Cl10 0.00032 0.00080 0.00013
Pd1 -0.00205 0.00105 0.00202
Pd2 -0.03768 -0.02954 -0.02339
Pd3 -0.07890 0.00073 0.03594
Pd4 0.00068 0.00044 0.00031
Tl1 0.00050 0.00024 -0.00108
Tl2 0.00039 -0.00140 0.00122

Cl2 moved by -0.00145 0.01493 0.00006
Cl1 -0.00325 0.00072 0.00448
Cl2 -0.01540 -0.08515 -0.03556
Cl3 -0.00591 -0.01400 0.00139
Cl4 0.00163 0.01180 0.00117
Cl5 -0.00052 -0.00032 0.00042
Cl6 0.00418 -0.00049 -0.00132
Cl7 0.00773 0.00394 0.00440
Cl8 -0.00104 -0.00051 0.00073
Cl9 -0.00183 0.00304 -0.00249
Cl10 -0.00020 0.00149 -0.00054
Pd1 0.00122 0.00021 -0.00185
Pd2 0.02215 0.05606 0.02255
Pd3 -0.00426 0.01924 0.01422
Pd4 -0.00377 0.00321 -0.00605
Tl1 -0.00093 0.00167 -0.00222
Tl2 0.00020 -0.00092 0.00067

Cl2 moved by 0.00145 -0.01493 -0.00006
Cl1 0.00502 0.00014 -0.00513
Cl2 0.01645 0.08587 0.03868
Cl3 0.00577 0.01139 -0.00079
Cl4 -0.00087 -0.01232 -0.00189
Cl5 -0.00125 -0.00051 0.00021
Cl6 -0.00514 0.00075 0.00203
Cl7 -0.00836 -0.00220 -0.00435
Cl8 0.00144 -0.00132 -0.00093
Cl9 0.00334 -0.00131 0.00067
Cl10 0.00049 0.00125 -0.00005
Pd1 -0.00102 -0.00013 0.00072
Pd2 -0.02415 -0.05850 -0.02280
Pd3 0.00634 -0.02031 -0.01442
Pd4 0.00121 -0.00205 0.00654
Tl1 0.00045 -0.00008 -0.00054
Tl2 0.00028 -0.00068 0.00205

Cl2 moved by -0.00142 -0.00476 0.01415
Cl1 -0.00379 0.00204 0.00569
Cl2 0.03877 -0.00272 -0.07489
Cl3 -0.00089 0.00268 0.00381
Cl4 -0.00249 -0.00558 -0.00458
Cl5 -0.00057 -0.00026 0.00105
Cl6 -0.00100 0.00017 -0.00335
Cl7 0.00380 0.00576 -0.00332
Cl8 -0.00096 0.00027 0.00381
Cl9 0.00245 -0.00091 -0.00092
Cl10 -0.00020 0.00067 0.00089
Pd1 -0.00211 0.00044 0.00035
Pd2 0.00287 -0.00228 0.02165
Pd3 -0.03689 0.00413 0.04372
Pd4 0.00056 -0.00236 0.00451
Tl1 0.00041 -0.00155 0.00079
Tl2 0.00004 -0.00051 0.00078

Cl2 moved by 0.00142 0.00476 -0.01415
Cl1 0.00569 -0.00135 -0.00652
Cl2 -0.04244 0.00159 0.07739
Cl3 0.00062 -0.00549 -0.00326
Cl4 0.00343 0.00511 0.00381
Cl5 -0.00116 -0.00054 -0.00039
Cl6 -0.00006 0.00019 0.00407
Cl7 -0.00423 -0.00395 0.00350
Cl8 0.00132 -0.00204 -0.00389
Cl9 -0.00098 0.00265 -0.00096
Cl10 0.00046 0.00204 -0.00145
Pd1 0.00225 -0.00035 -0.00146
Pd2 -0.00280 0.00231 -0.02023
Pd3 0.04144 -0.00576 -0.04484
Pd4 -0.00307 0.00341 -0.00406
Tl1 -0.00090 0.00326 -0.00364
Tl2 0.00044 -0.00107 0.00193

Cl3 moved by 0.01500 0.00003 0.00002
Cl1 0.01466 0.00336 0.00005
Cl2 0.01438 -0.00531 0.00046
Cl3 -0.13672 0.02427 0.00164
Cl4 -0.00171 -0.00551 0.00283
Cl5 0.00086 -0.00180 0.00206
Cl6 -0.00348 -0.00185 -0.00295
Cl7 -0.00299 0.00142 -0.00214
Cl8 0.00017 -0.00096 -0.00066
Cl9 0.00054 0.00053 -0.00141
Cl10 0.00140 0.00174 -0.00151
Pd1 0.00050 0.00066 -0.00102
Pd2 0.03564 -0.02467 0.02860
Pd3 0.07685 0.00518 -0.02931
Pd4 -0.00174 0.00063 0.00100
Tl1 0.00139 0.00174 -0.00124
Tl2 0.00026 0.00057 0.00362

Cl3 moved by -0.01500 -0.00003 -0.00002
Cl1 -0.01306 -0.00268 -0.00073
Cl2 -0.01600 0.00351 0.00196
Cl3 0.14179 -0.02581 -0.00558
Cl4 0.00267 0.00496 -0.00333
Cl5 -0.00263 0.00103 -0.00149
Cl6 0.00269 0.00224 0.00366
Cl7 0.00255 0.00048 0.00224
Cl8 0.00024 -0.00087 0.00047
Cl9 0.00088 0.00125 -0.00044
Cl10 -0.00112 0.00101 0.00089
Pd1 -0.00031 -0.00059 -0.00007
Pd2 -0.03520 0.02373 -0.02651
Pd3 -0.08004 -0.00658 0.03200
Pd4 -0.00086 0.00056 -0.00070
Tl1 -0.00184 -0.00009 -0.00149
Tl2 0.00025 -0.00215 -0.00086

Cl3 moved by -0.00145 0.01493 0.00006
Cl1 0.00280 0.00058 -0.00017
Cl2 -0.00084 -0.01297 0.00122
Cl3 0.03720 -0.09849 0.03293
Cl4 -0.00563 0.00259 -0.00674
Cl5 -0.00362 0.00140 -0.00454
Cl6 -0.00361 0.00024 0.00316
Cl7 -0.00166 0.01750 -0.00148
Cl8 0.00028 -0.00069 -0.00062
Cl9 0.00129 0.00110 -0.00148
Cl10 0.00038 0.00164 -0.00039
Pd1 0.00009 -0.00001 -0.00054
Pd2 -0.02260 0.06542 -0.03324
Pd3 -0.00390 0.01639 0.00747
Pd4 -0.00239 0.00213 -0.00026
Tl1 0.00083 0.00190 -0.00117
Tl2 0.00138 0.00128 0.00585

Cl3 moved by 0.00145 -0.01493 -0.00006
Cl1 -0.00102 0.00025 -0.00050
Cl2 -0.00070 0.01129 0.00060
Cl3 -0.03993 0.09921 -0.03494
Cl4 0.00677 -0.00301 0.00634
Cl5 0.00178 -0.00216 0.00507
Cl6 0.00261 0.00004 -0.00245
Cl7 0.00128 -0.01594 0.00186
Cl8 0.00013 -0.00114 0.00043
Cl9 0.00012 0.00068 -0.00037
Cl10 -0.00009 0.00110 -0.00020
Pd1 0.00007 0.00010 -0.00057
Pd2 0.02436 -0.06867 0.03690
Pd3 0.00700 -0.01760 -0.00793
Pd4 -0.00019 -0.00094 0.00057
Tl1 -0.00127 -0.00033 -0.00157
Tl2 -0.00093 -0.00289 -0.00324

Cl3 moved by -0.00142 -0.00476 0.01415
Cl1 0.00266 -0.00068 -0.00463
Cl2 -0.00392 0.00450 0.00466
Cl3 0.00838 0.06139 -0.10834
Cl4 0.00877 -0.00884 0.00096
Cl5 0.00172 -0.00174 0.00487
Cl6 -0.00389 0.00329 0.00778
Cl7 -0.00271 -0.00473 -0.00439
Cl8 0.00050 -0.00095 0.00029
Cl9 0.00015 0.00059 0.00036
Cl10 -0.00119 0.00105 0.00085
Pd1 -0.00027 -0.00081 0.00034
Pd2 0.02581 -0.04976 0.05583
Pd3 -0.03627 -0.00488 0.04082
Pd4 -0.00044 0.00039 -0.00017
Tl1 -0.00017 0.00122 -0.00182
Tl2 0.00089 -0.00004 0.00258

Cl3 moved by 0.00142 0.00476 -0.01415
Cl1 -0.00083 0.00142 0.00396
Cl2 0.00232 -0.00614 -0.00277
Cl3 -0.00883 -0.06116 0.10584
Cl4 -0.00752 0.00819 -0.00154
Cl5 -0.00361 0.00102 -0.00440
Cl6 0.00279 -0.00286 -0.00691
Cl7 0.00227 0.00660 0.00458
Cl8 -0.00010 -0.00090 -0.00050
Cl9 0.00127 0.00118 -0.00220
Cl10 0.00155 0.00172 -0.00154
Pd1 0.00043 0.00089 -0.00140
Pd2 -0.02417 0.04683 -0.05266
Pd3 0.03733 0.00361 -0.04013
Pd4 -0.00215 0.00083 0.00048
Tl1 -0.00033 0.00033 -0.00094
Tl2 -0.00043 -0.00156 0.00013

Cl4 moved by 0.01500 0.00003 0.00002
Cl1 0.00088 0.00039 -0.00004
Cl2 -0.00264 0.00019 -0.00202
Cl3 -0.00232 -0.00776 0.00647
Cl4 -0.07552 0.00206 -0.05945
Cl5 -0.00323 0.00298 0.00646
Cl6 0.00190 0.00371 0.00031
Cl7 0.00397 0.00108 0.00635
Cl8 -0.00007 -0.00137 0.00025
Cl9 0.01598 0.00719 0.00228
Cl10 -0.00296 -0.00203 -0.00525
Pd1 0.00044 -0.00145 -0.00114
Pd2 0.02866 -0.02186 0.02212
Pd3 0.00038 -0.00041 -0.00090
Pd4 0.03325 0.01811 0.02696
Tl1 0.00090 0.00056 -0.00374
Tl2 0.00037 -0.00140 0.00135

Cl4 moved by -0.01500 -0.00003 -0.00002
Cl1 0.00087 0.00041 -0.00060
Cl2 0.00124 -0.00202 0.00393
Cl3 0.00205 0.00518 -0.00597
Cl4 0.07630 -0.00376 0.05850
Cl5 0.00141 -0.00367 -0.00568
Cl6 -0.00293 -0.00348 0.00038
Cl7 -0.00446 0.00084 -0.00631
Cl8 0.00048 -0.00044 -0.00045
Cl9 -0.01425 -0.00508 -0.00387
Cl10 0.00319 0.00477 0.00470
Pd1 -0.00028 0.00146 0.00005
Pd2 -0.02909 0.02228 -0.02188
Pd3 0.00222 -0.00080 0.00061
Pd4 -0.03547 -0.01653 -0.02577
Tl1 -0.00140 0.00102 0.00098
Tl2 0.00011 -0.00019 0.00138

Cl4 moved by -0.00145 0.01493 0.00006
Cl1 0.00156 0.00082 -0.00077
Cl2 -0.00183 0.01101 -0.00064
Cl3 -0.00524 0.00161 -0.00918
Cl4 0.01156 -0.12712 0.00079
Cl5 0.00285 -0.00416 0.00745
Cl6 0.00281 0.00330 0.00041
Cl7 0.00002 -0.00593 0.00017
Cl8 0.00031 0.00004 -0.00145
Cl9 0.00164 -0.00012 -0.00114
Cl10 -0.00161 0.00159 0.00322
Pd1 -0.00149 0.00242 0.00093
Pd2 -0.02335 0.07753 -0.02815
Pd3 0.00201 -0.00043 -0.00144
Pd4 0.01063 0.04000 0.02855
Tl1 -0.00039 0.00037 -0.00114
Tl2 0.00053 -0.00094 0.00238

Cl4 moved by 0.00145 -0.01493 -0.00006
Cl1 0.00019 -0.00002 0.00014
Cl2 0.00042 -0.01267 0.00232
Cl3 0.00472 -0.00425 0.00947
Cl4 -0.00900 0.12271 0.00021
Cl5 -0.00447 0.00328 -0.00662
Cl6 -0.00386 -0.00304 0.00028
Cl7 -0.00046 0.00760 0.00003
Cl8 0.00008 -0.00191 0.00130
Cl9 -0.00028 0.00185 -0.00073
Cl10 0.00190 0.00113 -0.00381
Pd1 0.00160 -0.00229 -0.00201
Pd2 0.02164 -0.07397 0.02696
Pd3 0.00057 -0.00076 0.00112
Pd4 -0.01291 -0.03823 -0.02748
Tl1 -0.00011 0.00124 -0.00154
Tl2 -0.00004 -0.00066 0.00035

Cl4 moved by -0.00142 -0.00476 0.01415
Cl1 -0.00033 -0.00009 0.00023
Cl2 -0.00232 -0.00353 -0.00219
Cl3 0.00452 -0.00727 0.00201
Cl4 -0.04817 0.03234 -0.11643
Cl5 0.00366 0.00706 0.00452
Cl6 -0.00187 -0.00122 -0.00003
Cl7 0.00528 0.00289 0.00631
Cl8 0.00016 -0.00294 0.00213
Cl9 0.00074 -0.00097 -0.00525
Cl10 -0.00207 0.00412 0.00713
Pd1 -0.00114 0.00096 -0.00032
Pd2 0.02683 -0.04910 0.04629
Pd3 0.00152 -0.00159 0.00110
Pd4 0.01380 0.01822 0.05212
Tl1 -0.00104 0.00258 0.00152
Tl2 0.00044 -0.00145 0.00084

Cl4 moved by 0.00142 0.00476 -0.01415
Cl1 0.00210 0.00090 -0.00088
Cl2 0.00096 0.00179 0.00413
Cl3 -0.00505 0.00483 -0.00148
Cl4 0.05050 -0.03722 0.11612
Cl5 -0.00524 -0.00762 -0.00378
Cl6 0.00093 0.00158 0.00069
Cl7 -0.00584 -0.00102 -0.00622
Cl8 0.00024 0.00103 -0.00225
Cl9 0.00065 0.00265 0.00328
Cl10 0.00231 -0.00124 -0.00753
Pd1 0.00131 -0.00089 -0.00079
Pd2 -0.02912 0.05185 -0.04742
Pd3 0.00107 0.00043 -0.00146
Pd4 -0.01550 -0.01585 -0.04989
Tl1 0.00062 -0.00108 -0.00442
Tl2 0.00004 -0.00014 0.00191

Cl7 moved by 0.01500 0.00003 0.00002
Cl1 0.00465 -0.00168 -0.00058
Cl2 -0.00212 0.00713 0.00776
Cl3 -0.00293 -0.00309 -0.00323
Cl4 0.00472 0.00047 0.00626
Cl5 0.00140 0.00129 0.00198
Cl6 -0.00076 0.00026 0.00031
Cl7 -0.05286 -0.03887 -0.03792
Cl8 0.00011 -0.00120 -0.00016
Cl9 0.00115 -0.00030 -0.00247
Cl10 0.00010 0.00143 0.00003
Pd1 0.00059 0.00073 -0.00063
Pd2 0.04282 0.03535 0.03035
Pd3 0.00086 -0.00092 -0.00024
Pd4 -0.00208 0.00029 -0.00149
Tl1 0.00374 -0.00024 -0.00065
Tl2 0.00060 -0.00065 0.00067

Cl7 moved by -0.01500 -0.00003 -0.00002
Cl1 -0.00297 0.00258 -0.00008
Cl2 0.00072 -0.00873 -0.00581
Cl3 0.00260 0.00031 0.00377
Cl4 -0.00371 -0.00075 -0.00680
Cl5 -0.00316 -0.00215 -0.00143
Cl6 -0.00020 0.00009 0.00039
Cl7 0.05172 0.03923 0.03685
Cl8 0.00031 -0.00062 -0.00007
Cl9 0.00027 0.00209 0.00065
Cl10 0.00018 0.00130 -0.00064
Pd1 -0.00042 -0.00066 -0.00048
Pd2 -0.04240 -0.03406 -0.02803
Pd3 0.00167 -0.00031 -0.00011
Pd4 -0.00043 0.00091 0.00183
Tl1 -0.00405 0.00172 -0.00210
Tl2 -0.00013 -0.00094 0.00206

Cl7 moved by -0.00145 0.01493 0.00006
Cl1 -0.00037 0.00203 -0.00147
Cl2 0.00464 0.00195 0.00715
Cl3 0.00065 0.01572 0.00036
Cl4 0.00020 -0.00707 -0.00117
Cl5 0.00121 0.00297 0.00647
Cl6 -0.00091 0.00107 -0.00144
Cl7 -0.03507 -0.09580 -0.03754
Cl8 -0.00008 -0.00138 0.00065
Cl9 -0.00070 0.00127 0.00041
Cl10 0.00010 0.00158 -0.00028
Pd1 0.00054 0.00014 -0.00069
Pd2 0.03258 0.07370 0.03126
Pd3 0.00114 0.00034 0.00084
Pd4 -0.00232 0.00123 -0.00101
Tl1 -0.00110 0.00075 -0.00182
Tl2 -0.00050 0.00151 -0.00172

Cl7 moved by 0.00145 -0.01493 -0.00006
Cl1 0.00208 -0.00121 0.00082
Cl2 -0.00579 -0.00363 -0.00517
Cl3 -0.00074 -0.01812 0.00032
Cl4 0.00070 0.00655 0.00043
Cl5 -0.00302 -0.00382 -0.00591
Cl6 -0.00003 -0.00077 0.00219
Cl7 0.03239 0.09452 0.03569
Cl8 0.00048 -0.00045 -0.00085
Cl9 0.00213 0.00050 -0.00226
Cl10 0.00019 0.00116 -0.00030
Pd1 -0.00039 -0.00004 -0.00042
Pd2 -0.03074 -0.07094 -0.02817
Pd3 0.00138 -0.00148 -0.00112
Pd4 -0.00025 0.00000 0.00133
Tl1 0.00064 0.00081 -0.00091
Tl2 0.00097 -0.00306 0.00433

Cl7 moved by -0.00142 -0.00476 0.01415
Cl1 0.00156 -0.00038 -0.00070
Cl2 0.00048 0.00166 -0.00359
Cl3 -0.00210 -0.00827 -0.00454
Cl4 0.00609 0.00259 0.00624
Cl5 0.00055 0.00236 0.00408
Cl6 0.00003 -0.00146 0.00276
Cl7 -0.01808 -0.00191 -0.03804
Cl8 0.00027 -0.00003 0.00085
Cl9 -0.00176 0.00145 0.00262
Cl10 -0.00037 0.00074 -0.00018
Pd1 -0.00092 -0.00016 -0.00112
Pd2 0.01327 0.00453 0.02754
Pd3 0.00076 0.00066 0.00085
Pd4 0.00026 -0.00009 -0.00102
Tl1 -0.00073 0.00066 -0.00040
Tl2 0.00069 -0.00234 0.00466

Cl7 moved by 0.00142 0.00476 -0.01415
Cl1 0.00019 0.00118 0.00008
Cl2 -0.00184 -0.00341 0.00536
Cl3 0.00177 0.00562 0.00518
Cl4 -0.00496 -0.00284 -0.00680
Cl5 -0.00237 -0.00323 -0.00348
Cl6 -0.00098 0.00171 -0.00200
Cl7 0.01767 0.00355 0.03857
Cl8 0.00015 -0.00180 -0.00108
Cl9 0.00314 0.00040 -0.00439
Cl10 0.00066 0.00199 -0.00040
Pd1 0.00104 0.00025 0.00001
Pd2 -0.01346 -0.00473 -0.02658
Pd3 0.00182 -0.00184 -0.00115
Pd4 -0.00280 0.00127 0.00133
Tl1 0.00028 0.00093 -0.00237
Tl2 -0.00030 0.00094 -0.00229

Pd1 moved by 0.01500 0.00003 0.00002
Cl1 -0.00059 0.00045 -0.00132
Cl2 0.00143 0.00047 -0.00075
Cl3 0.00026 -0.00131 -0.00002
Cl4 0.00082 -0.00168 -0.00210
Cl5 0.00248 0.00040 -0.00650
Cl6 0.02822 -0.01917 0.02556
Cl7 0.00030 0.00145 -0.00070
Cl8 0.04301 0.03582 0.03122
Cl9 0.03704 0.02689 0.01422
Cl10 0.03587 -0.01939 0.02364
Pd1 -0.16488 -0.02013 -0.09665
Pd2 -0.00084 -0.00086 0.00098
Pd3 0.00490 -0.00340 0.00306
Pd4 0.01131 0.00207 0.00855
Tl1 0.00108 0.00062 0.00149
Tl2 -0.00042 -0.00221 -0.00070

Pd1 moved by -0.01500 -0.00003 -0.00002
Cl1 0.00235 0.00030 0.00069
Cl2 -0.00280 -0.00220 0.00255
Cl3 -0.00055 -0.00141 0.00061
Cl4 0.00010 0.00133 0.00144
Cl5 -0.00427 -0.00122 0.00742
Cl6 -0.02950 0.02035 -0.02611
Cl7 -0.00071 0.00040 0.00092
Cl8 -0.04220 -0.03618 -0.02998
Cl9 -0.03694 -0.02697 -0.01739
Cl10 -0.03495 0.02087 -0.02280
Pd1 0.16552 0.02110 0.09520
Pd2 0.00073 0.00075 0.00011
Pd3 -0.00230 0.00237 -0.00345
Pd4 -0.01380 -0.00113 -0.00843
Tl1 -0.00156 0.00097 -0.00422
Tl2 0.00087 0.00065 0.00345

Pd1 moved by -0.00145 0.01493 0.00006
Cl1 0.00081 0.00096 -0.00032
Cl2 -0.00196 -0.00094 0.00143
Cl3 0.00045 -0.00136 -0.00050
Cl4 -0.00100 0.00216 0.00138
Cl5 0.00122 -0.00063 -0.00213
Cl6 -0.02624 0.07761 -0.03410
Cl7 0.00044 0.00102 0.00008
Cl8 0.03172 0.07283 0.03197
Cl9 0.02469 0.05705 0.01768
Cl10 -0.02627 0.06621 -0.03248
Pd1 -0.00460 -0.26558 0.01406
Pd2 -0.00080 -0.00144 0.00154
Pd3 0.00473 -0.00867 0.00190
Pd4 -0.00307 -0.00056 -0.00222
Tl1 -0.00010 -0.00174 -0.00107
Tl2 -0.00002 0.00306 0.00276

Pd1 moved by 0.00145 -0.01493 -0.00006
Cl1 0.00091 -0.00013 -0.00039
Cl2 0.00052 -0.00081 0.00043
Cl3 -0.00072 -0.00137 0.00109
Cl4 0.00199 -0.00257 -0.00212
Cl5 -0.00300 -0.00013 0.00279
Cl6 0.02336 -0.07348 0.03189
Cl7 -0.00085 0.00081 0.00012
Cl8 -0.02902 -0.07154 -0.02998
Cl9 -0.02537 -0.05790 -0.02077
Cl10 0.02875 -0.06708 0.03476
Pd1 0.00419 0.26508 -0.01616
Pd2 0.00065 0.00137 -0.00048
Pd3 -0.00202 0.00732 -0.00215
Pd4 0.00052 0.00174 0.00264
Tl1 -0.00039 0.00332 -0.00167
Tl2 0.00047 -0.00462 -0.00002

Pd1 moved by -0.00142 -0.00476 0.01415
Cl1 0.00151 0.00125 -0.00049
Cl2 -0.00298 -0.00246 0.00115
Cl3 -0.00080 -0.00139 0.00138
Cl4 0.00032 0.00061 -0.00005
Cl5 -0.00575 -0.00077 0.00552
Cl6 0.02348 -0.04422 0.04728
Cl7 -0.00054 0.00068 -0.00042
Cl8 0.01276 0.00234 0.02638
Cl9 0.01004 0.00261 0.02213
Cl10 0.03185 -0.04985 0.05497
Pd1 -0.06830 0.09339 -0.15793
Pd2 0.00067 0.00148 0.00116
Pd3 0.00143 -0.00291 0.00286
Pd4 -0.00334 -0.00174 -0.00657
Tl1 0.00019 0.00172 0.00169
Tl2 -0.00053 -0.00074 0.00092

Pd1 moved by 0.00142 0.00476 -0.01415
Cl1 0.00028 -0.00052 -0.00019
Cl2 0.00159 0.00074 0.00070
Cl3 0.00057 -0.00131 -0.00085
Cl4 0.00059 -0.00094 -0.00063
Cl5 0.00382 -0.00001 -0.00481
Cl6 -0.02668 0.04755 -0.04893
Cl7 0.00013 0.00115 0.00060
Cl8 -0.01215 -0.00404 -0.02657
Cl9 -0.00884 -0.00108 -0.02385
Cl10 -0.02890 0.04945 -0.05367
Pd1 0.06838 -0.09329 0.15706
Pd2 -0.00081 -0.00160 -0.00012
Pd3 0.00110 0.00193 -0.00306
Pd4 0.00059 0.00291 0.00688
Tl1 -0.00066 -0.00014 -0.00440
Tl2 0.00098 -0.00081 0.00183

Pd3 moved by 0.01500 0.00003 0.00002
Cl1 0.04567 0.02187 0.03311
Cl2 0.07928 0.00184 -0.02961
Cl3 0.08142 0.00101 -0.03168
Cl4 -0.00043 0.00042 0.00007
Cl5 -0.00054 -0.00014 0.00040
Cl6 0.03418 0.01573 0.02511
Cl7 -0.00063 0.00070 -0.00063
Cl8 -0.00063 -0.00206 0.00105
Cl9 -0.00131 -0.00180 -0.00012
Cl10 -0.00030 0.00022 0.00018
Pd1 0.00370 0.00382 0.00127
Pd2 0.01251 -0.00045 -0.00045
Pd3 -0.25059 -0.04126 0.00211
Pd4 -0.00111 0.00133 -0.00122
Tl1 0.00122 0.00048 -0.00054
Tl2 -0.00246 -0.00172 0.00094

Pd3 moved by -0.01500 -0.00003 -0.00002
Cl1 -0.04457 -0.02205 -0.03511
Cl2 -0.08679 -0.00399 0.03472
Cl3 -0.07547 -0.00359 0.02904
Cl4 0.00142 -0.00084 -0.00065
Cl5 -0.00121 -0.00065 0.00024
Cl6 -0.03455 -0.01465 -0.02326
Cl7 0.00018 0.00100 0.00067
Cl8 0.00102 0.00019 -0.00126
Cl9 0.00264 0.00359 -0.00176
Cl10 0.00058 0.00251 -0.00077
Pd1 -0.00347 -0.00362 -0.00230
Pd2 -0.01264 0.00072 0.00162
Pd3 0.25315 0.04026 -0.00234
Pd4 -0.00147 -0.00017 0.00154
Tl1 -0.00179 0.00116 -0.00222
Tl2 0.00297 0.00013 0.00183

Pd3 moved by -0.00145 0.01493 0.00006
Cl1 0.01710 0.03472 0.03637
Cl2 -0.01021 0.01840 0.01596
Cl3 -0.00205 0.01602 0.00535
Cl4 0.00076 -0.00005 -0.00135
Cl5 -0.00040 0.00002 -0.00003
Cl6 0.01371 0.03966 0.03231
Cl7 -0.00047 0.00178 0.00175
Cl8 -0.00003 -0.00024 -0.00076
Cl9 0.00105 0.00377 -0.00312
Cl10 0.00024 0.00302 -0.00005
Pd1 -0.00309 -0.00858 -0.00634
Pd2 0.00036 -0.00092 -0.00201
Pd3 -0.01453 -0.11131 -0.07892
Pd4 -0.00058 0.00116 -0.00072
Tl1 -0.00088 0.00233 -0.00153
Tl2 -0.00097 0.00023 0.00310

Pd3 moved by 0.00145 -0.01493 -0.00006
Cl1 -0.01610 -0.03409 -0.03838
Cl2 0.00886 -0.02031 -0.01397
Cl3 0.00173 -0.01868 -0.00487
Cl4 0.00020 -0.00030 0.00067
Cl5 -0.00136 -0.00082 0.00068
Cl6 -0.01409 -0.03895 -0.03026
Cl7 0.00007 0.00000 -0.00154
Cl8 0.00044 -0.00162 0.00058
Cl9 0.00036 -0.00201 0.00128
Cl10 0.00008 -0.00027 -0.00053
Pd1 0.00329 0.00862 0.00520
Pd2 -0.00047 0.00094 0.00309
Pd3 0.01724 0.10995 0.07862
Pd4 -0.00203 0.00003 0.00105
Tl1 0.00036 -0.00068 -0.00125
Tl2 0.00145 -0.00180 -0.00038

Pd3 moved by -0.00142 -0.00476 0.01415
Cl1 0.02033 0.02269 0.06419
Cl2 -0.04503 0.00280 0.04481
Cl3 -0.03725 -0.00298 0.04100
Cl4 -0.00019 -0.00159 0.00073
Cl5 -0.00066 -0.00044 -0.00059
Cl6 0.01604 0.01529 0.05168
Cl7 -0.00015 0.00156 0.00096
Cl8 -0.00118 -0.00228 -0.00177
Cl9 0.00071 -0.00585 0.00199
Cl10 0.00099 0.00065 -0.00077
Pd1 0.00376 0.00465 0.00507
Pd2 0.00622 -0.00116 -0.00492
Pd3 0.04059 -0.03376 -0.21102
Pd4 -0.00286 -0.00067 0.00353
Tl1 -0.00012 0.00052 -0.00140
Tl2 -0.00120 0.00058 0.00648

Pd3 moved by 0.00142 0.00476 -0.01415
Cl1 -0.01973 -0.02380 -0.06680
Cl2 0.04117 -0.00404 -0.04193
Cl3 0.03922 -0.00004 -0.04152
Cl4 0.00118 0.00122 -0.00139
Cl5 -0.00110 -0.00035 0.00118
Cl6 -0.01605 -0.01339 -0.04879
Cl7 -0.00030 0.00026 -0.00075
Cl8 0.00158 0.00039 0.00160
Cl9 0.00073 0.00732 -0.00373
Cl10 -0.00068 0.00204 0.00021
Pd1 -0.00350 -0.00432 -0.00619
Pd2 -0.00644 0.00109 0.00607
Pd3 -0.03766 0.03282 0.21039
Pd4 0.00025 0.00184 -0.00319
Tl1 -0.00039 0.00111 -0.00139
Tl2 0.00170 -0.00217 -0.00378

Tl1 moved by 0.01500 0.00003 0.00002
Cl1 0.00077 0.00060 -0.00076
Cl2 -0.00147 -0.00167 0.00128
Cl3 0.00144 -0.00018 0.00096
Cl4 0.00163 -0.00018 -0.00109
Cl5 0.00446 -0.00118 -0.00264
Cl6 -0.00035 0.00047 0.00067
Cl7 0.00363 0.00046 -0.00019
Cl8 0.00057 -0.00162 0.00020
Cl9 0.00056 0.00083 -0.00117
Cl10 0.00015 0.00253 0.00078
Pd1 0.00142 0.00031 0.00013
Pd2 -0.00068 -0.00030 -0.00037
Pd3 0.00278 -0.00108 -0.00004
Pd4 -0.00402 -0.00088 -0.00214
Tl1 -0.01315 0.00153 0.00349
Tl2 0.00227 0.00037 0.00090

Tl1 moved by -0.01500 -0.00003 -0.00002
Cl1 0.00100 0.00020 0.00014
Cl2 0.00004 -0.00014 0.00056
Cl3 -0.00179 -0.00262 -0.00035
Cl4 -0.00066 -0.00012 0.00044
Cl5 -0.00596 0.00030 0.00306
Cl6 -0.00061 -0.00013 0.00003
Cl7 -0.00416 0.00145 0.00043
Cl8 -0.00016 -0.00021 -0.00045
Cl9 0.00085 0.00094 -0.00068
Cl10 0.00014 0.00021 -0.00141
Pd1 -0.00123 -0.00022 -0.00123
Pd2 0.00061 0.00029 0.00156
Pd3 -0.00024 -0.00013 -0.00030
Pd4 0.00141 0.00205 0.00244
Tl1 0.01257 0.00005 -0.00603
Tl2 -0.00180 -0.00192 0.00178

Tl1 moved by -0.00145 0.01493 0.00006
Cl1 0.00166 0.00682 -0.00246
Cl2 -0.00009 0.00010 -0.00122
Cl3 0.00058 -0.00031 0.00119
Cl4 0.00012 -0.00063 0.00151
Cl5 -0.00293 -0.00060 0.00104
Cl6 -0.00109 -0.00006 -0.00051
Cl7 -0.00158 0.00087 -0.00013
Cl8 0.00030 0.00148 -0.00113
Cl9 0.00133 0.00083 -0.00057
Cl10 0.00149 0.00346 0.00123
Pd1 -0.00021 -0.00252 -0.00048
Pd2 -0.00148 0.00366 0.00180
Pd3 0.00085 0.00090 0.00005
Pd4 -0.00195 0.00166 0.00207
Tl1 0.00180 -0.01621 -0.00221
Tl2 0.00120 0.00054 -0.00018

Tl1 moved by 0.00145 -0.01493 -0.00006
Cl1 0.00013 -0.00559 0.00168
Cl2 -0.00133 -0.00192 0.00317
Cl3 -0.00092 -0.00247 -0.00060
Cl4 0.00083 0.00030 -0.00216
Cl5 0.00121 -0.00022 -0.00044
Cl6 0.00013 0.00039 0.00119
Cl7 0.00111 0.00103 0.00037
Cl8 0.00009 -0.00324 0.00080
Cl9 0.00008 0.00095 -0.00129
Cl10 -0.00123 -0.00077 -0.00193
Pd1 0.00036 0.00261 -0.00060
Pd2 0.00128 -0.00380 -0.00065
Pd3 0.00182 -0.00212 -0.00022
Pd4 -0.00063 -0.00047 -0.00175
Tl1 -0.00227 0.01749 -0.00042
Tl2 -0.00069 -0.00216 0.00288

Tl1 moved by -0.00142 -0.00476 0.01415
Cl1 0.00061 -0.00377 0.00186
Cl2 -0.00108 -0.00199 0.00356
Cl3 -0.00047 -0.00167 -0.00043
Cl4 -0.00182 -0.00003 0.00198
Cl5 -0.00583 -0.00029 0.00222
Cl6 -0.00032 0.00116 0.00037
Cl7 0.00042 0.00066 0.00117
Cl8 -0.00055 -0.00441 0.00239
Cl9 0.00068 0.00028 -0.00179
Cl10 0.00180 0.00500 0.00195
Pd1 0.00268 0.00135 0.00282
Pd2 -0.00154 -0.00008 -0.00003
Pd3 0.00208 -0.00110 -0.00018
Pd4 -0.00116 0.00202 0.00546
Tl1 0.00521 0.00570 -0.02221
Tl2 -0.00072 -0.00284 0.00085

Tl1 moved by 0.00142 0.00476 -0.01415
Cl1 0.00117 0.00469 -0.00249
Cl2 -0.00035 0.00013 -0.00158
Cl3 0.00017 -0.00108 0.00103
Cl4 0.00271 -0.00026 -0.00252
Cl5 0.00426 -0.00059 -0.00173
Cl6 -0.00064 -0.00083 0.00033
Cl7 -0.00083 0.00122 -0.00093
Cl8 0.00091 0.00281 -0.00298
Cl9 0.00073 0.00151 -0.00006
Cl10 -0.00154 -0.00237 -0.00267
Pd1 -0.00256 -0.00129 -0.00397
Pd2 0.00134 -0.00004 0.00106
Pd3 0.00056 -0.00014 -0.00017
Pd4 -0.00140 -0.00084 -0.00515
Tl1 -0.00576 -0.00419 0.01991
Tl2 0.00122 0.00128 0.00192
```

### The stretched cell

Its vectors, as rows in Å, are:

```
 6.4640  -0.0020   0.0022
-0.6757   6.8057   0.0051
-0.8778  -2.9716   8.7506
```

It returned this stress in GPa, positive in tension:

```
 0.2771  -0.0011  -0.0001
-0.0011   0.2755   0.0012
-0.0001   0.0012   0.2787
```

So its pressure is -0.2808 GPa from the relaxed cell's 0.0037, at a volume +1.20% from it. The largest force left on an atom is 1.5 meV/Å. Its displaced cells returned these forces in eV/Å, with the shifts in Å:

```
at rest
Cl1 0.00085 0.00041 -0.00034
Cl2 -0.00079 -0.00089 0.00097
Cl3 -0.00008 -0.00132 0.00017
Cl4 0.00045 -0.00028 -0.00030
Cl5 -0.00085 -0.00041 0.00034
Cl6 -0.00045 0.00028 0.00030
Cl7 -0.00019 0.00092 0.00017
Cl8 0.00019 -0.00092 -0.00017
Cl9 0.00079 0.00089 -0.00097
Cl10 0.00008 0.00132 -0.00017
Pd1 0.00006 0.00007 -0.00054
Pd2 -0.00006 -0.00007 0.00054
Pd3 0.00125 -0.00052 -0.00022
Pd4 -0.00125 0.00052 0.00022
Tl1 -0.00022 0.00070 -0.00133
Tl2 0.00022 -0.00070 0.00133

Cl1 moved by 0.01500 0.00000 0.00001
Cl1 -0.06583 -0.02580 -0.03237
Cl2 -0.00464 -0.00525 -0.00589
Cl3 0.01330 0.00213 0.00489
Cl4 0.00044 0.00037 -0.00135
Cl5 -0.00061 0.00092 -0.00078
Cl6 -0.00285 0.00373 0.00603
Cl7 0.00336 0.00010 0.00091
Cl8 0.00237 0.00117 0.00219
Cl9 0.00109 0.00127 -0.00056
Cl10 0.00154 -0.00081 0.00157
Pd1 -0.00133 -0.00015 -0.00015
Pd2 0.00274 0.00217 -0.00273
Pd3 0.04642 0.01986 0.03271
Pd4 -0.00090 0.00100 0.00064
Tl1 -0.00024 0.00143 -0.00141
Tl2 0.00513 -0.00216 -0.00369

Cl1 moved by -0.01500 0.00000 -0.00001
Cl1 0.06679 0.02575 0.03035
Cl2 0.00300 0.00345 0.00788
Cl3 -0.01323 -0.00446 -0.00426
Cl4 0.00046 -0.00093 0.00077
Cl5 -0.00110 -0.00172 0.00145
Cl6 0.00188 -0.00312 -0.00534
Cl7 -0.00370 0.00166 -0.00057
Cl8 -0.00201 -0.00306 -0.00254
Cl9 0.00048 0.00049 -0.00140
Cl10 -0.00141 0.00348 -0.00193
Pd1 0.00148 0.00030 -0.00095
Pd2 -0.00296 -0.00237 0.00400
Pd3 -0.04341 -0.02017 -0.03211
Pd4 -0.00160 0.00002 -0.00019
Tl1 -0.00022 -0.00001 -0.00126
Tl2 -0.00445 0.00067 0.00610

Cl1 moved by -0.00148 0.01493 0.00001
Cl1 -0.01858 -0.04493 -0.04211
Cl2 -0.00238 -0.00041 0.00348
Cl3 0.00160 -0.00128 -0.00095
Cl4 0.00045 0.00002 -0.00060
Cl5 0.00048 0.00338 -0.00199
Cl6 0.00309 -0.00380 0.00669
Cl7 -0.00245 0.00224 -0.00045
Cl8 0.00145 0.00207 0.00349
Cl9 0.00089 0.00094 -0.00086
Cl10 -0.00114 0.00272 -0.00094
Pd1 0.00034 0.00095 0.00050
Pd2 0.00042 -0.00033 0.00058
Pd3 0.01767 0.03299 0.03462
Pd4 -0.00103 0.00087 0.00038
Tl1 0.00006 0.00528 -0.00353
Tl2 -0.00084 -0.00074 0.00169

Cl1 moved by 0.00148 -0.01493 -0.00001
Cl1 0.01966 0.04603 0.04045
Cl2 0.00079 -0.00141 -0.00147
Cl3 -0.00180 -0.00139 0.00129
Cl4 0.00046 -0.00058 0.00000
Cl5 -0.00210 -0.00408 0.00256
Cl6 -0.00392 0.00427 -0.00598
Cl7 0.00214 -0.00041 0.00082
Cl8 -0.00114 -0.00399 -0.00393
Cl9 0.00067 0.00082 -0.00110
Cl10 0.00128 -0.00011 0.00053
Pd1 -0.00019 -0.00073 -0.00158
Pd2 -0.00050 0.00021 0.00047
Pd3 -0.01463 -0.03389 -0.03400
Pd4 -0.00147 0.00017 0.00006
Tl1 -0.00055 -0.00425 0.00093
Tl2 0.00131 -0.00066 0.00094

Cl1 moved by -0.00142 -0.00480 0.01414
Cl1 -0.01472 -0.02460 -0.09140
Cl2 -0.00079 0.00387 0.00863
Cl3 -0.00173 -0.00157 -0.00433
Cl4 0.00070 -0.00085 0.00041
Cl5 -0.00232 -0.00397 0.00306
Cl6 0.00442 0.00834 0.00480
Cl7 -0.00010 -0.00042 -0.00054
Cl8 0.00096 0.00337 0.00385
Cl9 0.00115 0.00095 -0.00027
Cl10 0.00156 -0.00263 0.00261
Pd1 -0.00073 -0.00027 -0.00127
Pd2 -0.00674 -0.00302 0.00423
Pd3 0.02247 0.02395 0.06704
Pd4 -0.00125 0.00009 -0.00104
Tl1 -0.00070 -0.00295 0.00094
Tl2 -0.00217 -0.00028 0.00329

Cl1 moved by 0.00142 0.00480 -0.01414
Cl1 0.01533 0.02358 0.08886
Cl2 -0.00079 -0.00544 -0.00643
Cl3 0.00155 -0.00112 0.00457
Cl4 0.00019 0.00027 -0.00098
Cl5 0.00068 0.00330 -0.00244
Cl6 -0.00521 -0.00760 -0.00411
Cl7 -0.00029 0.00226 0.00087
Cl8 -0.00061 -0.00534 -0.00424
Cl9 0.00042 0.00081 -0.00169
Cl10 -0.00150 0.00538 -0.00304
Pd1 0.00087 0.00041 0.00016
Pd2 0.00639 0.00281 -0.00306
Pd3 -0.01881 -0.02337 -0.06554
Pd4 -0.00123 0.00096 0.00147
Tl1 0.00027 0.00427 -0.00366
Tl2 0.00274 -0.00117 -0.00073

Cl2 moved by 0.01500 0.00000 0.00001
Cl1 -0.00307 -0.00158 -0.00137
Cl2 -0.14863 -0.02988 0.02026
Cl3 0.01543 -0.00003 -0.00148
Cl4 -0.00140 -0.00141 -0.00249
Cl5 -0.00054 -0.00026 0.00080
Cl6 0.01415 0.00282 0.00288
Cl7 -0.00151 0.00592 0.00288
Cl8 0.00060 -0.00214 -0.00287
Cl9 0.00451 -0.00112 0.00042
Cl10 -0.00008 0.00179 -0.00050
Pd1 0.00184 -0.00093 -0.00277
Pd2 0.03649 0.02749 0.02284
Pd3 0.08611 -0.00244 -0.03861
Pd4 -0.00316 0.00073 -0.00004
Tl1 -0.00084 0.00113 -0.00149
Tl2 0.00010 -0.00007 0.00153

Cl2 moved by -0.01500 0.00000 -0.00001
Cl1 0.00457 0.00237 0.00075
Cl2 0.14209 0.02981 -0.01367
Cl3 -0.01532 -0.00269 0.00130
Cl4 0.00239 0.00091 0.00198
Cl5 -0.00116 -0.00054 -0.00013
Cl6 -0.01475 -0.00205 -0.00217
Cl7 0.00112 -0.00437 -0.00277
Cl8 -0.00021 0.00032 0.00258
Cl9 -0.00290 0.00285 -0.00234
Cl10 0.00024 0.00084 0.00016
Pd1 -0.00173 0.00102 0.00173
Pd2 -0.03788 -0.02906 -0.02278
Pd3 -0.07784 0.00136 0.03489
Pd4 0.00064 0.00030 0.00047
Tl1 0.00038 0.00027 -0.00115
Tl2 0.00036 -0.00132 0.00117

Cl2 moved by -0.00148 0.01493 0.00001
Cl1 -0.00310 0.00070 0.00426
Cl2 -0.01493 -0.08325 -0.03568
Cl3 -0.00581 -0.01398 0.00137
Cl4 0.00188 0.01075 0.00109
Cl5 -0.00049 -0.00033 0.00044
Cl6 0.00405 -0.00052 -0.00136
Cl7 0.00795 0.00403 0.00448
Cl8 -0.00094 -0.00055 0.00055
Cl9 -0.00150 0.00281 -0.00240
Cl10 -0.00023 0.00142 -0.00038
Pd1 0.00109 0.00029 -0.00175
Pd2 0.02133 0.05559 0.02182
Pd3 -0.00506 0.01971 0.01428
Pd4 -0.00352 0.00285 -0.00554
Tl1 -0.00085 0.00126 -0.00179
Tl2 0.00016 -0.00077 0.00061

Cl2 moved by 0.00148 -0.01493 -0.00001
Cl1 0.00481 0.00017 -0.00496
Cl2 0.01578 0.08396 0.03890
Cl3 0.00580 0.01149 -0.00102
Cl4 -0.00117 -0.01152 -0.00172
Cl5 -0.00121 -0.00050 0.00023
Cl6 -0.00497 0.00099 0.00198
Cl7 -0.00853 -0.00228 -0.00429
Cl8 0.00130 -0.00128 -0.00088
Cl9 0.00317 -0.00108 0.00048
Cl10 0.00039 0.00121 0.00004
Pd1 -0.00093 -0.00015 0.00065
Pd2 -0.02328 -0.05804 -0.02207
Pd3 0.00708 -0.02062 -0.01464
Pd4 0.00104 -0.00184 0.00614
Tl1 0.00041 0.00013 -0.00088
Tl2 0.00029 -0.00063 0.00204

Cl2 moved by -0.00142 -0.00480 0.01414
Cl1 -0.00382 0.00221 0.00567
Cl2 0.03742 -0.00358 -0.07188
Cl3 -0.00104 0.00281 0.00333
Cl4 -0.00251 -0.00558 -0.00436
Cl5 -0.00060 -0.00030 0.00106
Cl6 -0.00067 0.00022 -0.00332
Cl7 0.00377 0.00570 -0.00328
Cl8 -0.00083 0.00012 0.00330
Cl9 0.00240 -0.00074 -0.00094
Cl10 -0.00024 0.00070 0.00088
Pd1 -0.00183 0.00040 0.00020
Pd2 0.00247 -0.00258 0.02149
Pd3 -0.03526 0.00419 0.04255
Pd4 0.00038 -0.00201 0.00428
Tl1 0.00033 -0.00108 0.00025
Tl2 0.00005 -0.00047 0.00077

Cl2 moved by 0.00142 0.00480 -0.01414
Cl1 0.00566 -0.00151 -0.00654
Cl2 -0.04116 0.00245 0.07438
Cl3 0.00090 -0.00551 -0.00302
Cl4 0.00340 0.00490 0.00368
Cl5 -0.00108 -0.00052 -0.00036
Cl6 -0.00033 0.00036 0.00395
Cl7 -0.00415 -0.00387 0.00358
Cl8 0.00116 -0.00191 -0.00352
Cl9 -0.00077 0.00248 -0.00103
Cl10 0.00037 0.00190 -0.00118
Pd1 0.00194 -0.00026 -0.00128
Pd2 -0.00238 0.00256 -0.02008
Pd3 0.03964 -0.00566 -0.04373
Pd4 -0.00282 0.00293 -0.00371
Tl1 -0.00078 0.00257 -0.00301
Tl2 0.00040 -0.00091 0.00187

Cl3 moved by 0.01500 0.00000 0.00001
Cl1 0.01403 0.00337 0.00026
Cl2 0.01448 -0.00520 0.00030
Cl3 -0.13449 0.02418 0.00118
Cl4 -0.00160 -0.00563 0.00284
Cl5 0.00062 -0.00146 0.00172
Cl6 -0.00339 -0.00167 -0.00302
Cl7 -0.00298 0.00154 -0.00199
Cl8 0.00015 -0.00094 -0.00073
Cl9 0.00063 0.00056 -0.00143
Cl10 0.00107 0.00162 -0.00107
Pd1 0.00037 0.00058 -0.00095
Pd2 0.03584 -0.02448 0.02805
Pd3 0.07561 0.00508 -0.02843
Pd4 -0.00167 0.00053 0.00107
Tl1 0.00104 0.00136 -0.00121
Tl2 0.00028 0.00058 0.00340

Cl3 moved by -0.01500 0.00000 -0.00001
Cl1 -0.01251 -0.00268 -0.00097
Cl2 -0.01626 0.00341 0.00221
Cl3 0.13962 -0.02554 -0.00537
Cl4 0.00251 0.00486 -0.00326
Cl5 -0.00233 0.00068 -0.00110
Cl6 0.00265 0.00227 0.00364
Cl7 0.00257 0.00037 0.00222
Cl8 0.00022 -0.00090 0.00041
Cl9 0.00095 0.00122 -0.00052
Cl10 -0.00092 0.00102 0.00071
Pd1 -0.00022 -0.00046 -0.00011
Pd2 -0.03530 0.02345 -0.02598
Pd3 -0.07886 -0.00633 0.03095
Pd4 -0.00085 0.00051 -0.00064
Tl1 -0.00147 0.00009 -0.00144
Tl2 0.00020 -0.00198 -0.00073

Cl3 moved by -0.00148 0.01493 0.00001
Cl1 0.00283 0.00050 -0.00020
Cl2 -0.00106 -0.01301 0.00130
Cl3 0.03693 -0.09575 0.03201
Cl4 -0.00573 0.00261 -0.00664
Cl5 -0.00316 0.00092 -0.00387
Cl6 -0.00346 0.00029 0.00307
Cl7 -0.00162 0.01650 -0.00147
Cl8 0.00023 -0.00073 -0.00065
Cl9 0.00128 0.00107 -0.00146
Cl10 0.00028 0.00158 -0.00021
Pd1 0.00007 0.00005 -0.00054
Pd2 -0.02229 0.06434 -0.03236
Pd3 -0.00380 0.01670 0.00673
Pd4 -0.00234 0.00207 -0.00014
Tl1 0.00057 0.00155 -0.00112
Tl2 0.00126 0.00131 0.00556

Cl3 moved by 0.00148 -0.01493 -0.00001
Cl1 -0.00110 0.00034 -0.00050
Cl2 -0.00065 0.01134 0.00062
Cl3 -0.03957 0.09660 -0.03424
Cl4 0.00682 -0.00325 0.00631
Cl5 0.00139 -0.00170 0.00446
Cl6 0.00251 0.00020 -0.00245
Cl7 0.00130 -0.01495 0.00196
Cl8 0.00014 -0.00111 0.00032
Cl9 0.00030 0.00070 -0.00049
Cl10 -0.00012 0.00105 -0.00013
Pd1 0.00006 0.00010 -0.00053
Pd2 0.02411 -0.06764 0.03595
Pd3 0.00681 -0.01776 -0.00731
Pd4 -0.00016 -0.00103 0.00059
Tl1 -0.00098 -0.00017 -0.00155
Tl2 -0.00084 -0.00272 -0.00301

Cl3 moved by -0.00142 -0.00480 0.01414
Cl1 0.00289 -0.00067 -0.00471
Cl2 -0.00407 0.00465 0.00438
Cl3 0.00794 0.05970 -0.10517
Cl4 0.00886 -0.00905 0.00105
Cl5 0.00128 -0.00120 0.00423
Cl6 -0.00390 0.00330 0.00770
Cl7 -0.00259 -0.00440 -0.00416
Cl8 0.00046 -0.00093 0.00023
Cl9 0.00035 0.00064 0.00017
Cl10 -0.00092 0.00109 0.00055
Pd1 -0.00027 -0.00074 0.00028
Pd2 0.02484 -0.04846 0.05442
Pd3 -0.03522 -0.00524 0.04055
Pd4 -0.00040 0.00027 -0.00017
Tl1 -0.00003 0.00122 -0.00171
Tl2 0.00076 -0.00018 0.00236

Cl3 moved by 0.00142 0.00480 -0.01414
Cl1 -0.00112 0.00141 0.00401
Cl2 0.00231 -0.00627 -0.00241
Cl3 -0.00825 -0.05941 0.10248
Cl4 -0.00767 0.00820 -0.00155
Cl5 -0.00311 0.00045 -0.00370
Cl6 0.00284 -0.00266 -0.00692
Cl7 0.00219 0.00629 0.00449
Cl8 -0.00009 -0.00093 -0.00057
Cl9 0.00125 0.00113 -0.00210
Cl10 0.00114 0.00157 -0.00096
Pd1 0.00040 0.00087 -0.00131
Pd2 -0.02320 0.04555 -0.05138
Pd3 0.03622 0.00411 -0.03998
Pd4 -0.00211 0.00079 0.00061
Tl1 -0.00044 0.00013 -0.00097
Tl2 -0.00033 -0.00123 0.00027

Cl4 moved by 0.01500 0.00000 0.00001
Cl1 0.00084 0.00040 -0.00007
Cl2 -0.00268 0.00043 -0.00187
Cl3 -0.00213 -0.00776 0.00648
Cl4 -0.07399 0.00330 -0.05839
Cl5 -0.00324 0.00294 0.00639
Cl6 0.00130 0.00310 0.00019
Cl7 0.00397 0.00103 0.00640
Cl8 -0.00001 -0.00131 0.00014
Cl9 0.01541 0.00701 0.00245
Cl10 -0.00297 -0.00198 -0.00514
Pd1 0.00035 -0.00143 -0.00108
Pd2 0.02875 -0.02163 0.02164
Pd3 0.00030 -0.00031 -0.00092
Pd4 0.03289 0.01701 0.02597
Tl1 0.00091 0.00050 -0.00344
Tl2 0.00031 -0.00127 0.00126

Cl4 moved by -0.01500 0.00000 -0.00001
Cl1 0.00086 0.00041 -0.00061
Cl2 0.00111 -0.00225 0.00387
Cl3 0.00199 0.00528 -0.00623
Cl4 0.07469 -0.00520 0.05756
Cl5 0.00148 -0.00364 -0.00558
Cl6 -0.00225 -0.00262 0.00041
Cl7 -0.00443 0.00090 -0.00623
Cl8 0.00039 -0.00051 -0.00046
Cl9 -0.01349 -0.00492 -0.00414
Cl10 0.00307 0.00461 0.00484
Pd1 -0.00022 0.00150 0.00002
Pd2 -0.02915 0.02201 -0.02145
Pd3 0.00222 -0.00074 0.00050
Pd4 -0.03502 -0.01560 -0.02466
Tl1 -0.00137 0.00089 0.00076
Tl2 0.00013 -0.00012 0.00140

Cl4 moved by -0.00148 0.01493 0.00001
Cl1 0.00149 0.00077 -0.00077
Cl2 -0.00176 0.01008 -0.00073
Cl3 -0.00521 0.00179 -0.00941
Cl4 0.01277 -0.12377 0.00192
Cl5 0.00286 -0.00447 0.00734
Cl6 0.00218 0.00285 0.00032
Cl7 0.00001 -0.00595 0.00020
Cl8 0.00025 -0.00027 -0.00116
Cl9 0.00176 -0.00024 -0.00132
Cl10 -0.00158 0.00148 0.00323
Pd1 -0.00143 0.00241 0.00090
Pd2 -0.02310 0.07677 -0.02728
Pd3 0.00192 -0.00036 -0.00146
Pd4 0.00968 0.03936 0.02718
Tl1 -0.00032 0.00031 -0.00132
Tl2 0.00049 -0.00078 0.00235

Cl4 moved by 0.00148 -0.01493 -0.00001
Cl1 0.00020 0.00004 0.00009
Cl2 0.00017 -0.01169 0.00252
Cl3 0.00482 -0.00432 0.00946
Cl4 -0.01025 0.11914 -0.00076
Cl5 -0.00443 0.00357 -0.00648
Cl6 -0.00316 -0.00237 0.00028
Cl7 -0.00040 0.00764 0.00014
Cl8 0.00011 -0.00161 0.00087
Cl9 -0.00023 0.00197 -0.00065
Cl10 0.00175 0.00113 -0.00357
Pd1 0.00151 -0.00224 -0.00195
Pd2 0.02143 -0.07329 0.02605
Pd3 0.00059 -0.00068 0.00100
Pd4 -0.01192 -0.03777 -0.02602
Tl1 -0.00015 0.00110 -0.00129
Tl2 -0.00004 -0.00063 0.00030

Cl4 moved by -0.00142 -0.00480 0.01414
Cl1 -0.00035 -0.00009 0.00023
Cl2 -0.00232 -0.00342 -0.00195
Cl3 0.00455 -0.00718 0.00197
Cl4 -0.04781 0.03193 -0.11421
Cl5 0.00372 0.00712 0.00462
Cl6 -0.00163 -0.00091 0.00009
Cl7 0.00529 0.00290 0.00638
Cl8 0.00022 -0.00247 0.00159
Cl9 0.00102 -0.00090 -0.00520
Cl10 -0.00217 0.00405 0.00724
Pd1 -0.00116 0.00092 -0.00028
Pd2 0.02642 -0.04817 0.04537
Pd3 0.00145 -0.00151 0.00100
Pd4 0.01319 0.01690 0.05153
Tl1 -0.00080 0.00217 0.00092
Tl2 0.00039 -0.00135 0.00070

Cl4 moved by 0.00142 0.00480 -0.01414
Cl1 0.00207 0.00091 -0.00091
Cl2 0.00079 0.00168 0.00398
Cl3 -0.00494 0.00484 -0.00169
Cl4 0.05009 -0.03699 0.11395
Cl5 -0.00525 -0.00769 -0.00384
Cl6 0.00074 0.00148 0.00049
Cl7 -0.00582 -0.00102 -0.00616
Cl8 0.00015 0.00056 -0.00186
Cl9 0.00054 0.00258 0.00313
Cl10 0.00228 -0.00128 -0.00738
Pd1 0.00130 -0.00079 -0.00079
Pd2 -0.02866 0.05085 -0.04652
Pd3 0.00106 0.00050 -0.00149
Pd4 -0.01481 -0.01471 -0.04915
Tl1 0.00041 -0.00086 -0.00372
Tl2 0.00006 -0.00005 0.00197

Cl7 moved by 0.01500 0.00000 0.00001
Cl1 0.00435 -0.00151 -0.00056
Cl2 -0.00209 0.00734 0.00785
Cl3 -0.00287 -0.00308 -0.00326
Cl4 0.00468 0.00038 0.00631
Cl5 0.00133 0.00109 0.00186
Cl6 -0.00065 0.00033 0.00034
Cl7 -0.05122 -0.03812 -0.03695
Cl8 0.00008 -0.00119 -0.00021
Cl9 0.00120 -0.00020 -0.00234
Cl10 0.00003 0.00135 0.00013
Pd1 0.00056 0.00075 -0.00062
Pd2 0.04263 0.03435 0.02937
Pd3 0.00070 -0.00094 -0.00038
Pd4 -0.00202 0.00024 -0.00140
Tl1 0.00267 -0.00027 -0.00066
Tl2 0.00063 -0.00051 0.00053

Cl7 moved by -0.01500 0.00000 -0.00001
Cl1 -0.00271 0.00241 -0.00014
Cl2 0.00053 -0.00895 -0.00581
Cl3 0.00268 0.00040 0.00355
Cl4 -0.00372 -0.00087 -0.00675
Cl5 -0.00304 -0.00195 -0.00127
Cl6 -0.00025 0.00023 0.00027
Cl7 0.05013 0.03851 0.03602
Cl8 0.00031 -0.00064 -0.00014
Cl9 0.00039 0.00198 0.00043
Cl10 0.00011 0.00128 -0.00048
Pd1 -0.00043 -0.00062 -0.00045
Pd2 -0.04219 -0.03313 -0.02711
Pd3 0.00176 -0.00014 -0.00010
Pd4 -0.00041 0.00081 0.00187
Tl1 -0.00294 0.00157 -0.00200
Tl2 -0.00020 -0.00090 0.00212

Cl7 moved by -0.00148 0.01493 0.00001
Cl1 -0.00030 0.00186 -0.00139
Cl2 0.00458 0.00201 0.00716
Cl3 0.00087 0.01482 0.00032
Cl4 0.00008 -0.00722 -0.00120
Cl5 0.00101 0.00266 0.00606
Cl6 -0.00082 0.00089 -0.00110
Cl7 -0.03448 -0.09315 -0.03625
Cl8 -0.00008 -0.00139 0.00059
Cl9 -0.00047 0.00123 0.00020
Cl10 0.00006 0.00150 -0.00013
Pd1 0.00048 0.00021 -0.00067
Pd2 0.03175 0.07279 0.03003
Pd3 0.00104 0.00023 0.00082
Pd4 -0.00224 0.00118 -0.00086
Tl1 -0.00100 0.00070 -0.00193
Tl2 -0.00049 0.00166 -0.00164

Cl7 moved by 0.00148 -0.01493 -0.00001
Cl1 0.00195 -0.00103 0.00070
Cl2 -0.00591 -0.00370 -0.00510
Cl3 -0.00085 -0.01708 0.00011
Cl4 0.00077 0.00648 0.00055
Cl5 -0.00276 -0.00352 -0.00546
Cl6 -0.00007 -0.00037 0.00175
Cl7 0.03188 0.09187 0.03457
Cl8 0.00045 -0.00045 -0.00092
Cl9 0.00207 0.00053 -0.00214
Cl10 0.00009 0.00113 -0.00019
Pd1 -0.00036 -0.00007 -0.00040
Pd2 -0.02992 -0.07012 -0.02700
Pd3 0.00141 -0.00122 -0.00122
Pd4 -0.00025 -0.00011 0.00131
Tl1 0.00057 0.00066 -0.00072
Tl2 0.00092 -0.00302 0.00417

Cl7 moved by -0.00142 -0.00480 0.01414
Cl1 0.00146 -0.00034 -0.00078
Cl2 0.00038 0.00160 -0.00356
Cl3 -0.00201 -0.00801 -0.00455
Cl4 0.00607 0.00251 0.00629
Cl5 0.00047 0.00212 0.00381
Cl6 -0.00002 -0.00090 0.00222
Cl7 -0.01751 -0.00148 -0.03607
Cl8 0.00026 -0.00003 0.00076
Cl9 -0.00144 0.00136 0.00216
Cl10 -0.00045 0.00074 -0.00004
Pd1 -0.00084 -0.00020 -0.00111
Pd2 0.01274 0.00367 0.02701
Pd3 0.00073 0.00081 0.00076
Pd4 0.00019 -0.00019 -0.00102
Tl1 -0.00060 0.00050 -0.00024
Tl2 0.00058 -0.00215 0.00437

Cl7 moved by 0.00142 0.00480 -0.01414
Cl1 0.00024 0.00116 0.00013
Cl2 -0.00191 -0.00335 0.00543
Cl3 0.00181 0.00545 0.00494
Cl4 -0.00500 -0.00297 -0.00677
Cl5 -0.00223 -0.00299 -0.00317
Cl6 -0.00088 0.00138 -0.00156
Cl7 0.01713 0.00314 0.03673
Cl8 0.00013 -0.00182 -0.00111
Cl9 0.00299 0.00047 -0.00404
Cl10 0.00060 0.00189 -0.00029
Pd1 0.00094 0.00034 0.00003
Pd2 -0.01291 -0.00393 -0.02608
Pd3 0.00177 -0.00184 -0.00119
Pd4 -0.00265 0.00122 0.00146
Tl1 0.00018 0.00089 -0.00245
Tl2 -0.00022 0.00094 -0.00207

Pd1 moved by 0.01500 0.00000 0.00001
Cl1 -0.00055 0.00050 -0.00129
Cl2 0.00101 0.00033 -0.00046
Cl3 0.00022 -0.00127 -0.00014
Cl4 0.00072 -0.00173 -0.00206
Cl5 0.00199 0.00034 -0.00595
Cl6 0.02833 -0.01884 0.02518
Cl7 0.00031 0.00140 -0.00057
Cl8 0.04279 0.03495 0.03036
Cl9 0.03729 0.02604 0.01355
Cl10 0.03599 -0.01914 0.02290
Pd1 -0.16382 -0.01905 -0.09531
Pd2 -0.00088 -0.00080 0.00114
Pd3 0.00497 -0.00328 0.00292
Pd4 0.01109 0.00202 0.00877
Tl1 0.00107 0.00057 0.00156
Tl2 -0.00054 -0.00202 -0.00060

Pd1 moved by -0.01500 0.00000 -0.00001
Cl1 0.00226 0.00025 0.00062
Cl2 -0.00257 -0.00206 0.00237
Cl3 -0.00037 -0.00134 0.00048
Cl4 0.00015 0.00116 0.00148
Cl5 -0.00371 -0.00117 0.00689
Cl6 -0.02956 0.02023 -0.02583
Cl7 -0.00068 0.00046 0.00091
Cl8 -0.04203 -0.03535 -0.02926
Cl9 -0.03706 -0.02612 -0.01679
Cl10 -0.03514 0.02049 -0.02180
Pd1 0.16443 0.02013 0.09391
Pd2 0.00080 0.00064 -0.00009
Pd3 -0.00244 0.00241 -0.00343
Pd4 -0.01351 -0.00123 -0.00852
Tl1 -0.00152 0.00084 -0.00421
Tl2 0.00095 0.00065 0.00326

Pd1 moved by -0.00148 0.01493 0.00001
Cl1 0.00074 0.00123 -0.00038
Cl2 -0.00195 -0.00087 0.00141
Cl3 0.00042 -0.00128 -0.00059
Cl4 -0.00102 0.00202 0.00135
Cl5 0.00111 -0.00051 -0.00188
Cl6 -0.02595 0.07697 -0.03331
Cl7 0.00044 0.00109 0.00009
Cl8 0.03074 0.07194 0.03078
Cl9 0.02426 0.05663 0.01731
Cl10 -0.02614 0.06510 -0.03134
Pd1 -0.00366 -0.26220 0.01415
Pd2 -0.00069 -0.00152 0.00141
Pd3 0.00462 -0.00871 0.00158
Pd4 -0.00296 -0.00081 -0.00219
Tl1 -0.00006 -0.00191 -0.00103
Tl2 0.00010 0.00285 0.00263

Pd1 moved by 0.00148 -0.01493 -0.00001
Cl1 0.00091 -0.00039 -0.00036
Cl2 0.00034 -0.00088 0.00055
Cl3 -0.00055 -0.00133 0.00092
Cl4 0.00196 -0.00263 -0.00200
Cl5 -0.00283 -0.00027 0.00258
Cl6 0.02314 -0.07265 0.03105
Cl7 -0.00082 0.00076 0.00023
Cl8 -0.02813 -0.07069 -0.02896
Cl9 -0.02474 -0.05745 -0.02046
Cl10 0.02852 -0.06606 0.03382
Pd1 0.00320 0.26174 -0.01618
Pd2 0.00058 0.00141 -0.00038
Pd3 -0.00199 0.00752 -0.00196
Pd4 0.00049 0.00183 0.00274
Tl1 -0.00039 0.00330 -0.00163
Tl2 0.00032 -0.00421 0.00003

Pd1 moved by -0.00142 -0.00480 0.01414
Cl1 0.00144 0.00112 -0.00056
Cl2 -0.00277 -0.00236 0.00108
Cl3 -0.00063 -0.00136 0.00116
Cl4 0.00035 0.00046 0.00003
Cl5 -0.00510 -0.00072 0.00513
Cl6 0.02298 -0.04312 0.04635
Cl7 -0.00053 0.00067 -0.00036
Cl8 0.01207 0.00137 0.02575
Cl9 0.00962 0.00203 0.02184
Cl10 0.03115 -0.04867 0.05370
Pd1 -0.06730 0.09243 -0.15389
Pd2 0.00083 0.00139 0.00075
Pd3 0.00134 -0.00265 0.00282
Pd4 -0.00316 -0.00164 -0.00642
Tl1 0.00018 0.00167 0.00164
Tl2 -0.00049 -0.00063 0.00096

Pd1 moved by 0.00142 0.00480 -0.01414
Cl1 0.00028 -0.00038 -0.00015
Cl2 0.00119 0.00064 0.00087
Cl3 0.00054 -0.00124 -0.00088
Cl4 0.00050 -0.00100 -0.00062
Cl5 0.00324 -0.00007 -0.00439
Cl6 -0.02611 0.04664 -0.04807
Cl7 0.00016 0.00117 0.00067
Cl8 -0.01152 -0.00311 -0.02606
Cl9 -0.00823 -0.00048 -0.02364
Cl10 -0.02836 0.04825 -0.05225
Pd1 0.06736 -0.09236 0.15312
Pd2 -0.00094 -0.00155 0.00027
Pd3 0.00111 0.00183 -0.00314
Pd4 0.00049 0.00266 0.00686
Tl1 -0.00062 -0.00028 -0.00428
Tl2 0.00091 -0.00072 0.00172

Pd3 moved by 0.01500 0.00000 0.00001
Cl1 0.04544 0.02061 0.03242
Cl2 0.07812 0.00102 -0.02826
Cl3 0.08025 0.00112 -0.03078
Cl4 -0.00049 0.00025 0.00006
Cl5 -0.00050 -0.00015 0.00045
Cl6 0.03380 0.01484 0.02396
Cl7 -0.00074 0.00062 -0.00060
Cl8 -0.00063 -0.00203 0.00089
Cl9 -0.00115 -0.00159 -0.00032
Cl10 -0.00034 0.00018 0.00031
Pd1 0.00381 0.00382 0.00126
Pd2 0.01225 -0.00039 -0.00031
Pd3 -0.24730 -0.03866 0.00180
Pd4 -0.00111 0.00124 -0.00110
Tl1 0.00108 0.00076 -0.00070
Tl2 -0.00249 -0.00162 0.00095

Pd3 moved by -0.01500 0.00000 -0.00001
Cl1 -0.04439 -0.02073 -0.03445
Cl2 -0.08582 -0.00309 0.03340
Cl3 -0.07421 -0.00359 0.02795
Cl4 0.00143 -0.00089 -0.00055
Cl5 -0.00119 -0.00065 0.00023
Cl6 -0.03411 -0.01357 -0.02222
Cl7 0.00033 0.00110 0.00077
Cl8 0.00098 0.00014 -0.00122
Cl9 0.00265 0.00338 -0.00166
Cl10 0.00048 0.00244 -0.00065
Pd1 -0.00361 -0.00356 -0.00225
Pd2 -0.01235 0.00063 0.00145
Pd3 0.24982 0.03773 -0.00214
Pd4 -0.00138 -0.00023 0.00155
Tl1 -0.00160 0.00067 -0.00196
Tl2 0.00297 0.00021 0.00175

Pd3 moved by -0.00148 0.01493 0.00001
Cl1 0.01601 0.03372 0.03477
Cl2 -0.01077 0.01882 0.01591
Cl3 -0.00207 0.01629 0.00472
Cl4 0.00076 -0.00016 -0.00130
Cl5 -0.00040 -0.00003 0.00006
Cl6 0.01271 0.03922 0.03065
Cl7 -0.00054 0.00160 0.00182
Cl8 -0.00002 -0.00021 -0.00083
Cl9 0.00119 0.00349 -0.00282
Cl10 0.00014 0.00298 0.00004
Pd1 -0.00312 -0.00871 -0.00622
Pd2 0.00037 -0.00113 -0.00190
Pd3 -0.01216 -0.10902 -0.07608
Pd4 -0.00055 0.00106 -0.00060
Tl1 -0.00060 0.00177 -0.00122
Tl2 -0.00095 0.00031 0.00299

Pd3 moved by 0.00148 -0.01493 -0.00001
Cl1 -0.01499 -0.03303 -0.03672
Cl2 0.00924 -0.02072 -0.01381
Cl3 0.00187 -0.01883 -0.00449
Cl4 0.00014 -0.00041 0.00071
Cl5 -0.00131 -0.00078 0.00063
Cl6 -0.01307 -0.03832 -0.02876
Cl7 0.00016 0.00019 -0.00149
Cl8 0.00039 -0.00166 0.00051
Cl9 0.00038 -0.00173 0.00087
Cl10 0.00004 -0.00034 -0.00036
Pd1 0.00328 0.00880 0.00512
Pd2 -0.00045 0.00110 0.00295
Pd3 0.01477 0.10778 0.07562
Pd4 -0.00198 -0.00003 0.00106
Tl1 0.00013 -0.00032 -0.00147
Tl2 0.00139 -0.00169 -0.00035

Pd3 moved by -0.00142 -0.00480 0.01414
Cl1 0.02015 0.02160 0.06434
Cl2 -0.04373 0.00300 0.04371
Cl3 -0.03607 -0.00355 0.04061
Cl4 -0.00018 -0.00164 0.00076
Cl5 -0.00065 -0.00037 -0.00076
Cl6 0.01545 0.01431 0.05103
Cl7 -0.00016 0.00167 0.00101
Cl8 -0.00120 -0.00223 -0.00187
Cl9 0.00068 -0.00534 0.00168
Cl10 0.00094 0.00064 -0.00068
Pd1 0.00367 0.00451 0.00501
Pd2 0.00637 -0.00116 -0.00489
Pd3 0.03897 -0.03224 -0.20833
Pd4 -0.00276 -0.00067 0.00344
Tl1 -0.00027 0.00080 -0.00139
Tl2 -0.00122 0.00067 0.00633

Pd3 moved by 0.00142 0.00480 -0.01414
Cl1 -0.01962 -0.02269 -0.06706
Cl2 0.03981 -0.00423 -0.04081
Cl3 0.03813 0.00066 -0.04138
Cl4 0.00112 0.00105 -0.00133
Cl5 -0.00105 -0.00044 0.00139
Cl6 -0.01541 -0.01223 -0.04821
Cl7 -0.00025 0.00016 -0.00067
Cl8 0.00156 0.00032 0.00157
Cl9 0.00093 0.00683 -0.00351
Cl10 -0.00076 0.00195 0.00037
Pd1 -0.00343 -0.00413 -0.00609
Pd2 -0.00656 0.00103 0.00601
Pd3 -0.03617 0.03145 0.20769
Pd4 0.00023 0.00169 -0.00297
Tl1 -0.00020 0.00063 -0.00131
Tl2 0.00168 -0.00206 -0.00370

Tl1 moved by 0.01500 0.00000 0.00001
Cl1 0.00085 0.00071 -0.00074
Cl2 -0.00141 -0.00160 0.00126
Cl3 0.00115 -0.00044 0.00083
Cl4 0.00159 -0.00023 -0.00080
Cl5 0.00406 -0.00105 -0.00209
Cl6 -0.00036 0.00055 0.00058
Cl7 0.00256 0.00044 -0.00012
Cl8 0.00060 -0.00159 0.00005
Cl9 0.00065 0.00080 -0.00120
Cl10 0.00012 0.00238 0.00076
Pd1 0.00137 0.00037 0.00012
Pd2 -0.00077 -0.00022 -0.00030
Pd3 0.00257 -0.00076 -0.00022
Pd4 -0.00400 -0.00093 -0.00208
Tl1 -0.01124 0.00113 0.00307
Tl2 0.00224 0.00044 0.00088

Tl1 moved by -0.01500 0.00000 -0.00001
Cl1 0.00087 0.00010 0.00008
Cl2 -0.00019 -0.00021 0.00068
Cl3 -0.00136 -0.00224 -0.00048
Cl4 -0.00068 -0.00028 0.00023
Cl5 -0.00552 0.00016 0.00256
Cl6 -0.00054 0.00001 0.00003
Cl7 -0.00305 0.00146 0.00049
Cl8 -0.00024 -0.00025 -0.00042
Cl9 0.00092 0.00096 -0.00075
Cl10 0.00004 0.00025 -0.00113
Pd1 -0.00122 -0.00022 -0.00119
Pd2 0.00072 0.00016 0.00146
Pd3 -0.00011 -0.00029 -0.00025
Pd4 0.00146 0.00195 0.00251
Tl1 0.01070 0.00025 -0.00554
Tl2 -0.00181 -0.00180 0.00172

Tl1 moved by -0.00148 0.01493 0.00001
Cl1 0.00158 0.00542 -0.00245
Cl2 -0.00030 -0.00022 -0.00069
Cl3 0.00041 -0.00050 0.00106
Cl4 0.00014 -0.00069 0.00121
Cl5 -0.00272 -0.00053 0.00081
Cl6 -0.00104 0.00011 -0.00052
Cl7 -0.00140 0.00093 -0.00011
Cl8 0.00033 0.00153 -0.00106
Cl9 0.00142 0.00089 -0.00066
Cl10 0.00134 0.00333 0.00110
Pd1 -0.00020 -0.00258 -0.00046
Pd2 -0.00134 0.00332 0.00171
Pd3 0.00120 0.00055 0.00029
Pd4 -0.00189 0.00157 0.00211
Tl1 0.00131 -0.01369 -0.00216
Tl2 0.00115 0.00056 -0.00017

Tl1 moved by 0.00148 -0.01493 -0.00001
Cl1 0.00014 -0.00419 0.00165
Cl2 -0.00128 -0.00159 0.00272
Cl3 -0.00061 -0.00217 -0.00072
Cl4 0.00076 0.00015 -0.00178
Cl5 0.00106 -0.00030 -0.00018
Cl6 0.00013 0.00043 0.00111
Cl7 0.00098 0.00098 0.00047
Cl8 0.00002 -0.00331 0.00060
Cl9 0.00016 0.00089 -0.00129
Cl10 -0.00121 -0.00074 -0.00154
Pd1 0.00032 0.00271 -0.00060
Pd2 0.00117 -0.00351 -0.00060
Pd3 0.00137 -0.00160 -0.00061
Pd4 -0.00061 -0.00053 -0.00167
Tl1 -0.00174 0.01477 -0.00037
Tl2 -0.00068 -0.00198 0.00279

Tl1 moved by -0.00142 -0.00480 0.01414
Cl1 0.00056 -0.00324 0.00195
Cl2 -0.00104 -0.00150 0.00300
Cl3 -0.00029 -0.00149 -0.00048
Cl4 -0.00161 -0.00034 0.00140
Cl5 -0.00537 -0.00043 0.00191
Cl6 -0.00034 0.00126 0.00022
Cl7 0.00048 0.00051 0.00131
Cl8 -0.00069 -0.00434 0.00207
Cl9 0.00077 0.00024 -0.00180
Cl10 0.00160 0.00473 0.00191
Pd1 0.00269 0.00142 0.00276
Pd2 -0.00140 -0.00011 0.00004
Pd3 0.00173 -0.00067 -0.00031
Pd4 -0.00106 0.00190 0.00541
Tl1 0.00470 0.00474 -0.02006
Tl2 -0.00072 -0.00268 0.00066

Tl1 moved by 0.00142 0.00480 -0.01414
Cl1 0.00116 0.00417 -0.00262
Cl2 -0.00056 -0.00034 -0.00095
Cl3 0.00013 -0.00116 0.00082
Cl4 0.00245 -0.00018 -0.00187
Cl5 0.00385 -0.00045 -0.00138
Cl6 -0.00056 -0.00071 0.00039
Cl7 -0.00085 0.00139 -0.00095
Cl8 0.00102 0.00272 -0.00278
Cl9 0.00081 0.00154 -0.00014
Cl10 -0.00147 -0.00220 -0.00237
Pd1 -0.00259 -0.00131 -0.00388
Pd2 0.00124 -0.00006 0.00096
Pd3 0.00082 -0.00040 -0.00017
Pd4 -0.00141 -0.00087 -0.00496
Tl1 -0.00521 -0.00344 0.01786
Tl2 0.00117 0.00130 0.00203
```

### The modes' shifts

Each relaxed mode's eigenvector was applied to the two cells' dynamical matrices, which gives its frequency in each to first order and keeps the modes paired. The bulk modulus from the two cells is 0.5818/0.02400 = 24.2 GPa. For the highest mode the slope is (339.86 − 336.28)/0.5818 = 6.15 cm⁻¹ per GPa, and its Grüneisen parameter, the modulus times the slope over the frequency, is 24.2 × 6.15/338.1 = 0.44. An error bar is half the difference between the slopes from squeezing and from stretching, so it holds both the noise and the curvature.

| cm⁻¹ | Symmetry | Squeezed | Stretched | Slope (cm⁻¹ per GPa) | Grüneisen parameter | Kinetic energy and motion |
| --- | --- | --- | --- | --- | --- | --- |
| 28.84 | Ag | 29.67 | 28.08 | 2.74 ± 0.01 | 2.30 | Tl 98% |
| 30.58 | Au | 31.85 | 29.35 | 4.29 ± 0.09 | 3.40 | Tl 65%, Pd 21% |
| 31.25 | Ag | 32.33 | 30.22 | 3.63 ± 0.04 | 2.82 | Tl 79% |
| 38.58 | Ag | 39.56 | 37.66 | 3.27 ± 0.04 | 2.06 | Tl 88% |
| 38.66 | Au | 40.45 | 36.97 | 5.98 ± 0.05 | 3.75 | Tl 63%, Pd 22%, Cl 15% |
| 52.56 | Ag | 53.83 | 51.37 | 4.23 ± 0.01 | 1.95 | Cl 52%, Pd 45% |
| 54.97 | Au | 56.23 | 53.71 | 4.34 ± 0.13 | 1.91 | Tl 65%, Pd 21% |
| 55.80 | Ag | 57.46 | 54.23 | 5.55 ± 0.07 | 2.41 | Pd 38%, Cl 36%, Tl 26% |
| 73.45 | Ag | 74.98 | 71.99 | 5.15 ± 0.07 | 1.70 | Cl 54%, Pd 43% |
| 81.41 | Au | 83.40 | 79.52 | 6.66 ± 0.07 | 1.98 | Cl 83%, Pd 16% |
| 84.62 | Ag | 86.30 | 83.04 | 5.60 ± 0.04 | 1.61 | Cl 61%, Pd 38% |
| 89.63 | Ag | 90.34 | 88.95 | 2.39 ± 0.02 | 0.65 | Pd 57%, Cl 43% |
| 92.78 | Au | 94.78 | 90.87 | 6.72 ± 0.07 | 1.76 | Cl 71%, Pd 29% |
| 98.05 | Ag | 99.84 | 96.36 | 5.99 ± 0.05 | 1.48 | Pd 61%, Cl 38% |
| 99.67 | Au | 101.26 | 98.19 | 5.29 ± 0.02 | 1.29 | Cl 95% |
| 111.00 | Ag | 112.57 | 109.51 | 5.26 ± 0.06 | 1.15 | Cl 74%, Pd 25% |
| 117.52 | Au | 118.42 | 116.67 | 3.00 ± 0.03 | 0.62 | Cl 70%, Pd 30% |
| 123.86 | Au | 124.47 | 123.29 | 2.03 ± 0.03 | 0.40 | Pd 72%, Cl 27% |
| 127.40 | Ag | 128.36 | 126.51 | 3.18 ± 0.02 | 0.61 | Cl 65%, Pd 34% |
| 132.71 | Au | 133.40 | 132.07 | 2.29 ± 0.01 | 0.42 | Cl 64%, Pd 36% |
| 133.60 | Ag | 134.63 | 132.63 | 3.45 ± 0.01 | 0.63 | Cl 72%, Pd 27% |
| 145.60 | Ag | 146.95 | 144.29 | 4.58 ± 0.11 | 0.76 | Cl 65%, Pd 35% |
| 152.05 | Au | 152.31 | 151.79 | 0.88 ± 0.04 | 0.14 | Pd 61%, Cl 39% |
| 164.19 | Au | 165.53 | 162.93 | 4.48 ± 0.03 | 0.66 | Cl 89% |
| 169.80 | Ag | 171.30 | 168.38 | 5.01 ± 0.04 | 0.72 | Cl 90% |
| 171.81 | Au | 173.05 | 170.60 | 4.21 ± 0.08 | 0.59 | Cl 89% |
| 183.13 | Ag | 184.40 | 181.90 | 4.30 ± 0.08 | 0.57 | Cl 87% |
| 198.00 | Au | 199.41 | 196.62 | 4.79 ± 0.11 | 0.59 | Cl 95% |
| 198.65 | Ag | 200.12 | 197.21 | 5.00 ± 0.12 | 0.61 | Cl 96% |
| 259.35 | Au | 260.88 | 257.86 | 5.18 ± 0.12 | 0.48 | Cl 98%; stretches Pd–Cl |
| 262.29 | Ag | 263.40 | 261.20 | 3.78 ± 0.10 | 0.35 | Cl 97%; stretches Pd–Cl |
| 267.88 | Au | 268.75 | 267.01 | 2.98 ± 0.11 | 0.27 | Cl 97%; stretches Pd–Cl |
| 268.78 | Ag | 270.31 | 267.29 | 5.20 ± 0.12 | 0.47 | Cl 96%; stretches Pd–Cl |
| 285.33 | Ag | 287.02 | 283.70 | 5.70 ± 0.12 | 0.48 | Cl 89%; stretches Pd–Cl |
| 285.48 | Au | 286.91 | 284.07 | 4.89 ± 0.14 | 0.41 | Cl 82%, Pd 18%; stretches Pd–Cl |
| 297.61 | Au | 298.81 | 296.40 | 4.14 ± 0.18 | 0.34 | Cl 97%; stretches Pd–Cl |
| 307.55 | Ag | 308.79 | 306.31 | 4.26 ± 0.15 | 0.34 | Cl 90%; stretches Pd–Cl |
| 310.57 | Au | 311.92 | 309.20 | 4.67 ± 0.21 | 0.36 | Cl 70%, Pd 30%; stretches Pd–Cl |
| 313.18 | Ag | 314.91 | 311.45 | 5.95 ± 0.21 | 0.46 | Cl 73%, Pd 27%; stretches Pd–Cl |
| 318.97 | Ag | 320.52 | 317.43 | 5.30 ± 0.18 | 0.40 | Cl 66%, Pd 34%; stretches Pd–Cl |
| 323.43 | Au | 324.92 | 321.95 | 5.11 ± 0.18 | 0.38 | Cl 73%, Pd 27%; stretches Pd–Cl |
| 329.56 | Au | 330.99 | 328.12 | 4.94 ± 0.19 | 0.36 | Cl 62%, Pd 38%; stretches Pd–Cl |
| 331.35 | Ag | 332.81 | 329.88 | 5.03 ± 0.20 | 0.37 | Cl 68%, Pd 32%; stretches Pd–Cl |
| 336.90 | Au | 338.62 | 335.15 | 5.97 ± 0.26 | 0.43 | Cl 66%, Pd 34%; stretches Pd–Cl |
| 338.08 | Ag | 339.86 | 336.28 | 6.15 ± 0.24 | 0.44 | Cl 65%, Pd 35%; stretches Pd–Cl |

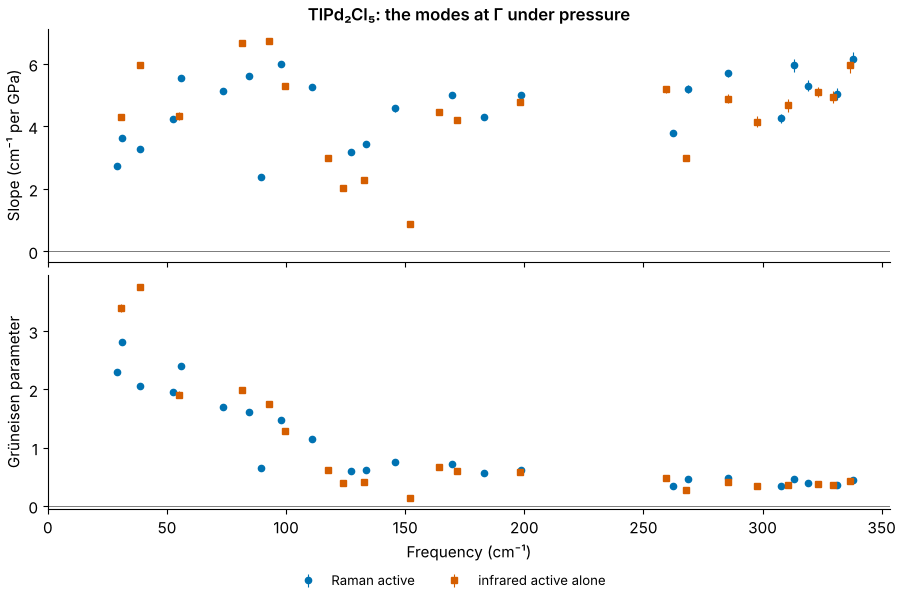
The slope with pressure (top) and the Grüneisen parameter (bottom) of each mode at Γ of polymorph S1 of TlPd2Cl5. An error bar is half the difference between the slopes from squeezing and from stretching.

The error bars are numerical, and rounded up. They leave out the functional's own error, which is usually the larger, and all effects of temperature.

```
Our DFT code, r²SCAN+rVV10, the forces in the squeezed cell: 16 atoms (P-1 at rest), 5×5×4 k-points, 500 eV, 4 s (median of 49 runs) on one NVIDIA H100 GPU
Our DFT code, r²SCAN+rVV10, the forces in the stretched cell: 16 atoms (P-1 at rest), 5×5×4 k-points, 500 eV, 3 s (median of 49 runs) on one NVIDIA H100 GPU
```

## Carrier masses, polarons and mobility

The bands are VASP's, in r²SCAN, with a Hubbard U where the polymorph has one.

### Carrier masses, polarons and mobility of TlPd2Cl5 (S1)

State S1 stands for the polymorph. Values are also given for S3, which has no share of its own.

### Ordering S1

#### The bands

The cell, in Å, is the one relaxed in r²SCAN+rVV10, with 16 atoms. Tensors below are in its Cartesian frame, directions in square brackets are the nearest short multiples of its vectors, within 8°, and k-points are fractions of its reciprocal vectors.

```
    6.4357     0.0366    -0.0180
   -0.7127     6.7578     0.0215
   -0.8326    -2.9950     8.7275
```

The density was found in r²SCAN without spin–orbit coupling, in VASP, with plane waves to 500 eV on a 4×4×3 mesh. rVV10, which serves the forces, is left out.

VASP printed these iterations, with the energy, its change and the residuals:

```
       N       E                     dE             d eps       ncg     rms          rms(c)
DAV:   1    -0.265325549969E+03   -0.26533E+03   -0.31332E+00  7370   0.163E+01    0.313E+00
DAV:   2    -0.265221928281E+03    0.10362E+00   -0.55613E-01  9640   0.104E+01    0.197E+00
DAV:   3    -0.265227451970E+03   -0.55237E-02   -0.76222E-02  8315   0.223E+00    0.154E+00
DAV:   4    -0.265231987897E+03   -0.45359E-02   -0.31612E-02 10208   0.160E+00    0.385E-01
DAV:   5    -0.265229559041E+03    0.24289E-02   -0.77015E-03  7903   0.119E+00    0.204E-01
DAV:   6    -0.265229722718E+03   -0.16368E-03   -0.30298E-03  9632   0.369E-01    0.635E-02
DAV:   7    -0.265229695543E+03    0.27175E-04   -0.26676E-04  6824   0.191E-01    0.329E-02
DAV:   8    -0.265229702714E+03   -0.71711E-05   -0.40585E-05  3440   0.488E-02    0.164E-02
DAV:   9    -0.265229706883E+03   -0.41689E-05   -0.16538E-05  3432   0.428E-02    0.561E-03
DAV:  10    -0.265229706962E+03   -0.78206E-07   -0.75588E-06  3432   0.277E-02
   1 F= -.26522971E+03 E0= -.26522971E+03  d E =-.312704E-22
```

Transport needs the bands' slopes within a few kT of each edge, which a uniform mesh smooths over where a valley is narrow. So the levels were found on a 6×6×6 mesh. No band bends sharply enough near an edge to need a finer spacing there. The mesh has 112 distinct k-points. 14 valence and 4 conduction bands come within 1.2 eV of the edges, and BoltzTraP2 fitted each by a Fourier series that reaches 97 Å in real space.

These are the levels in eV that VASP returned at those k-points, beginning with the nearest to either edge. V1 is the highest valence level and C1 the lowest conduction level.

| k | V3 | V2 | V1 | C1 | C2 | C3 |
| --- | --- | --- | --- | --- | --- | --- |
| (0.5, 0, 0.5) | 1.7061 | 1.8491 | 2.2195 | 3.6375 | 3.6848 | 3.9207 |
| (0.5, 0.5, 0.5) | 1.8263 | 1.9750 | 2.2173 | 3.3083 | 3.4947 | 3.9421 |
| (0.5, 0.5, 0.333) | 1.8231 | 1.9667 | 2.1963 | 3.3016 | 3.5383 | 3.8918 |
| (0.5, 0.167, 0.5) | 1.7488 | 1.8631 | 2.2131 | 3.5508 | 3.6865 | 3.8733 |
| (0.5, 0.333, 0.5) | 1.8110 | 1.9251 | 2.2122 | 3.3784 | 3.5881 | 3.9019 |
| (0.333, 0.333, 0.333) | 1.8119 | 1.8834 | 2.2076 | 3.5593 | 3.6783 | 3.8044 |
| (0.333, 0.5, 0.333) | 1.7932 | 1.9463 | 2.2011 | 3.4069 | 3.6533 | 3.8033 |
| (0.333, 0.333, 0.5) | 1.8110 | 1.8986 | 2.2007 | 3.5108 | 3.6857 | 3.8155 |
| (0.333, 0.167, 0.5) | 1.7161 | 1.8647 | 2.2004 | 3.6431 | 3.7346 | 3.9010 |
| (0.5, 0.5, 0.167) | 1.8156 | 1.9392 | 2.1526 | 3.3235 | 3.6412 | 3.7797 |
| (0.5, 0.333, −0.333) | 1.8087 | 1.9253 | 2.1941 | 3.3923 | 3.5732 | 3.9300 |
| (0.5, 0.333, 0.333) | 1.8171 | 1.9089 | 2.1927 | 3.3839 | 3.6501 | 3.8130 |
| (0.5, 0.167, 0.333) | 1.7521 | 1.8524 | 2.1902 | 3.5563 | 3.7089 | 3.8666 |
| (0.333, 0.167, 0.333) | 1.7480 | 1.8628 | 2.1900 | 3.5979 | 3.7689 | 3.8352 |
| (0.333, 0.5, 0.5) | 1.7956 | 1.9666 | 2.1889 | 3.3719 | 3.5420 | 3.8998 |
| (0.5, 0.167, −0.333) | 1.7518 | 1.8708 | 2.1862 | 3.5482 | 3.7010 | 3.9032 |
| (0.5, 0, 0.333) | 1.7144 | 1.8489 | 2.1848 | 3.6666 | 3.6852 | 3.9044 |
| (0.333, −0.333, 0.333) | 1.7793 | 1.9179 | 2.1812 | 3.4186 | 3.6208 | 3.9049 |
| (0.333, 0.5, −0.167) | 1.8383 | 1.8951 | 2.1172 | 3.3378 | 3.5354 | 3.8531 |
| (0.333, 0, 0.5) | 1.7327 | 1.8470 | 2.1787 | 3.5659 | 3.7809 | 3.9141 |
| (0.333, 0.5, 0.167) | 1.7933 | 1.9068 | 2.1758 | 3.4538 | 3.6987 | 3.7712 |
| (0.333, 0.333, 0.167) | 1.8127 | 1.8691 | 2.1694 | 3.5082 | 3.7120 | 3.7461 |
| (0.333, 0.5, −0.333) | 1.8104 | 1.9481 | 2.1439 | 3.3487 | 3.4936 | 3.9153 |
| (0.333, −0.333, 0.5) | 1.7694 | 1.9268 | 2.1671 | 3.3828 | 3.5479 | 3.9334 |
| (0.5, 0.5, 0) | 1.7846 | 1.9273 | 2.1283 | 3.3547 | 3.7105 | 3.7905 |
| (0.333, −0.333, 0.167) | 1.7812 | 1.8801 | 2.1586 | 3.4738 | 3.7340 | 3.8138 |
| (0.333, −0.167, 0.5) | 1.7564 | 1.8447 | 2.1572 | 3.4849 | 3.6731 | 3.9263 |
| (0.333, 0, 0.333) | 1.7566 | 1.8504 | 2.1569 | 3.5843 | 3.7589 | 3.9226 |
| (0.333, −0.167, 0.333) | 1.7668 | 1.8468 | 2.1567 | 3.5166 | 3.7036 | 3.9416 |
| (0.333, 0.167, −0.333) | 1.7588 | 1.8608 | 2.1555 | 3.6722 | 3.7221 | 3.8958 |
| (0.333, 0.333, −0.333) | 1.8186 | 1.8994 | 2.1553 | 3.4836 | 3.6138 | 3.8958 |
| (0.333, −0.333, −0.333) | 1.7990 | 1.8882 | 2.1310 | 3.3670 | 3.5491 | 3.8942 |
| (0.5, 0.333, −0.167) | 1.8112 | 1.9143 | 2.1460 | 3.4049 | 3.6217 | 3.8613 |
| (0.5, 0.333, 0.167) | 1.8182 | 1.8880 | 2.1434 | 3.4185 | 3.7211 | 3.7860 |
| (0.333, 0, −0.333) | 1.7313 | 1.8450 | 2.1430 | 3.6115 | 3.8138 | 3.9222 |
| (0.167, 0.333, 0.333) | 1.7718 | 1.8542 | 2.1422 | 3.5631 | 3.7360 | 3.8805 |
| (0.167, 0.333, 0.167) | 1.7760 | 1.8140 | 2.1379 | 3.4781 | 3.6767 | 3.9122 |
| (0.167, 0.5, 0.167) | 1.7299 | 1.8137 | 2.1369 | 3.4905 | 3.6992 | 3.8242 |
| (0.333, 0.5, 0) | 1.7883 | 1.8960 | 2.1364 | 3.3947 | 3.6489 | 3.7485 |
| (0.5, 0.167, −0.167) | 1.7643 | 1.8720 | 2.1335 | 3.5658 | 3.7095 | 3.9001 |
| (0.333, −0.167, 0.167) | 1.7456 | 1.8352 | 2.1332 | 3.5701 | 3.7715 | 3.9038 |
| (0.167, 0.5, 0.333) | 1.7562 | 1.8745 | 2.1320 | 3.5779 | 3.7321 | 3.7645 |
| (0.333, 0.167, 0.167) | 1.7853 | 1.8483 | 2.1308 | 3.5863 | 3.7422 | 3.8393 |
| (0.333, −0.167, −0.333) | 1.7256 | 1.8389 | 2.1274 | 3.4972 | 3.7044 | 3.8882 |
| (0.167, 0.5, 0) | 1.7404 | 1.8027 | 2.1259 | 3.4119 | 3.6038 | 3.8928 |
| (0.167, 0.167, 0.333) | 1.7796 | 1.8703 | 2.1232 | 3.5668 | 3.7742 | 3.9475 |
| (0.5, 0.167, 0.167) | 1.7909 | 1.8370 | 2.1190 | 3.5815 | 3.7433 | 3.8277 |
| (0.333, −0.333, 0) | 1.7546 | 1.8675 | 2.1179 | 3.4893 | 3.7373 | 3.7937 |
| (0.5, 0, 0.167) | 1.7524 | 1.8417 | 2.1174 | 3.6848 | 3.7160 | 3.8886 |
| (0.333, 0.333, 0) | 1.7957 | 1.8761 | 2.1158 | 3.4533 | 3.6349 | 3.8167 |
| (0.333, 0, 0.167) | 1.7660 | 1.8377 | 2.1146 | 3.6272 | 3.7767 | 3.9286 |
| (0.167, 0.333, 0.5) | 1.7901 | 1.8864 | 2.1136 | 3.6617 | 3.7554 | 3.8195 |
| (0.5, 0.333, 0) | 1.7944 | 1.8990 | 2.1123 | 3.4276 | 3.7199 | 3.7599 |
| (0, 0.5, 0) | 1.7302 | 1.7386 | 2.1102 | 3.4127 | 3.5997 | 3.9836 |
| (0.167, −0.333, 0.333) | 1.7613 | 1.8731 | 2.1099 | 3.5758 | 3.7161 | 3.8171 |
| (0.167, 0.167, 0.5) | 1.7991 | 1.8793 | 2.1089 | 3.6379 | 3.8400 | 3.8970 |
| (0.333, −0.333, −0.167) | 1.7938 | 1.8618 | 2.1030 | 3.4094 | 3.6293 | 3.8165 |
| (0.167, −0.333, 0.167) | 1.7359 | 1.8035 | 2.1079 | 3.6181 | 3.7507 | 3.8231 |
| (0.333, 0.333, −0.167) | 1.8235 | 1.8888 | 2.1075 | 3.4583 | 3.5922 | 3.8913 |
| (0.167, 0.333, 0) | 1.7686 | 1.8056 | 2.1063 | 3.4729 | 3.6497 | 3.9423 |
| (0.167, 0.5, −0.167) | 1.7928 | 1.8297 | 2.1005 | 3.4117 | 3.5467 | 3.9262 |
| (0.167, 0.5, 0.5) | 1.7701 | 1.9337 | 2.1047 | 3.5442 | 3.6414 | 3.8220 |
| (0.167, 0.167, 0.167) | 1.7961 | 1.8299 | 2.0998 | 3.5657 | 3.7617 | 3.9766 |
| (0.333, 0.167, −0.167) | 1.7935 | 1.8501 | 2.0992 | 3.6470 | 3.7195 | 3.9098 |
| (0, 0.5, 0.167) | 1.7484 | 1.7837 | 2.0951 | 3.4500 | 3.6233 | 3.9622 |
| (0.167, −0.333, 0) | 1.7216 | 1.7942 | 2.0949 | 3.5288 | 3.7090 | 3.8326 |
| (0.167, 0, 0.5) | 1.7896 | 1.8484 | 2.0937 | 3.6027 | 3.7711 | 3.9792 |
| (0.167, −0.333, 0.5) | 1.7665 | 1.9182 | 2.0927 | 3.5099 | 3.5910 | 3.9034 |
| (0.167, 0, 0.333) | 1.7842 | 1.8413 | 2.0926 | 3.5987 | 3.7849 | 3.9956 |
| (0, 0.333, 0.167) | 1.7594 | 1.7986 | 2.0924 | 3.4710 | 3.6364 | 3.9853 |
| (0.333, −0.167, 0) | 1.7389 | 1.8233 | 2.0924 | 3.6175 | 3.8229 | 3.8607 |
| (0.167, −0.167, 0.333) | 1.7858 | 1.8051 | 2.0897 | 3.5965 | 3.7508 | 3.9338 |
| (0.5, 0.167, 0) | 1.7772 | 1.8560 | 2.0886 | 3.5871 | 3.7384 | 3.8326 |
| (0.167, −0.167, 0.5) | 1.7819 | 1.8283 | 2.0877 | 3.5594 | 3.6699 | 3.9714 |
| (0.167, −0.333, −0.167) | 1.7575 | 1.8168 | 2.0867 | 3.4666 | 3.5890 | 3.9122 |
| (0.333, 0.167, 0) | 1.7993 | 1.8302 | 2.0854 | 3.6082 | 3.7169 | 3.8909 |
| (0.333, 0, −0.167) | 1.7551 | 1.8347 | 2.0849 | 3.6976 | 3.7910 | 3.9255 |
| (0.5, 0, 0) | 1.7781 | 1.8271 | 2.0841 | 3.6851 | 3.7315 | 3.8915 |
| (0.167, −0.333, −0.333) | 1.7682 | 1.8869 | 2.0829 | 3.4742 | 3.5340 | 3.9389 |
| (0, 0.333, 0) | 1.7396 | 1.7601 | 2.0827 | 3.4932 | 3.6888 | 3.9782 |
| (0.333, 0, 0) | 1.7776 | 1.7995 | 2.0812 | 3.6820 | 3.7992 | 3.9155 |
| (0.333, −0.167, −0.167) | 1.7526 | 1.8394 | 2.0808 | 3.5713 | 3.7839 | 3.8600 |
| (0.167, 0.5, −0.333) | 1.7705 | 1.9243 | 2.0804 | 3.4753 | 3.5528 | 3.9023 |
| (0.167, −0.167, 0.167) | 1.7644 | 1.7853 | 2.0796 | 3.6773 | 3.8415 | 3.8783 |
| (0, 0.333, 0.333) | 1.7827 | 1.8801 | 2.0731 | 3.5251 | 3.6388 | 3.9473 |
| (0.167, 0.333, −0.333) | 1.7929 | 1.9060 | 2.0719 | 3.6143 | 3.7243 | 3.8592 |
| (0.167, 0.333, −0.167) | 1.7928 | 1.8610 | 2.0709 | 3.5314 | 3.6681 | 3.9302 |
| (0.167, 0, 0.167) | 1.7791 | 1.8224 | 2.0705 | 3.6506 | 3.8402 | 3.9764 |
| (0, 0.167, 0.333) | 1.7702 | 1.8360 | 2.0689 | 3.6009 | 3.7027 | 4.0001 |
| (0, 0, 0.5) | 1.7678 | 1.8146 | 2.0682 | 3.6950 | 3.7054 | 4.0165 |
| (0.167, −0.167, −0.333) | 1.7651 | 1.8248 | 2.0680 | 3.5839 | 3.6516 | 3.9563 |
| (0.167, 0.167, 0) | 1.7749 | 1.8339 | 2.0648 | 3.6226 | 3.7929 | 3.9735 |
| (0.167, 0.167, −0.333) | 1.8080 | 1.8823 | 2.0632 | 3.7332 | 3.8280 | 3.9269 |
| (0, 0.5, 0.333) | 1.7767 | 1.8816 | 2.0590 | 3.5402 | 3.6879 | 3.9080 |
| (0, 0.333, −0.167) | 1.7652 | 1.7978 | 2.0587 | 3.5732 | 3.7736 | 3.9356 |
| (0.167, −0.167, 0) | 1.7566 | 1.7776 | 2.0583 | 3.7316 | 3.7763 | 3.8969 |
| (0.167, 0, −0.333) | 1.8056 | 1.8399 | 2.0574 | 3.6680 | 3.8076 | 3.9389 |
| (0, 0.167, 0.167) | 1.7604 | 1.7798 | 2.0570 | 3.6063 | 3.7585 | 3.9902 |
| (0, 0.167, 0.5) | 1.7812 | 1.8707 | 2.0548 | 3.6639 | 3.7059 | 3.9596 |
| (0, 0, 0.333) | 1.7732 | 1.8087 | 2.0511 | 3.6975 | 3.7585 | 3.9929 |
| (0.167, −0.167, −0.167) | 1.7567 | 1.8066 | 2.0463 | 3.6518 | 3.7136 | 3.9031 |
| (0.167, 0, 0) | 1.7342 | 1.8273 | 2.0447 | 3.7276 | 3.8809 | 3.9481 |
| (0.167, 0.167, −0.167) | 1.7870 | 1.8733 | 2.0417 | 3.7034 | 3.8279 | 3.9384 |
| (0, 0.167, 0) | 1.7488 | 1.7827 | 2.0392 | 3.6700 | 3.8471 | 3.9405 |
| (0, 0.333, 0.5) | 1.7890 | 1.9245 | 2.0361 | 3.6272 | 3.7083 | 3.8789 |
| (0, 0.333, −0.333) | 1.7837 | 1.8863 | 2.0347 | 3.6570 | 3.8115 | 3.8665 |
| (0, 0.167, −0.333) | 1.7798 | 1.8609 | 2.0300 | 3.7644 | 3.7723 | 3.8936 |
| (0, 0.5, 0.5) | 1.7793 | 1.9404 | 2.0298 | 3.6015 | 3.7367 | 3.8730 |
| (0.167, 0, −0.167) | 1.7767 | 1.8412 | 2.0279 | 3.7530 | 3.8463 | 3.9267 |
| (0, 0.167, −0.167) | 1.7668 | 1.8156 | 2.0274 | 3.7567 | 3.8596 | 3.9275 |
| (0, 0, 0.167) | 1.7765 | 1.7935 | 2.0256 | 3.7465 | 3.8385 | 3.9485 |
| (0, 0, 0) | 1.7584 | 1.7947 | 2.0189 | 3.7923 | 3.8588 | 3.9499 |

BoltzTraP2 returned 2.2211 eV for the valence band's top and 3.2966 eV for the conduction band's bottom. Their difference is a gap of 1.076 eV, against 1.073 eV in the run that relaxed the cell, which had rVV10 and other settings. A semilocal gap is too narrow, and a hybrid functional widens it by mixing in exact exchange. In separate runs in our DFT code, the dielectric-dependent hybrid of r²SCAN made this state's gap 1.529 eV wider than r²SCAN did, so for transport the two sides were moved that much further apart. That matters only for carriers that heat excites across it, and leaves the masses as they are.

A series can swing between its points, so 36 further k-points beside the edges were calculated and kept out of the fit:

| k | V1 calculated | V1 fitted | C1 calculated | C1 fitted |
| --- | --- | --- | --- | --- |
| (0.338, 0.322, 0.326) | 2.2072 | 2.2072 | 3.5685 | 3.5638 |
| (0.307, 0.325, 0.352) | 2.2031 | 2.2034 | 3.5973 | 3.5811 |
| (0.317, 0.365, 0.286) | 2.1996 | 2.1998 | 3.5473 | 3.5432 |
| (0.265, 0.392, 0.371) | 2.1876 | 2.1884 | 3.5665 | 3.5585 |
| (0.338, 0.488, −0.341) | 2.1488 | 2.1485 | 3.3521 | 3.3516 |
| (0.307, 0.491, −0.315) | 2.1301 | 2.1305 | 3.3673 | 3.3673 |
| (0.317, −0.468, −0.38) | 2.1480 | 2.1479 | 3.3568 | 3.3576 |
| (0.265, −0.441, −0.295) | 2.1106 | 2.1113 | 3.3742 | 3.3766 |
| (0.338, 0.488, −0.174) | 2.1178 | 2.1182 | 3.3378 | 3.3378 |
| (0.307, 0.491, −0.148) | 2.1147 | 2.1141 | 3.3531 | 3.3527 |
| (0.317, −0.468, −0.214) | 2.1164 | 2.1164 | 3.3380 | 3.3384 |
| (0.265, −0.441, −0.129) | 2.1127 | 2.1108 | 3.3775 | 3.3769 |
| (−0.495, −0.012, 0.493) | 2.2194 | 2.2194 | 3.6381 | 3.6375 |
| (0.474, −0.009, −0.481) | 2.2177 | 2.2177 | 3.6262 | 3.6332 |
| (0.484, 0.032, 0.453) | 2.2172 | 2.2173 | 3.6376 | 3.6367 |
| (0.432, 0.059, −0.462) | 2.2137 | 2.2141 | 3.6314 | 3.6355 |
| (−0.495, 0.155, 0.493) | 2.2131 | 2.2130 | 3.5594 | 3.5586 |
| (0.474, 0.158, −0.481) | 2.2157 | 2.2160 | 3.5806 | 3.5777 |
| (0.484, 0.199, 0.453) | 2.2147 | 2.2150 | 3.5328 | 3.5318 |
| (0.432, 0.226, −0.462) | 2.2133 | 2.2144 | 3.5350 | 3.5426 |
| (−0.495, 0.322, 0.493) | 2.2110 | 2.2110 | 3.3861 | 3.3861 |
| (0.474, 0.325, −0.481) | 2.2142 | 2.2144 | 3.3982 | 3.3999 |
| (0.484, 0.365, 0.453) | 2.2140 | 2.2140 | 3.3575 | 3.3583 |
| (0.432, 0.392, −0.462) | 2.2120 | 2.2119 | 3.3649 | 3.3640 |
| (−0.495, 0.488, 0.159) | 2.1496 | 2.1497 | 3.3249 | 3.3248 |
| (0.474, 0.491, 0.185) | 2.1643 | 2.1636 | 3.3316 | 3.3332 |
| (0.484, −0.468, 0.12) | 2.1445 | 2.1441 | 3.3420 | 3.3426 |
| (0.432, −0.441, 0.205) | 2.1762 | 2.1751 | 3.3523 | 3.3540 |
| (−0.495, 0.488, 0.326) | 2.1933 | 2.1933 | 3.3003 | 3.3003 |
| (0.474, 0.491, 0.352) | 2.2052 | 2.2050 | 3.3069 | 3.3068 |
| (0.484, −0.468, 0.286) | 2.1885 | 2.1884 | 3.3114 | 3.3115 |
| (0.432, −0.441, 0.371) | 2.2089 | 2.2088 | 3.3269 | 3.3244 |
| (−0.495, 0.488, 0.493) | 2.2171 | 2.2171 | 3.3084 | 3.3084 |
| (0.474, 0.491, −0.481) | 2.2159 | 2.2157 | 3.3103 | 3.3098 |
| (0.484, −0.468, 0.453) | 2.2159 | 2.2159 | 3.3115 | 3.3108 |
| (0.432, −0.441, −0.462) | 2.2032 | 2.2028 | 3.3154 | 3.3129 |

Over all the bands, weighted by how near each level is to its edge, the root mean square miss is 1.6 meV. The series overshoots the calculated edges by 5 meV at most.

#### Valleys and band edges

A valley is a minimum of a band's distance from the gap. Minima with a barrier of under 15 meV between them count as one valley, which is placed at a point of symmetry if it holds one, and its depth is that of its lowest point. These lie within 0.3 eV of their edge. Copies are those that symmetry makes, less any that are joined in that way, and more copies or bands hold more carriers at the same energy.

| Carriers | k | Depth (eV) | Copies | Bands |
| --- | --- | --- | --- | --- |
| holes | (0.5, 0, 0.5) | 0.000 | 1 | 1 |
| holes | (0.5, 0.5, 0.5) | 0.245 | 1 | 1 |
| electrons | (0.5, 0.5, 0.5) | 0.000 | 1 | 1 |
| electrons | (0.5, 0.5, 0.5) | 0.192 | 1 | 1 |

The highest valence band is 0.20 eV wide among the calculated points, and the lowest conduction band 0.49 eV.

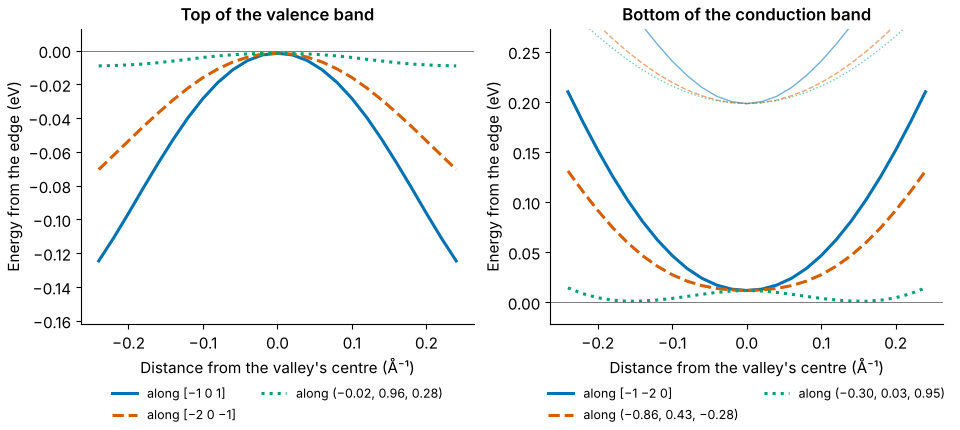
The interpolated bands of state S1 of TlPd2Cl5 near each edge, in r²SCAN, along the three principal axes of that side's conductivity. Thick lines are the band at the edge, and thin ones any of the next three that come into view. The two panels have their own scales.

The band at the holes' edge, in eV from that edge, through k = (0.5, 0, 0.5):

| Distance (Å⁻¹) | Along [−1 0 1] | Along [−2 0 −1] | Along (−0.02, 0.96, 0.28) |
| --- | --- | --- | --- |
| −0.24 | −0.1246 | −0.0705 | −0.0091 |
| −0.22 | −0.1110 | −0.0620 | −0.0089 |
| −0.20 | −0.0964 | −0.0535 | −0.0085 |
| −0.18 | −0.0813 | −0.0450 | −0.0080 |
| −0.16 | −0.0666 | −0.0369 | −0.0072 |
| −0.14 | −0.0526 | −0.0292 | −0.0062 |
| −0.12 | −0.0397 | −0.0222 | −0.0052 |
| −0.10 | −0.0284 | −0.0160 | −0.0041 |
| −0.08 | −0.0189 | −0.0109 | −0.0032 |
| −0.06 | −0.0114 | −0.0068 | −0.0025 |
| −0.04 | −0.0059 | −0.0039 | −0.0020 |
| −0.02 | −0.0026 | −0.0021 | −0.0017 |
| 0.00 | −0.0016 | −0.0016 | −0.0016 |
| 0.02 | −0.0026 | −0.0021 | −0.0017 |
| 0.04 | −0.0059 | −0.0039 | −0.0020 |
| 0.06 | −0.0114 | −0.0068 | −0.0025 |
| 0.08 | −0.0189 | −0.0109 | −0.0032 |
| 0.10 | −0.0284 | −0.0160 | −0.0041 |
| 0.12 | −0.0397 | −0.0222 | −0.0052 |
| 0.14 | −0.0526 | −0.0292 | −0.0062 |
| 0.16 | −0.0666 | −0.0369 | −0.0072 |
| 0.18 | −0.0813 | −0.0450 | −0.0080 |
| 0.20 | −0.0964 | −0.0535 | −0.0085 |
| 0.22 | −0.1110 | −0.0620 | −0.0089 |
| 0.24 | −0.1246 | −0.0705 | −0.0091 |

Its rise is its mean move away from the gap at ±0.04 Å⁻¹, and a parabola has m/mₑ = 3.81 eV Å² × k² over that rise. These masses are the fitted series' at this one point, and the next section's average over all the warm carriers. A rise that is smaller than the fit's miss of 1.6 meV gives only a rough one.

| Along | Rise (meV) | Mass (mₑ) |
| --- | --- | --- |
| [−1 0 1] | 4.30 | 1.4 |
| [−2 0 −1] | 2.30 | 2.7 |
| (−0.02, 0.96, 0.28) | 0.40 | 15 |

The band at the electrons' edge, in eV from that edge, through k = (0.5, 0.5, 0.5):

| Distance (Å⁻¹) | Along [−1 −2 0] | Along (−0.86, 0.43, −0.28) | Along (−0.30, 0.03, 0.95) |
| --- | --- | --- | --- |
| −0.24 | 0.2099 | 0.1309 | 0.0143 |
| −0.22 | 0.1799 | 0.1105 | 0.0085 |
| −0.20 | 0.1517 | 0.0916 | 0.0045 |
| −0.18 | 0.1256 | 0.0744 | 0.0020 |
| −0.16 | 0.1019 | 0.0594 | 0.0010 |
| −0.14 | 0.0807 | 0.0465 | 0.0012 |
| −0.12 | 0.0622 | 0.0359 | 0.0022 |
| −0.10 | 0.0465 | 0.0274 | 0.0038 |
| −0.08 | 0.0336 | 0.0210 | 0.0058 |
| −0.06 | 0.0238 | 0.0165 | 0.0079 |
| −0.04 | 0.0170 | 0.0137 | 0.0098 |
| −0.02 | 0.0130 | 0.0122 | 0.0112 |
| 0.00 | 0.0117 | 0.0117 | 0.0117 |
| 0.02 | 0.0130 | 0.0122 | 0.0112 |
| 0.04 | 0.0170 | 0.0137 | 0.0098 |
| 0.06 | 0.0238 | 0.0165 | 0.0079 |
| 0.08 | 0.0336 | 0.0210 | 0.0058 |
| 0.10 | 0.0465 | 0.0274 | 0.0038 |
| 0.12 | 0.0622 | 0.0359 | 0.0022 |
| 0.14 | 0.0807 | 0.0465 | 0.0012 |
| 0.16 | 0.1019 | 0.0594 | 0.0010 |
| 0.18 | 0.1256 | 0.0744 | 0.0020 |
| 0.20 | 0.1517 | 0.0916 | 0.0045 |
| 0.22 | 0.1799 | 0.1105 | 0.0085 |
| 0.24 | 0.2099 | 0.1309 | 0.0143 |

Its rises and masses are found in the same way.

| Along | Rise (meV) | Mass (mₑ) |
| --- | --- | --- |
| [−1 −2 0] | 5.30 | 1.2 |
| (−0.86, 0.43, −0.28) | 2.00 | 3.0 |
| (−0.30, 0.03, 0.95) | −1.90 | bends towards the gap |

#### Effective masses

The mass that counts for conduction averages over every valley and band that the carriers occupy. With one time τ between collisions, σ = ne²τ/m, so the calculated σ/τ and n give the tensor 1/m without any knowledge of τ.

For holes at 300 K, BoltzTraP2 returned these densities and conductivities, with σ/τ in 10¹⁶ S/(m s):

| Fermi level into the band (eV) | Holes per cm³ | xx | xy | xz | yy | yz | zz |
| --- | --- | --- | --- | --- | --- | --- | --- |
| −0.270 | 1.31×10¹⁶ | 0.0123 | 0.0020 | −0.0061 | 0.0023 | −0.0034 | 0.0126 |
| −0.250 | 2.85×10¹⁶ | 0.0267 | 0.0043 | −0.0132 | 0.0050 | −0.0074 | 0.0274 |
| −0.230 | 6.17×10¹⁶ | 0.0578 | 0.0092 | −0.0286 | 0.0108 | −0.0160 | 0.0593 |
| −0.210 | 1.34×10¹⁷ | 0.1253 | 0.0200 | −0.0621 | 0.0234 | −0.0348 | 0.1286 |
| −0.190 | 2.90×10¹⁷ | 0.2715 | 0.0434 | −0.1345 | 0.0507 | −0.0754 | 0.2787 |
| −0.170 | 6.28×10¹⁷ | 0.5883 | 0.0940 | −0.2915 | 0.1099 | −0.1634 | 0.6039 |
| −0.150 | 1.36×10¹⁸ | 1.2741 | 0.2036 | −0.6313 | 0.2380 | −0.3538 | 1.3079 |
| −0.130 | 2.94×10¹⁸ | 2.7569 | 0.4404 | −1.3658 | 0.5150 | −0.7655 | 2.8297 |
| −0.110 | 6.36×10¹⁸ | 5.9530 | 0.9507 | −2.9490 | 1.1122 | −1.6526 | 6.1083 |
| −0.090 | 1.37×10¹⁹ | 12.7977 | 2.0419 | −6.3388 | 2.3919 | −3.5516 | 13.1230 |
| −0.070 | 2.92×10¹⁹ | 27.2575 | 4.3407 | −13.4958 | 5.0981 | −7.5588 | 27.9113 |
| −0.050 | 6.14×10¹⁹ | 56.9619 | 9.0357 | −28.1800 | 10.6704 | −15.7713 | 58.1574 |

Between those rows, the 1.0×10¹⁷ holes per cm³ of a net doping of 10¹⁷ have this σ/τ, in the same unit:

```
    0.093719     0.014978    -0.046433
    0.014978     0.017505    -0.026025
   -0.046433    -0.026025     0.096217
```

Dividing by ne²/mₑ = 0.2818, also in that unit, gives 1/m in 1/mₑ:

```
    0.33258     0.05315    -0.16478
    0.05315     0.06212    -0.09235
   -0.16478    -0.09235     0.34145
```

Its principal masses are 1.9 along [−1 0 1], 5.7 along [2 0 1] and 29 along (−0.02, 0.96, 0.28). The conductivity mass of grains side by side is their harmonic mean, 4.08 mₑ. The Fermi level lies 0.218 eV from the edge, inside the gap, where one parabolic band of free electrons would hold 5.57×10¹⁵ per cm³. The density-of-states mass is therefore (1.00×10¹⁷/5.57×10¹⁵)^(2/3) = 6.86 mₑ.

With four different tenths of the k-points left out of the fit, though never the two at the edges, the conductivity mass is 4.052, 4.082, 4.082 and 4.054. Its largest change, 0.024 mₑ, is taken as the error from the sampling.

For electrons at 300 K, BoltzTraP2 returned these densities and conductivities, with σ/τ in 10¹⁶ S/(m s):

| Fermi level into the band (eV) | Electrons per cm³ | xx | xy | xz | yy | yz | zz |
| --- | --- | --- | --- | --- | --- | --- | --- |
| −0.235 | 1.20×10¹⁶ | 0.0204 | 0.0052 | 0.0042 | 0.0300 | 0.0009 | 0.0078 |
| −0.215 | 2.60×10¹⁶ | 0.0442 | 0.0112 | 0.0091 | 0.0650 | 0.0018 | 0.0170 |
| −0.195 | 5.63×10¹⁶ | 0.0958 | 0.0242 | 0.0198 | 0.1409 | 0.0040 | 0.0369 |
| −0.175 | 1.22×10¹⁷ | 0.2077 | 0.0525 | 0.0428 | 0.3054 | 0.0087 | 0.0799 |
| −0.155 | 2.65×10¹⁷ | 0.4499 | 0.1136 | 0.0928 | 0.6617 | 0.0188 | 0.1730 |
| −0.135 | 5.73×10¹⁷ | 0.9740 | 0.2460 | 0.2008 | 1.4326 | 0.0406 | 0.3746 |
| −0.115 | 1.24×10¹⁸ | 2.1059 | 0.5317 | 0.4341 | 3.0975 | 0.0880 | 0.8099 |
| −0.095 | 2.67×10¹⁸ | 4.5399 | 1.1456 | 0.9354 | 6.6776 | 0.1901 | 1.7453 |
| −0.075 | 5.73×10¹⁸ | 9.7258 | 2.4512 | 2.0017 | 14.3066 | 0.4097 | 3.7367 |
| −0.055 | 1.21×10¹⁹ | 20.5684 | 5.1704 | 4.2236 | 30.2610 | 0.8770 | 7.8928 |
| −0.035 | 2.51×10¹⁹ | 42.4081 | 10.6041 | 8.6679 | 62.4161 | 1.8541 | 16.2368 |
| −0.015 | 4.98×10¹⁹ | 83.5361 | 20.6771 | 16.9247 | 123.0620 | 3.8363 | 31.8746 |
| +0.005 | 9.27×10¹⁹ | 153.2560 | 37.2712 | 30.5942 | 226.2990 | 7.6796 | 58.2811 |

Between those rows, the 1.0×10¹⁷ electrons per cm³ of a net doping of 10¹⁷ have this σ/τ, in the same unit:

```
    0.1701     0.0430     0.0351
    0.0430     0.2502     0.0071
    0.0351     0.0071     0.0654
```

Dividing by ne²/mₑ = 0.2818, also in that unit, gives 1/m in 1/mₑ:

```
    0.604     0.152     0.124
    0.152     0.888     0.025
    0.124     0.025     0.232
```

Its principal masses are 1.0 along [1 2 0], 1.8 along (0.86, −0.43, 0.28) and 5.2 along (−0.30, 0.03, 0.95). The conductivity mass of grains side by side is their harmonic mean, 1.74 mₑ. The Fermi level lies 0.180 eV from the edge, inside the gap, where one parabolic band of free electrons would hold 2.41×10¹⁶ per cm³. The density-of-states mass is therefore (1.00×10¹⁷/2.41×10¹⁶)^(2/3) = 2.59 mₑ.

With four different tenths of the k-points left out of the fit, though never the two at the edges, the conductivity mass is 1.748, 1.769, 1.772 and 1.777. Its largest change, 0.036 mₑ, is taken as the error from the sampling. BoltzTraP2's four fits and sums, for both carriers, took 14 s on 4 CPUs (AMD EPYC).

Hotter carriers reach further from the edge, where a band is no longer a parabola and other valleys begin:

| Carriers | T (K) | Lightest | Middle | Heaviest | Conductivity mass | Density-of-states mass |
| --- | --- | --- | --- | --- | --- | --- |
| holes | 300 | 1.90 | 5.65 | 29.2 | 4.08 | 6.86 |
| holes | 600 | 3.12 | 8.87 | over 30 | 6.51 | 6.10 |
| holes | 900 | 4.69 | 12.7 | over 30 | 9.50 | 5.58 |
| electrons | 300 | 1.04 | 1.76 | 5.16 | 1.74 | 2.59 |
| electrons | 600 | 1.29 | 2.23 | 5.45 | 2.13 | 2.60 |
| electrons | 900 | 1.63 | 2.90 | 5.96 | 2.67 | 2.72 |

#### Polarons

A carrier in a polar crystal polarises the ions round it, and drags that cloud along. The coupling comes from the gap between the electronic permittivity ε∞ and the static one ε₀, which were calculated with the infrared response:

```
    6.380     0.142     0.415
    0.142     4.611     0.301
    0.415     0.301     5.618
```

```
   12.130     0.195     0.903
    0.195     9.219     0.799
    0.903     0.799     9.763
```

For long waves along x, y and z the longitudinal modes are the zeros of ε(ω), and each contributes a part of 1/ε∞ − 1/ε₀, here divided by three for the mean over the directions. The strongest are:

| Wave along | Energy (meV) | Frequency (THz) | Part of 1/ε∞ − 1/ε₀ |
| --- | --- | --- | --- |
| z | 8.1 | 1.96 | 0.0139 |
| y | 5.8 | 1.40 | 0.0136 |
| x | 5.0 | 1.21 | 0.0086 |
| y | 7.1 | 1.71 | 0.0065 |
| x | 4.5 | 1.10 | 0.0064 |
| y | 12.8 | 3.08 | 0.0056 |
| y | 10.3 | 2.50 | 0.0027 |
| z | 12.6 | 3.04 | 0.0025 |
| z | 42.4 | 10.26 | 0.0023 |
| y | 41.4 | 10.01 | 0.0021 |
| z | 10.2 | 2.48 | 0.0021 |
| y | 11.7 | 2.83 | 0.0017 |
| x | 6.9 | 1.67 | 0.0017 |
| x | 41.5 | 10.02 | 0.0016 |
| x | 10.3 | 2.48 | 0.0015 |
| x | 15.5 | 3.75 | 0.0011 |
| x | 11.6 | 2.80 | 0.0009 |
| y | 14.6 | 3.54 | 0.0009 |
| y | 16.5 | 4.00 | 0.0008 |
| x | 14.7 | 3.56 | 0.0008 |
| z | 3.8 | 0.93 | 0.0008 |
| z | 37.1 | 8.97 | 0.0006 |
| y | 3.8 | 0.93 | 0.0005 |
| z | 4.8 | 1.17 | 0.0005 |
| z | 15.4 | 3.73 | 0.0005 |
| y | 21.4 | 5.16 | 0.0004 |
| x | 32.3 | 7.81 | 0.0004 |
| x | 21.4 | 5.17 | 0.0004 |
| z | 20.4 | 4.94 | 0.0004 |
| z | 21.4 | 5.16 | 0.0003 |

All of them add up to 0.0861. They are replaced by the one phonon that a slow carrier would absorb as often, which is 8.6 meV at 300 K.

For holes, with their conductivity mass at 300 K, Fröhlich's coupling is α = (1/ε∞ − 1/ε₀) √(m Ry/ħω) = 0.0861 × √(4.08 × 13.606/0.0086) = 6.91. Feynman's model ties the carrier by a spring to a second particle that stands for the cloud, and chooses its two frequencies v and w, in units of ω, to make the energy least. At 0 K they are 5.68 and 1.63, which binds the polaron by 68.7 meV. At 300 K the free energy is least for 26.16 and 15.73. The length √(ħ/mω) is 14.7 Å, so the radius is 14.7 × √(3v/(2(v² − w²))) = 4.4 Å. That is under 5 Å, no more than a few bonds, so the continuum fails: its binding isn't to be believed, and its mass and mobility aren't given. Such a carrier is likely to trap itself on one site and move by hopping.

For electrons, with their conductivity mass at 300 K, Fröhlich's coupling is α = (1/ε∞ − 1/ε₀) √(m Ry/ħω) = 0.0861 × √(1.74 × 13.606/0.0086) = 4.52. Feynman's model ties the carrier by a spring to a second particle that stands for the cloud, and chooses its two frequencies v and w, in units of ω, to make the energy least. At 0 K they are 3.83 and 2.26, which binds the polaron by 41.8 meV. At 300 K the free energy is least for 23.35 and 17.20. The length √(ħ/mω) is 22.6 Å, so the radius is 22.6 × √(3v/(2(v² − w²))) = 8.5 Å. That is only a few atoms, so the continuum is marginal. The mass rises by a factor of about (v/w)² = 1.84, and Hellwarth and Biaggio's formula gives a mobility of 4.0 cm²/(V s).

| Carriers | T (K) | Phonon (meV) | α | v | w | Radius (Å) | Mobility (cm²/(V s)) |
| --- | --- | --- | --- | --- | --- | --- | --- |
| holes | 300 | 8.6 | 6.91 | 26.16 | 15.73 | 4.4 | none |
| holes | 600 | 8.6 | 6.92 | 47.48 | 33.91 | 3.7 | none |
| holes | 900 | 8.6 | 6.93 | 68.61 | 52.53 | 3.4 | none |
| electrons | 300 | 8.6 | 4.52 | 23.35 | 17.20 | 8.5 | 4.0 |
| electrons | 600 | 8.6 | 4.52 | 44.13 | 35.83 | 7.1 | 3.2 |
| electrons | 900 | 8.6 | 4.53 | 64.78 | 54.81 | 6.5 | 2.8 |

The model takes one round, parabolic band, with its mass at 300 K in every row, and one phonon, and leaves out the short-range pull of the lattice, which can trap a carrier even where the radius is large. Unlike the Boltzmann solver below, it allows for a collision that only deflects a carrier slightly, and doesn't follow hot carriers into other parts of the bands.

#### Deformation potentials

A sound wave scatters a carrier by moving its level. So the cell was stretched and sheared by ±1% in each of the six ways, which takes 12 distinct runs, and every level was followed on a 4×4×3 mesh, without spin–orbit coupling. The atoms shift with each strain, as they would in a sound wave, by the linear response of the potential PET-MAD, at most 0.020 Å here. Without rVV10 the cell isn't quite at rest, so a strain can lower the energy. A periodic cell has no vacuum to measure from, so levels are measured from the mean electrostatic potential at the atoms' cores. The table has the highest valence and lowest conduction levels on that mesh.

For the unstrained cell VASP printed:

```
       N       E                     dE             d eps       ncg     rms          rms(c)
DAV:   1    -0.265382122443E+03   -0.26538E+03   -0.33364E+00  7169   0.186E+01    0.343E+00
DAV:   2    -0.265220010751E+03    0.16211E+00   -0.68856E-01  9056   0.123E+01    0.207E+00
DAV:   3    -0.265227533320E+03   -0.75226E-02   -0.99759E-02  8193   0.244E+00    0.157E+00
DAV:   4    -0.265232544924E+03   -0.50116E-02   -0.39418E-02 10104   0.189E+00    0.408E-01
DAV:   5    -0.265229604770E+03    0.29402E-02   -0.83038E-03  7817   0.123E+00    0.244E-01
DAV:   6    -0.265229689352E+03   -0.84582E-04   -0.36456E-03  9688   0.389E-01    0.653E-02
DAV:   7    -0.265229696898E+03   -0.75458E-05   -0.28751E-04  6880   0.172E-01    0.305E-02
DAV:   8    -0.265229703511E+03   -0.66133E-05   -0.26331E-05  3224   0.510E-02    0.152E-02
DAV:   9    -0.265229706891E+03   -0.33802E-05   -0.14818E-05  3224   0.418E-02    0.465E-03
DAV:  10    -0.265229707075E+03   -0.18416E-06   -0.76066E-06  3224   0.305E-02
   1 F= -.26522971E+03 E0= -.26522971E+03  d E =-.373526E-37
```

Its potentials at the cores, in eV, are Cl −150.5101, Cl −151.4333, Cl −151.5348, Cl −151.3646, Cl −150.5101, Cl −151.3646, Cl −150.4123, Cl −150.4123, Cl −151.4333, Cl −151.5348, Pd −99.9573, Pd −99.9573, Pd −100.0116, Pd −100.0116, Tl −55.3546 and Tl −55.3546. A shift in the table is the change in a level less the change in their mean.

| Strain | Energy change (meV) | Core potential (eV) | Valence top (eV) | Conduction bottom (eV) | Top's shift (meV) | Bottom's shift (meV) |
| --- | --- | --- | --- | --- | --- | --- |
| none | 0.0 | −126.3223 | 2.1962 | 3.3015 | 0.0 | 0.0 |
| +xx | −21.8 | −126.4067 | 2.0949 | 3.1979 | −16.9 | −19.2 |
| −xx | 33.3 | −126.2360 | 2.3006 | 3.4060 | +18.1 | +18.2 |
| +yy | −21.8 | −126.4069 | 2.1065 | 3.2164 | −5.2 | −0.6 |
| −yy | 32.5 | −126.2358 | 2.2882 | 3.3886 | +5.5 | +0.6 |
| +zz | −21.3 | −126.4054 | 2.1020 | 3.2121 | −11.1 | −6.3 |
| −zz | 32.9 | −126.2372 | 2.2932 | 3.3928 | +11.9 | +6.2 |
| +yz | 0.8 | −126.3222 | 2.1944 | 3.2986 | −2.0 | −3.1 |
| −yz | 1.7 | −126.3222 | 2.1983 | 3.3045 | +1.9 | +2.8 |
| +xz | 2.0 | −126.3226 | 2.2054 | 3.2952 | +9.5 | −6.0 |
| −xz | 2.0 | −126.3216 | 2.1877 | 3.3081 | −9.3 | +5.8 |
| +xy | 0.7 | −126.3234 | 2.1910 | 3.2977 | −4.1 | −2.7 |
| −xy | 1.8 | −126.3208 | 2.2020 | 3.3056 | +4.3 | +2.6 |

A deformation potential is the size of a level's shift over the strain, averaged over both signs. AMSET takes each level's own. To sum them up, each level counts by exp(−ΔE/30 meV), where ΔE is its distance from the edge. These levels have 89% of the weight at the holes' edge, with their potentials in eV:

| Level | k | ΔE (meV) | Weight | xx | yy | zz | yz | xz | xy |
| --- | --- | --- | --- | --- | --- | --- | --- | --- | --- |
| V1 | (0.5, 0.5, 0.333) | 0 | 0.097 | 1.75 | 0.53 | 1.15 | 0.19 | 0.94 | 0.42 |
| V1 | (0.5, 0.5, −0.333) | 0 | 0.097 | 1.75 | 0.53 | 1.15 | 0.19 | 0.94 | 0.42 |
| V1 | (0.5, 0.25, 0.333) | 5 | 0.082 | 1.71 | 0.43 | 0.97 | 0.05 | 0.46 | 0.88 |
| V1 | (0.5, −0.25, −0.333) | 5 | 0.082 | 1.71 | 0.43 | 0.97 | 0.05 | 0.46 | 0.88 |
| V1 | (0.5, 0.25, −0.333) | 6 | 0.078 | 1.74 | 0.48 | 0.90 | 0.10 | 0.93 | 0.50 |
| V1 | (0.5, −0.25, 0.333) | 6 | 0.078 | 1.74 | 0.48 | 0.90 | 0.10 | 0.93 | 0.50 |
| V1 | (0.5, 0, 0.333) | 12 | 0.066 | 1.70 | 0.46 | 0.68 | 0.19 | 0.44 | 1.02 |
| V1 | (0.5, 0, −0.333) | 12 | 0.066 | 1.70 | 0.46 | 0.68 | 0.19 | 0.44 | 1.02 |
| V1 | (0.25, 0.25, 0.333) | 19 | 0.051 | 1.79 | 0.84 | 1.02 | 0.12 | 0.68 | 0.81 |
| V1 | (−0.25, −0.25, −0.333) | 19 | 0.051 | 1.79 | 0.84 | 1.02 | 0.12 | 0.68 | 0.81 |
| V1 | (0.25, 0.5, 0.333) | 22 | 0.046 | 1.61 | 0.88 | 1.22 | 0.26 | 0.83 | 0.49 |
| V1 | (−0.25, 0.5, −0.333) | 22 | 0.046 | 1.61 | 0.88 | 1.22 | 0.26 | 0.83 | 0.49 |
| V1 | (0.25, −0.25, 0.333) | 59 | 0.014 | 1.51 | 0.51 | 1.00 | 0.08 | 0.81 | 0.70 |
| V1 | (−0.25, 0.25, −0.333) | 59 | 0.014 | 1.51 | 0.51 | 1.00 | 0.08 | 0.81 | 0.70 |
| V1 | (0.25, 0.5, 0) | 61 | 0.013 | 1.59 | 0.75 | 1.33 | 0.17 | 0.53 | 0.72 |
| V1 | (−0.25, 0.5, 0) | 61 | 0.013 | 1.59 | 0.75 | 1.33 | 0.17 | 0.53 | 0.72 |

The mean over all the levels is:

```
    1.68     0.69     0.69
    0.69     0.55     0.14
    0.69     0.14     1.01
```

These levels have 99% of the weight at the electrons' edge, with their potentials in eV:

| Level | k | ΔE (meV) | Weight | xx | yy | zz | yz | xz | xy |
| --- | --- | --- | --- | --- | --- | --- | --- | --- | --- |
| C1 | (0.5, 0.5, 0.333) | 0 | 0.428 | 1.87 | 0.06 | 0.62 | 0.29 | 0.59 | 0.27 |
| C1 | (0.5, 0.5, −0.333) | 0 | 0.428 | 1.87 | 0.06 | 0.62 | 0.29 | 0.59 | 0.27 |
| C1 | (0.5, 0.5, 0) | 53 | 0.073 | 1.60 | 0.07 | 0.31 | 0.07 | 0.07 | 0.37 |
| C1 | (0.25, 0.5, 0) | 108 | 0.012 | 1.37 | 0.04 | 0.48 | 0.04 | 0.33 | 0.57 |
| C1 | (−0.25, 0.5, 0) | 108 | 0.012 | 1.37 | 0.04 | 0.48 | 0.04 | 0.33 | 0.57 |
| C1 | (0.25, 0.5, −0.333) | 110 | 0.011 | 1.56 | 0.16 | 1.05 | 0.21 | 0.65 | 0.41 |
| C1 | (−0.25, 0.5, 0.333) | 110 | 0.011 | 1.56 | 0.16 | 1.05 | 0.21 | 0.65 | 0.41 |
| C1 | (0, 0.5, 0) | 111 | 0.011 | 0.70 | 0.50 | 0.64 | 0.10 | 0.45 | 0.70 |

The mean over all the levels is:

```
    1.82     0.29     0.55
    0.29     0.07     0.27
    0.55     0.27     0.61
```

#### Mobility from the Boltzmann equation

AMSET 0.6.0 sums each state's rate of scattering into all the others, weighted by the overlaps of their orbitals (from the strained runs' mesh, without spin–orbit coupling), and then solves the Boltzmann equation with each state's own time. It counts polar optical phonons, from the permittivities and the one effective phonon above; sound waves, from the deformation potentials and the elastic constants; and ionised dopants, screened by the carriers. The carriers aren't allowed to screen the phonons' fields. To shorten its table of energies, AMSET is given a gap of 25 kT at most, which shows in the Fermi levels that it prints and lets heat excite too many carriers. That can spoil the conductivity and the Seebeck coefficient of the lightest doping, of which only the mobility is used. The elastic constants from the calculation of the elasticity, in GPa, were:

```
   44.7    14.8    20.0     2.1    -0.3     4.8
   14.8    36.5    18.2    -2.0     1.9    -0.5
   20.0    18.2    44.1     7.9     3.6     0.7
    2.1    -2.0     7.9     8.2    -0.2     0.4
   -0.3     1.9     3.6    -0.2    15.6     2.5
    4.8    -0.5     0.7     0.4     2.5     6.8
```

For electrons at 300 K the rates were summed on a 19×19×13 mesh. Its first doping is so light that it stands for the pure crystal, and a negative one means electrons. AMSET printed:

```
DOS parameters:
  ├── emin: -0.21 eV
  ├── emax: 1.22 eV
  ├── dos weight: 2
  └── n points: 330
Generating tetrahedral DOS:
  └── time: 0.4484 s
Intrinsic DOS Fermi level: 0.3231 eV
Calculated Fermi levels:
  conc [cm⁻³]    temp [K]    E_fermi [eV]
-------------  ----------  --------------
    -1.00e+15         300          0.3583
    -3.00e+17         300          0.4969
    -1.00e+18         300          0.5281
    -3.00e+18         300          0.5567
    -1.00e+19         300          0.5885
    -3.00e+19         300          0.6187
    -1.00e+20         300          0.6561
    -3.00e+20         300          0.7021
    -1.00e+21         300          0.7840
Calculated Fermi–Dirac cut-offs:
  ├── min: -0.114 eV
  └── max: 1.019 eV
Scattering mechanisms to be calculated: ADP, IMP, POP
Initializing deformation potential interpolator
Inverse screening length (β) and impurity concentration (Nᵢᵢ):
  conc [cm⁻³]    temp [K]    β² [a₀⁻²]    Nᵢᵢ [cm⁻³]
-------------  ----------  -----------  ------------
    -1.00e+15         300     3.44e-07      1.00e+15
    -3.00e+17         300     5.66e-05      3.00e+17
    -1.00e+18         300     1.88e-04      1.00e+18
    -3.00e+18         300     5.61e-04      3.00e+18
    -1.00e+19         300     1.83e-03      1.00e+19
    -3.00e+19         300     5.13e-03      3.00e+19
    -1.00e+20         300     1.40e-02      1.00e+20
    -3.00e+20         300     2.86e-02      3.00e+20
    -1.00e+21         300     5.51e-02      1.00e+21
Initializing POP scattering
  ├── average N_po: 2.5337
  ├── ω_po: 13.07 2π THz
  └── ħω: 0.0086 eV
Forking 16 processes to calculate scattering
  └── time: 0.9858 s
Scattering information:
  └── # ir k-points: 2347
Calculating rates for spin-up band 1
  ├── # k-points within Fermi–Dirac cut-offs: 4052
  └── time: 400.2749 s
Calculating rates for spin-up band 2
  ├── # k-points within Fermi–Dirac cut-offs: 4432
  └── time: 592.4239 s
Calculating rates for spin-up band 3
  ├── # k-points within Fermi–Dirac cut-offs: 2510
  └── time: 384.1431 s
Calculating rates for spin-up band 4
  ├── # k-points within Fermi–Dirac cut-offs: 0
  └── time: 0.0019 s
Calculating rates for spin-up band 5
  ├── # k-points within Fermi–Dirac cut-offs: 0
  └── time: 0.0012 s
Interpolating missing scattering rates
  └── time: 0.1004 s
Filling scattering rates [s⁻¹] outside FD cutoffs with:
  conc [cm⁻³]    temp [K]       ADP       IMP       POP
-------------  ----------  --------  --------  --------
    -1.00e+15         300  1.37e+13  1.33e+11  5.19e+14
    -3.00e+17         300  1.37e+13  3.15e+12  5.19e+14
    -1.00e+18         300  1.37e+13  5.93e+12  5.19e+14
    -3.00e+18         300  1.37e+13  1.07e+13  5.19e+14
    -1.00e+19         300  1.37e+13  2.01e+13  5.19e+14
    -3.00e+19         300  1.37e+13  3.30e+13  5.19e+14
    -1.00e+20         300  1.37e+13  5.20e+13  5.19e+14
    -3.00e+20         300  1.37e+13  8.05e+13  5.19e+14
    -1.00e+21         300  1.37e+13  1.30e+14  5.19e+14
Calculating conductivity, Seebeck, and electronic thermal conductivity
  └── time: 0.4186 s
Calculating overall mobility
  └── time: 0.3899 s
Average conductivity (σ), Seebeck (S) and mobility (μ) results:
  conc [cm⁻³]    temp [K]    σ [S/m]    S [µV/K]    μ [cm²/Vs]
-------------  ----------  ---------  ----------  ------------
    -1.00e+15         300   6.39e-02   -8.94e+02           2.7
    -3.00e+17         300   1.26e+01   -7.01e+02           2.6
    -1.00e+18         300   4.13e+01   -5.98e+02           2.6
    -3.00e+18         300   1.22e+02   -5.04e+02           2.5
    -1.00e+19         300   3.95e+02   -4.02e+02           2.5
    -3.00e+19         300   1.15e+03   -3.09e+02           2.4
    -1.00e+20         300   3.66e+03   -2.10e+02           2.3
    -3.00e+20         300   1.00e+04   -1.30e+02           2.1
    -1.00e+21         300   2.60e+04   -6.36e+01           1.6
```

Without the dopants' scattering, the mobility that it returned for the pure crystal is, in cm²/(V s):

```
    2.75     0.91     0.57
    0.91     4.22     0.18
    0.57     0.18     1.02
```

Its mean is 2.67, and a coarser mesh of 15×15×11 gives 2.87. Single entries are less sure, and any that symmetry forbids come from the mesh. By how much the mobility falls as each cause's rates rise, the scattering is 99% by polar optical phonons and 1% by sound waves' deformation of the bands. With a mass of 1.74 mₑ the time between collisions is τ = μm/e = 2.6 fs. The thermal speed √(3kT/m) is 0.89 Å/fs, so the free path is 2.3 Å. That is no more than an atomic spacing, so the Boltzmann equation has failed here, and the value shows only that the mobility is low. AMSET's two meshes together took 1915 s on 16 CPUs (AMD EPYC).

| Electrons per cm³ | Fermi level into the band (eV) | μ xx | μ yy | μ zz | Mean μ | Mean without the dopants' scattering |
| --- | --- | --- | --- | --- | --- | --- |
| 3×10¹⁷ | −0.149 | 2.70 | 4.14 | 0.999 | 2.61 | 2.67 |
| 10¹⁸ | −0.118 | 2.67 | 4.08 | 0.985 | 2.58 | 2.66 |
| 3×10¹⁸ | −0.090 | 2.62 | 4.01 | 0.966 | 2.53 | 2.66 |
| 10¹⁹ | −0.058 | 2.56 | 3.90 | 0.940 | 2.47 | 2.65 |
| 3×10¹⁹ | −0.028 | 2.49 | 3.78 | 0.914 | 2.39 | 2.62 |
| 10²⁰ | +0.010 | 2.38 | 3.60 | 0.872 | 2.29 | 2.54 |
| 3×10²⁰ | +0.056 | 2.14 | 3.32 | 0.807 | 2.09 | 2.38 |
| 10²¹ | +0.138 | 1.42 | 2.66 | 0.792 | 1.62 | 1.95 |

For electrons at 600 K the rates were summed on a 15×15×11 mesh. Its first doping is so light that it stands for the pure crystal, and a negative one means electrons. AMSET printed:

```
Average conductivity (σ), Seebeck (S) and mobility (μ) results:
  conc [cm⁻³]    temp [K]    σ [S/m]    S [µV/K]    μ [cm²/Vs]
-------------  ----------  ---------  ----------  ------------
    -1.00e+15         600   5.07e-02   -8.66e+02           1.1
    -3.00e+17         600   5.28e+00   -7.86e+02           1.1
    -1.00e+18         600   1.75e+01   -6.83e+02           1.1
    -3.00e+18         600   5.20e+01   -5.89e+02           1.1
    -1.00e+19         600   1.70e+02   -4.86e+02           1.1
    -3.00e+19         600   4.99e+02   -3.92e+02           1.0
    -1.00e+20         600   1.60e+03   -2.91e+02           1.0
    -3.00e+20         600   4.44e+03   -2.01e+02           0.9
    -1.00e+21         600   1.20e+04   -1.11e+02           0.8
```

Without the dopants' scattering, the mobility that it returned for the pure crystal is, in cm²/(V s):

```
    1.06     0.30     0.23
    0.30     1.77     0.13
    0.23     0.13     0.49
```

Its mean is 1.11, and a coarser mesh of 13×13×9 gives 1.12. By how much the mobility falls as each cause's rates rise, the scattering is 98% by polar optical phonons and 2% by sound waves' deformation of the bands. With a mass of 2.13 mₑ the time between collisions is τ = μm/e = 1.3 fs. The thermal speed √(3kT/m) is 1.1 Å/fs, so the free path is 1.5 Å. That is no more than an atomic spacing, so the Boltzmann equation has failed here, and the value shows only that the mobility is low. AMSET's two meshes together took 1205 s on 16 CPUs (AMD EPYC).

| Electrons per cm³ | Fermi level into the band (eV) | μ xx | μ yy | μ zz | Mean μ | Mean without the dopants' scattering |
| --- | --- | --- | --- | --- | --- | --- |
| 3×10¹⁷ | −0.355 | 1.05 | 1.76 | 0.488 | 1.10 | 1.11 |
| 10¹⁸ | −0.292 | 1.04 | 1.75 | 0.485 | 1.09 | 1.11 |
| 3×10¹⁸ | −0.236 | 1.03 | 1.73 | 0.480 | 1.08 | 1.11 |
| 10¹⁹ | −0.173 | 1.02 | 1.71 | 0.472 | 1.06 | 1.10 |
| 3×10¹⁹ | −0.115 | 0.989 | 1.66 | 0.463 | 1.04 | 1.10 |
| 10²⁰ | −0.049 | 0.941 | 1.60 | 0.451 | 0.996 | 1.07 |
| 3×10²⁰ | +0.019 | 0.850 | 1.48 | 0.440 | 0.923 | 1.01 |
| 10²¹ | +0.116 | 0.624 | 1.20 | 0.430 | 0.752 | 0.837 |

For electrons at 900 K the rates were summed on a 15×15×11 mesh. Its first doping is so light that it stands for the pure crystal, and a negative one means electrons. AMSET printed:

```
Average conductivity (σ), Seebeck (S) and mobility (μ) results:
  conc [cm⁻³]    temp [K]    σ [S/m]    S [µV/K]    μ [cm²/Vs]
-------------  ----------  ---------  ----------  ------------
    -1.00e+15         900   4.19e-02   -8.78e+02           0.6
    -3.00e+17         900   2.72e+00   -8.32e+02           0.6
    -1.00e+18         900   9.04e+00   -7.28e+02           0.6
    -3.00e+18         900   2.70e+01   -6.34e+02           0.6
    -1.00e+19         900   8.88e+01   -5.30e+02           0.6
    -3.00e+19         900   2.61e+02   -4.36e+02           0.5
    -1.00e+20         900   8.40e+02   -3.33e+02           0.5
    -3.00e+20         900   2.37e+03   -2.40e+02           0.5
    -1.00e+21         900   6.67e+03   -1.41e+02           0.4
```

Without the dopants' scattering, the mobility that it returned for the pure crystal is, in cm²/(V s):

```
    0.50     0.13     0.13
    0.13     0.90     0.09
    0.13     0.09     0.31
```

Its mean is 0.570, and a coarser mesh of 11×11×9 gives 0.593. By how much the mobility falls as each cause's rates rise, the scattering is 98% by polar optical phonons and 2% by sound waves' deformation of the bands. With a mass of 2.67 mₑ the time between collisions is τ = μm/e = 0.86 fs. The thermal speed √(3kT/m) is 1.2 Å/fs, so the free path is 1.1 Å. That is no more than an atomic spacing, so the Boltzmann equation has failed here, and the value shows only that the mobility is low. AMSET's two meshes together took 1226 s on 16 CPUs (AMD EPYC).

| Electrons per cm³ | Fermi level into the band (eV) | μ xx | μ yy | μ zz | Mean μ | Mean without the dopants' scattering |
| --- | --- | --- | --- | --- | --- | --- |
| 3×10¹⁷ | −0.587 | 0.502 | 0.895 | 0.303 | 0.567 | 0.570 |
| 10¹⁸ | −0.493 | 0.499 | 0.892 | 0.302 | 0.564 | 0.570 |
| 3×10¹⁸ | −0.408 | 0.496 | 0.887 | 0.300 | 0.561 | 0.569 |
| 10¹⁹ | −0.315 | 0.489 | 0.876 | 0.296 | 0.554 | 0.568 |
| 3×10¹⁹ | −0.228 | 0.479 | 0.860 | 0.292 | 0.544 | 0.566 |
| 10²⁰ | −0.132 | 0.459 | 0.829 | 0.285 | 0.524 | 0.556 |
| 3×10²⁰ | −0.039 | 0.423 | 0.776 | 0.279 | 0.493 | 0.530 |
| 10²¹ | +0.080 | 0.335 | 0.647 | 0.267 | 0.416 | 0.455 |

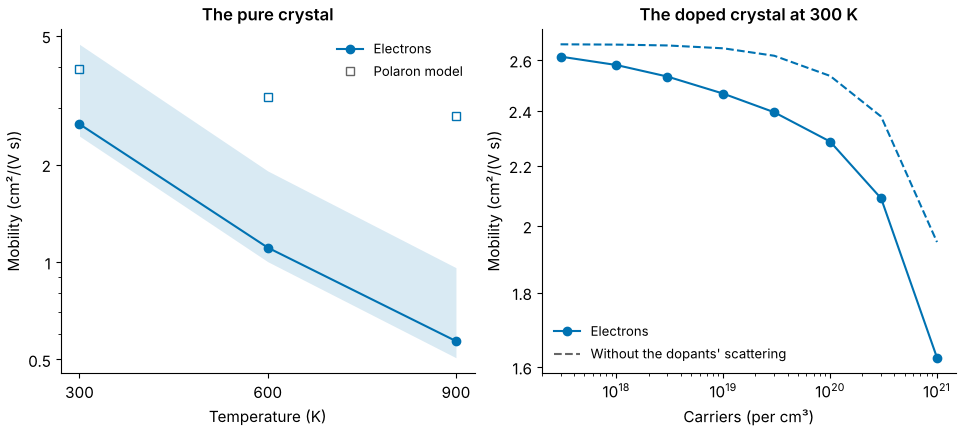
The mobility of electrons in state S1 of TlPd2Cl5, from the Boltzmann equation with calculated scattering rates. Lines are means over the three directions, and the shading on the left runs from the worst direction to the best, leaving out any along which the mass is over 3 at 300 K. Open squares are the polaron model's values, which count polar phonons alone and keep the mass at 300 K. On the right each carrier comes from one singly charged dopant. The free path is too short for the Boltzmann equation for electrons at 300, 600 and 900 K.

#### Rates of scattering

A carrier can emit a polar phonon only once it has that much energy, so that rate steps up there. Dopants scatter slow carriers most.

At 300 K AMSET returned these rates for electrons, per ps, averaged over the states in each range of energy. The dopants' are for 10¹⁹ per cm³.

| Energy from the edge (eV) | States | Deformation | Dopants | Polar phonons |
| --- | --- | --- | --- | --- |
| 0.005 | 18 | 0.924 | 77.5 | 340 |
| 0.014 | 36 | 2.60 | 116 | 387 |
| 0.024 | 38 | 3.25 | 53.0 | 485 |
| 0.034 | 48 | 3.51 | 38.0 | 470 |
| 0.045 | 52 | 3.36 | 27.7 | 432 |
| 0.053 | 40 | 4.31 | 24.7 | 432 |
| 0.063 | 52 | 4.21 | 38.3 | 425 |
| 0.072 | 70 | 4.46 | 21.5 | 420 |
| 0.083 | 54 | 4.59 | 18.0 | 408 |
| 0.092 | 68 | 4.87 | 16.0 | 400 |
| 0.102 | 64 | 5.14 | 16.9 | 401 |
| 0.111 | 86 | 5.64 | 21.2 | 400 |
| 0.121 | 106 | 6.68 | 43.9 | 425 |
| 0.131 | 96 | 6.57 | 25.9 | 454 |
| 0.141 | 90 | 6.70 | 17.1 | 420 |
| 0.150 | 116 | 6.29 | 14.9 | 419 |
| 0.160 | 110 | 6.39 | 11.9 | 398 |
| 0.169 | 68 | 6.82 | 9.84 | 386 |
| 0.179 | 126 | 6.43 | 9.54 | 384 |
| 0.189 | 136 | 6.19 | 8.91 | 384 |
| 0.199 | 132 | 7.36 | 33.2 | 361 |
| 0.209 | 142 | 7.70 | 24.5 | 404 |
| 0.218 | 170 | 8.07 | 20.0 | 416 |
| 0.228 | 146 | 8.25 | 16.6 | 413 |

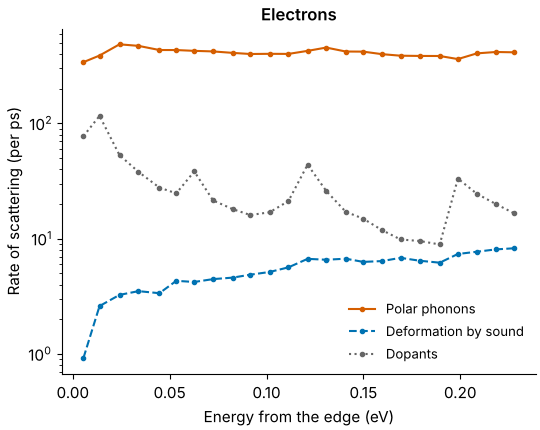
The rates at which electrons in state S1 of TlPd2Cl5 are scattered at 300 K, by cause, averaged over the states at each energy. The dopants' rate is for the doping that the table gives.

#### The undoped crystal, and its dopants

A band holds carriers as N = 2(m kT/2πħ²)^(3/2) levels at its edge would, with m the density-of-states mass above. Heat then excites nᵢ = √(N_c N_v) exp(−E_g/2kT) of each kind. The gap is 1.076 + 1.529 = 2.605 eV, with the correction from the dielectric-dependent hybrid of r²SCAN, and is kept at its value for atoms at rest. Hybrids differ in how much exact exchange they mix in, and so in the gap. In the calculation of this polymorph's optics, HSE06 widens it by 2.283 − 1.073 = 1.210 eV. That would multiply nᵢ at 300 K by exp((1.529 − 1.210) eV/2kT), which is about 480, and shows how uncertain nᵢ is.

| T (K) | N_c (per cm³) | N_v (per cm³) | E_g/2kT | nᵢ (per cm³) | Fermi level above the valence top (eV) |
| --- | --- | --- | --- | --- | --- |
| 300 | 1.04×10²⁰ | 4.51×10²⁰ | 50.37 | 0.0288 | 1.321 |
| 600 | 2.98×10²⁰ | 1.07×10²¹ | 25.19 | 6.50×10⁹ | 1.335 |
| 900 | 5.86×10²⁰ | 1.72×10²¹ | 16.79 | 5.12×10¹³ | 1.344 |

A singly charged acceptor that kept the band's shape would hold one of its holes as a hydrogen atom does. With the mean static permittivity of 10.37, it is bound by 13.606 eV × 4.08/10.37² = 516 meV, at a radius of 0.529 Å × 10.37/4.08 = 1.3 Å. That is under 5 Å, too small for this picture, so the real level depends on the dopant and is likely to be deep.

A singly charged donor that kept the band's shape would hold one of its electrons as a hydrogen atom does. With the mean static permittivity of 10.37, it is bound by 13.606 eV × 1.74/10.37² = 220 meV, at a radius of 0.529 Å × 10.37/1.74 = 3.2 Å. That is under 5 Å, too small for this picture, so the real level depends on the dopant and is likely to be deep.

Doping fills the band, which moves the absorption edge up once the Fermi level is inside it, and the free carriers reflect light below their plasma energy ħ√((σ/τ)/(ε_vac ε∞)), where ε_vac is the vacuum's permittivity. Carriers with a mass over 3 are left out. With a mean ε∞ of 5.54, at 300 K:

| Carriers | Per cm³ | Fermi level into the band (eV) | Mean σ/τ (10¹⁶ S/(m s)) | Plasma energy (eV) |
| --- | --- | --- | --- | --- |
| electrons | 10¹⁸ | −0.120 | 1.62 | 0.0120 |
| electrons | 10¹⁹ | −0.060 | 16.1 | 0.0378 |
| electrons | 10²⁰ | +0.008 | 157 | 0.118 |
| electrons | 10²¹ | +0.138 | 1180 | 0.323 |

#### The Hall effect

With one kind of carrier alone, a Hall measurement gives n/r in place of the carriers' density n. With one time between collisions, the factor r is 1 for a single parabolic band, and departs from it where bands are warped or where light and heavy carriers conduct together. The sums were taken on a mesh of 77×75×55. For each carrier, S is the sum of v²(−∂f/∂E) along an axis, in 1/mₑ, and A is that of the slopes times the band's curvature in the plane of two axes, in 1/mₑ². For a field along axis 3, r₃ = A₁₂/(S₁S₂), and likewise for the others. None is given where the carriers would have to move along an axis with a mass over 3, since they would hop. A time that changes with energy would raise r.

For electrons, axes 1, 2 and 3 lie along [−1 −2 0], (−0.86, 0.43, −0.28) and (−0.30, 0.03, 0.95).

| T (K) | Per cm³ | S₁ | S₂ | S₃ | A₂₃ | A₁₃ | A₁₂ | r₃ |
| --- | --- | --- | --- | --- | --- | --- | --- | --- |
| 300 | 10¹⁷ | 0.9615 | 0.5681 | 0.1936 | 0.09012 | 0.1619 | 0.5458 | 1.00 |
| 300 | 10¹⁹ | 0.9586 | 0.5667 | 0.1930 | 0.08860 | 0.1600 | 0.5426 | 1.00 |
| 300 | 10²⁰ | 0.9315 | 0.5524 | 0.1882 | 0.07527 | 0.1441 | 0.5131 | 1.00 |
| 600 | 10¹⁷ | 0.7736 | 0.4496 | 0.1856 | 0.04010 | 0.09713 | 0.3601 | 1.04 |
| 600 | 10¹⁹ | 0.7714 | 0.4482 | 0.1855 | 0.03952 | 0.09638 | 0.3580 | 1.04 |
| 600 | 10²⁰ | 0.7517 | 0.4356 | 0.1848 | 0.03454 | 0.08988 | 0.3387 | 1.04 |
| 900 | 10¹⁷ | 0.6019 | 0.3458 | 0.1768 | 0.01972 | 0.06408 | 0.2324 | 1.12 |
| 900 | 10¹⁹ | 0.6004 | 0.3450 | 0.1768 | 0.01951 | 0.06376 | 0.2312 | 1.12 |
| 900 | 10²⁰ | 0.5874 | 0.3370 | 0.1762 | 0.01764 | 0.06092 | 0.2208 | 1.12 |

### Ordering S3

#### The bands

The cell, in Å, is the one relaxed in r²SCAN+rVV10, with 16 atoms. Tensors below are in its Cartesian frame, directions in square brackets are the nearest short multiples of its vectors, within 8°, and k-points are fractions of its reciprocal vectors.

```
    6.4440    -0.1044    -0.0087
    0.7815     6.7357     0.4958
    1.6138     3.1269     8.9901
```

The density was found in r²SCAN without spin–orbit coupling, in VASP, with plane waves to 500 eV on a 4×4×3 mesh. rVV10, which serves the forces, is left out.

VASP printed these iterations, with the energy, its change and the residuals:

```
       N       E                     dE             d eps       ncg     rms          rms(c)
DAV:   1    -0.265339544168E+03   -0.26534E+03   -0.31445E+00  7367   0.166E+01    0.317E+00
DAV:   2    -0.265227028982E+03    0.11252E+00   -0.57797E-01  9448   0.107E+01    0.199E+00
DAV:   3    -0.265232962558E+03   -0.59336E-02   -0.78533E-02  8559   0.218E+00    0.155E+00
DAV:   4    -0.265237941847E+03   -0.49793E-02   -0.35107E-02 10080   0.171E+00    0.432E-01
DAV:   5    -0.265235032606E+03    0.29092E-02   -0.89050E-03  8079   0.127E+00    0.212E-01
DAV:   6    -0.265235206342E+03   -0.17374E-03   -0.33525E-03  9320   0.344E-01    0.595E-02
DAV:   7    -0.265235197041E+03    0.93007E-05   -0.25923E-04  6904   0.171E-01    0.342E-02
DAV:   8    -0.265235202537E+03   -0.54961E-05   -0.31175E-05  3432   0.494E-02    0.160E-02
DAV:   9    -0.265235206939E+03   -0.44015E-05   -0.15658E-05  3432   0.413E-02    0.763E-03
DAV:  10    -0.265235206453E+03    0.48546E-06   -0.75394E-06  3432   0.282E-02
   1 F= -.26523521E+03 E0= -.26523521E+03  d E =-.106673-100
```

Transport needs the bands' slopes within a few kT of each edge, which a uniform mesh smooths over where a valley is narrow. So the levels were found on a 6×8×6 mesh, and its spacing was then halved, up to three times, wherever a band bends sharply near an edge. That gave 162 distinct k-points, 148 of them on the uniform mesh. 14 valence and 4 conduction bands come within 1.2 eV of the edges, and BoltzTraP2 fitted each by a Fourier series that reaches 97 Å in real space.

These are the levels in eV that VASP returned at the 160 k-points that come nearest to either edge, with the nearest first. V1 is the highest valence level and C1 the lowest conduction level.

| k | V3 | V2 | V1 | C1 | C2 | C3 |
| --- | --- | --- | --- | --- | --- | --- |
| (0.5, 0, 0.5) | 1.6860 | 1.8249 | 2.1993 | 3.6225 | 3.6651 | 3.9026 |
| (0.5, 0.5, 0) | 1.8040 | 1.9519 | 2.1990 | 3.2914 | 3.4777 | 3.9216 |
| (0.5, 0.5, 0.167) | 1.8008 | 1.9435 | 2.1775 | 3.2846 | 3.5214 | 3.8715 |
| (0.5, 0.375, −0.167) | 1.7962 | 1.9203 | 2.1936 | 3.3272 | 3.5472 | 3.8804 |
| (0.417, 0.5, −0.25) | 1.8047 | 1.9185 | 2.1299 | 3.2873 | 3.5148 | 3.8481 |
| (0.5, 0.125, −0.333) | 1.7109 | 1.8347 | 2.1923 | 3.5727 | 3.6718 | 3.8704 |
| (0.333, −0.25, 0.333) | 1.7541 | 1.8478 | 2.1892 | 3.6268 | 3.6489 | 3.8350 |
| (0.5, 0.25, −0.333) | 1.7690 | 1.8555 | 2.1875 | 3.4458 | 3.6593 | 3.8175 |
| (0.5, 0.25, −0.167) | 1.7628 | 1.8680 | 2.1863 | 3.4433 | 3.6329 | 3.8813 |
| (0.333, −0.375, 0.167) | 1.7902 | 1.8943 | 2.1859 | 3.4546 | 3.6545 | 3.7875 |
| (0.5, 0.375, 0) | 1.7938 | 1.9206 | 2.1855 | 3.3406 | 3.5247 | 3.9147 |
| (0.417, 0.5, −0.333) | 1.7986 | 1.9031 | 2.1114 | 3.2965 | 3.5590 | 3.7959 |
| (0.333, −0.375, 0.333) | 1.7919 | 1.8714 | 2.1823 | 3.5012 | 3.6666 | 3.7691 |
| (0.333, 0.5, 0.167) | 1.7719 | 1.9229 | 2.1818 | 3.3896 | 3.6365 | 3.7836 |
| (0.5, 0.125, 0.5) | 1.7070 | 1.8273 | 2.1815 | 3.5697 | 3.6850 | 3.8695 |
| (0.5, 0.5, 0.333) | 1.7936 | 1.9161 | 2.1324 | 3.3059 | 3.6242 | 3.7605 |
| (0.333, −0.125, 0.5) | 1.7162 | 1.8383 | 2.1707 | 3.5797 | 3.7663 | 3.8416 |
| (0.333, −0.125, 0.333) | 1.6999 | 1.8370 | 2.1704 | 3.6175 | 3.7478 | 3.8998 |
| (0.333, 0.5, 0) | 1.7737 | 1.9434 | 2.1703 | 3.3553 | 3.5252 | 3.8791 |
| (0.333, 0.375, 0) | 1.7584 | 1.9182 | 2.1688 | 3.3753 | 3.5718 | 3.8834 |
| (0.333, 0.438, −0.333) | 1.8238 | 1.8696 | 2.0992 | 3.3144 | 3.5062 | 3.8489 |
| (0.417, −0.438, −0.25) | 1.7990 | 1.9075 | 2.1152 | 3.3150 | 3.5379 | 3.8331 |
| (0.5, 0, 0.333) | 1.6935 | 1.8251 | 2.1647 | 3.6512 | 3.6668 | 3.8857 |
| (0.333, −0.25, 0.167) | 1.7642 | 1.8496 | 2.1639 | 3.5769 | 3.6951 | 3.8281 |
| (0.5, 0.375, −0.333) | 1.7997 | 1.9008 | 2.1637 | 3.3354 | 3.6237 | 3.7839 |
| (0.333, −0.25, 0.5) | 1.7700 | 1.8378 | 2.1608 | 3.5570 | 3.7067 | 3.7776 |
| (0.333, 0.5, −0.25) | 1.8118 | 1.8981 | 2.1048 | 3.3206 | 3.4878 | 3.8715 |
| (0.333, 0.5, −0.333) | 1.8182 | 1.8723 | 2.0963 | 3.3212 | 3.5182 | 3.8326 |
| (0.333, 0, 0.5) | 1.7122 | 1.8237 | 2.1582 | 3.5494 | 3.7648 | 3.8950 |
| (0.333, 0.5, 0.333) | 1.7726 | 1.8830 | 2.1553 | 3.4352 | 3.6801 | 3.7536 |
| (0.417, −0.438, −0.333) | 1.7843 | 1.8983 | 2.1025 | 3.3266 | 3.5837 | 3.7790 |
| (0.333, 0.375, 0.167) | 1.7635 | 1.8802 | 2.1535 | 3.4260 | 3.6879 | 3.7903 |
| (0.5, 0.125, −0.167) | 1.7192 | 1.8408 | 2.1531 | 3.5718 | 3.7033 | 3.8820 |
| (0.333, 0.375, −0.333) | 1.8026 | 1.8694 | 2.1050 | 3.3301 | 3.5149 | 3.8642 |
| (0.333, 0.438, −0.417) | 1.8025 | 1.8612 | 2.0943 | 3.3315 | 3.5503 | 3.8030 |
| (0.5, 0.25, 0) | 1.7651 | 1.8717 | 2.1490 | 3.4599 | 3.6298 | 3.8947 |
| (0.333, 0.25, −0.167) | 1.7466 | 1.8603 | 2.1486 | 3.4286 | 3.6089 | 3.9180 |
| (0.333, 0.5, −0.167) | 1.7899 | 1.9249 | 2.1250 | 3.3322 | 3.4767 | 3.8945 |
| (0.333, −0.375, 0) | 1.7946 | 1.8975 | 2.1480 | 3.4282 | 3.5691 | 3.8749 |
| (0.333, 0.375, −0.167) | 1.7538 | 1.9204 | 2.1451 | 3.3447 | 3.5020 | 3.9090 |
| (0.5, 0.5, 0.5) | 1.7627 | 1.9045 | 2.1072 | 3.3365 | 3.6918 | 3.7726 |
| (0.5, 0.25, 0.5) | 1.7850 | 1.8342 | 2.1435 | 3.4678 | 3.7004 | 3.8040 |
| (0.333, 0.25, 0) | 1.7529 | 1.8436 | 2.1430 | 3.4750 | 3.6818 | 3.8852 |
| (0.5, 0.375, 0.167) | 1.7939 | 1.9080 | 2.1418 | 3.3481 | 3.5751 | 3.8504 |
| (0.333, 0.125, −0.333) | 1.7363 | 1.8173 | 2.1411 | 3.4983 | 3.6887 | 3.9110 |
| (0.333, −0.375, 0.5) | 1.7888 | 1.8561 | 2.1406 | 3.4542 | 3.6895 | 3.7088 |
| (0.333, 0.5, −0.417) | 1.7864 | 1.8718 | 2.1006 | 3.3405 | 3.5663 | 3.7828 |
| (0.333, 0, −0.333) | 1.7355 | 1.8273 | 2.1374 | 3.5680 | 3.7445 | 3.9020 |
| (0.333, −0.438, −0.25) | 1.8128 | 1.8837 | 2.0957 | 3.3484 | 3.5153 | 3.8586 |
| (0.333, −0.438, −0.333) | 1.8005 | 1.8719 | 2.0949 | 3.3507 | 3.5472 | 3.8167 |
| (0.333, 0.125, −0.167) | 1.7408 | 1.8185 | 2.1296 | 3.5348 | 3.7215 | 3.9201 |
| (0.333, 0.25, −0.333) | 1.7366 | 1.8456 | 2.1256 | 3.4061 | 3.5900 | 3.8908 |
| (0.167, −0.375, 0.333) | 1.7470 | 1.8181 | 2.1237 | 3.5212 | 3.7012 | 3.8446 |
| (0.333, 0, 0.333) | 1.7111 | 1.8222 | 2.1217 | 3.5943 | 3.7953 | 3.9046 |
| (0.333, 0.125, 0.5) | 1.7082 | 1.8148 | 2.1208 | 3.5004 | 3.7123 | 3.8829 |
| (0.25, 0.438, −0.333) | 1.8025 | 1.8510 | 2.0836 | 3.3601 | 3.4921 | 3.8814 |
| (0.25, 0.5, −0.333) | 1.8132 | 1.8314 | 2.0869 | 3.3608 | 3.5093 | 3.8710 |
| (0.333, −0.125, 0.167) | 1.7337 | 1.8332 | 2.1177 | 3.6802 | 3.7140 | 3.8954 |
| (0.333, −0.125, −0.333) | 1.7544 | 1.8283 | 2.1177 | 3.5836 | 3.7402 | 3.8414 |
| (0.25, 0.438, −0.417) | 1.7917 | 1.8246 | 2.0881 | 3.3643 | 3.5266 | 3.8507 |
| (0.167, 0.5, 0.333) | 1.7087 | 1.7897 | 2.1159 | 3.4722 | 3.6816 | 3.8049 |
| (0.167, −0.375, 0.5) | 1.7445 | 1.7806 | 2.1157 | 3.4379 | 3.6369 | 3.8846 |
| (0.5, 0.375, 0.5) | 1.7888 | 1.8823 | 2.1152 | 3.3735 | 3.7016 | 3.7593 |
| (0.333, 0.5, 0.5) | 1.7665 | 1.8733 | 2.1149 | 3.3772 | 3.6311 | 3.7291 |
| (0.25, 0.5, −0.417) | 1.7747 | 1.8296 | 2.0984 | 3.3661 | 3.5457 | 3.8376 |
| (0.333, 0.375, 0.333) | 1.7454 | 1.8559 | 2.1134 | 3.4525 | 3.7070 | 3.7675 |
| (0.5, 0.125, 0.333) | 1.7412 | 1.8163 | 2.1128 | 3.5945 | 3.7164 | 3.8351 |
| (0.167, 0.5, 0.167) | 1.7355 | 1.8514 | 2.1121 | 3.5589 | 3.7134 | 3.7474 |
| (0.167, −0.25, 0.5) | 1.7542 | 1.8270 | 2.1119 | 3.5103 | 3.7130 | 3.9095 |
| (0.167, −0.25, 0.333) | 1.7698 | 1.8529 | 2.1087 | 3.5902 | 3.7698 | 3.8797 |
| (0.333, −0.25, 0) | 1.7915 | 1.8462 | 2.1086 | 3.5501 | 3.6578 | 3.8782 |
| (0.5, 0.375, 0.333) | 1.7775 | 1.8901 | 2.1005 | 3.3732 | 3.6778 | 3.7444 |
| (0.333, 0.25, 0.167) | 1.7375 | 1.8213 | 2.1065 | 3.5299 | 3.7749 | 3.8128 |
| (0.333, 0.375, 0.5) | 1.7644 | 1.8546 | 2.0873 | 3.3768 | 3.6070 | 3.7783 |
| (0.167, 0.5, 0.5) | 1.7178 | 1.7803 | 2.1037 | 3.3949 | 3.5868 | 3.8728 |
| (0.167, −0.375, 0.167) | 1.7552 | 1.8628 | 2.1020 | 3.6146 | 3.7270 | 3.7776 |
| (0.333, −0.25, −0.333) | 1.7789 | 1.8293 | 2.0993 | 3.5139 | 3.6806 | 3.7938 |
| (0.333, 0.125, 0) | 1.7162 | 1.8063 | 2.0990 | 3.5899 | 3.7832 | 3.8818 |
| (0.167, 0.375, 0.167) | 1.7095 | 1.8008 | 2.0980 | 3.5779 | 3.7279 | 3.7797 |
| (0.333, −0.375, −0.167) | 1.8062 | 1.8808 | 2.0972 | 3.4040 | 3.5427 | 3.8760 |
| (0.5, 0, 0.167) | 1.7313 | 1.8185 | 2.0971 | 3.6681 | 3.7009 | 3.8682 |
| (0.5, 0.125, 0) | 1.7373 | 1.8386 | 2.0956 | 3.5906 | 3.7149 | 3.8728 |
| (0.333, 0, −0.167) | 1.7451 | 1.8151 | 2.0955 | 3.6110 | 3.7623 | 3.9074 |
| (0.167, −0.125, 0.5) | 1.7600 | 1.8509 | 2.0953 | 3.5653 | 3.7730 | 3.9372 |
| (0.333, −0.375, −0.333) | 1.7828 | 1.8636 | 2.0942 | 3.3984 | 3.5876 | 3.8029 |
| (0.5, 0.25, 0.167) | 1.7692 | 1.8637 | 2.0938 | 3.4796 | 3.6712 | 3.8218 |
| (0.167, 0.375, 0) | 1.7412 | 1.8768 | 2.0932 | 3.5402 | 3.6682 | 3.7946 |
| (0, 0.5, 0.5) | 1.7078 | 1.7165 | 2.0877 | 3.3957 | 3.5830 | 3.9643 |
| (0.167, 0.375, 0.333) | 1.6967 | 1.7739 | 2.0872 | 3.4896 | 3.6897 | 3.8028 |
| (0.167, 0.5, −0.333) | 1.7712 | 1.8088 | 2.0783 | 3.3950 | 3.5301 | 3.9059 |
| (0.167, 0.5, 0) | 1.7484 | 1.9110 | 2.0854 | 3.5267 | 3.6246 | 3.8016 |
| (0.167, −0.375, −0.333) | 1.7558 | 1.7830 | 2.0844 | 3.4330 | 3.6032 | 3.9155 |
| (0.333, 0.25, 0.5) | 1.7516 | 1.8235 | 2.0844 | 3.4356 | 3.6414 | 3.8342 |
| (0.5, 0.25, 0.333) | 1.7815 | 1.8401 | 2.0834 | 3.4904 | 3.7333 | 3.7598 |
| (0.167, −0.25, −0.333) | 1.7732 | 1.7825 | 2.0828 | 3.5061 | 3.6947 | 3.9384 |
| (0.167, 0.25, 0) | 1.7473 | 1.7898 | 2.0794 | 3.6112 | 3.7731 | 3.8120 |
| (0, 0.375, 0.5) | 1.7289 | 1.7559 | 2.0773 | 3.4296 | 3.6051 | 3.9647 |
| (0.167, −0.125, −0.333) | 1.7693 | 1.8192 | 2.0771 | 3.5654 | 3.7649 | 3.9644 |
| (0.167, 0.375, 0.5) | 1.7335 | 1.7896 | 2.0756 | 3.4233 | 3.5702 | 3.8838 |
| (0.167, 0.25, −0.167) | 1.7503 | 1.8434 | 2.0754 | 3.5360 | 3.6528 | 3.8938 |
| (0.167, −0.125, 0.333) | 1.7803 | 1.8539 | 2.0749 | 3.6311 | 3.8349 | 3.8848 |
| (0, 0.5, 0.333) | 1.7258 | 1.7623 | 2.0729 | 3.4326 | 3.6066 | 3.9430 |
| (0.167, 0, −0.333) | 1.7615 | 1.8205 | 2.0722 | 3.5830 | 3.7702 | 3.9757 |
| (0.167, 0, 0.5) | 1.7686 | 1.8277 | 2.0721 | 3.5866 | 3.7562 | 3.9595 |
| (0.333, −0.25, −0.167) | 1.7903 | 1.8387 | 2.0713 | 3.5223 | 3.6443 | 3.8637 |
| (0.167, −0.25, 0.167) | 1.7854 | 1.8672 | 2.0701 | 3.6915 | 3.7656 | 3.8647 |
| (0.167, 0.375, −0.167) | 1.7449 | 1.9118 | 2.0699 | 3.4795 | 3.5460 | 3.8796 |
| (0.167, 0.125, −0.333) | 1.7778 | 1.7889 | 2.0688 | 3.5593 | 3.6933 | 3.9600 |
| (0.333, 0.25, 0.333) | 1.7159 | 1.8278 | 2.0686 | 3.5152 | 3.7404 | 3.8038 |
| (0.333, −0.125, −0.167) | 1.7712 | 1.8008 | 2.0681 | 3.6138 | 3.7241 | 3.8779 |
| (0.333, 0.125, 0.333) | 1.7263 | 1.8176 | 2.0672 | 3.5676 | 3.7790 | 3.8609 |
| (0.333, −0.125, 0) | 1.7631 | 1.8153 | 2.0672 | 3.6598 | 3.7217 | 3.8943 |
| (0, 0.375, 0.333) | 1.7175 | 1.7326 | 2.0666 | 3.4550 | 3.6519 | 3.9558 |
| (0.167, 0.125, −0.167) | 1.7612 | 1.7785 | 2.0659 | 3.6011 | 3.7705 | 3.9251 |
| (0.167, 0.25, 0.167) | 1.7330 | 1.7488 | 2.0655 | 3.6563 | 3.7434 | 3.8544 |
| (0.167, 0.375, −0.333) | 1.7539 | 1.8604 | 2.0647 | 3.4319 | 3.5083 | 3.9128 |
| (0.333, 0, 0.167) | 1.7341 | 1.8121 | 2.0640 | 3.6807 | 3.7726 | 3.9072 |
| (0.5, 0.125, 0.167) | 1.7635 | 1.8154 | 2.0640 | 3.6103 | 3.7288 | 3.8205 |
| (0.5, 0, 0) | 1.7581 | 1.8034 | 2.0635 | 3.6692 | 3.7166 | 3.8702 |
| (0.167, 0.25, −0.333) | 1.7376 | 1.8498 | 2.0618 | 3.5078 | 3.5724 | 3.9327 |
| (0.167, −0.375, 0) | 1.7617 | 1.8921 | 2.0615 | 3.5729 | 3.6772 | 3.8253 |
| (0.333, 0, 0) | 1.7558 | 1.7771 | 2.0614 | 3.6659 | 3.7834 | 3.8949 |
| (0.167, 0.5, −0.167) | 1.7487 | 1.9024 | 2.0598 | 3.4585 | 3.5363 | 3.8816 |
| (0.333, 0.125, 0.167) | 1.7310 | 1.7950 | 2.0597 | 3.6292 | 3.8037 | 3.8630 |
| (0, 0.375, −0.333) | 1.7549 | 1.8414 | 2.0591 | 3.4794 | 3.6101 | 3.9300 |
| (0, 0.25, 0.5) | 1.7463 | 1.8087 | 2.0559 | 3.5166 | 3.6567 | 3.9707 |
| (0.167, −0.375, −0.167) | 1.7704 | 1.8532 | 2.0520 | 3.4921 | 3.6170 | 3.9000 |
| (0.167, 0, −0.167) | 1.7564 | 1.8015 | 2.0515 | 3.6345 | 3.8248 | 3.9566 |
| (0.167, 0.125, 0) | 1.7330 | 1.7736 | 2.0513 | 3.6806 | 3.8407 | 3.8865 |
| (0.167, 0.125, 0.5) | 1.7684 | 1.7955 | 2.0504 | 3.5789 | 3.6700 | 3.9468 |
| (0, 0.25, 0.333) | 1.7328 | 1.7443 | 2.0482 | 3.5296 | 3.7127 | 3.9642 |
| (0.167, 0.25, 0.5) | 1.7185 | 1.8106 | 2.0482 | 3.5177 | 3.5882 | 3.9127 |
| (0.167, 0.25, 0.333) | 1.7094 | 1.7754 | 2.0472 | 3.5711 | 3.6911 | 3.8467 |
| (0.167, −0.25, −0.167) | 1.7628 | 1.8232 | 2.0465 | 3.5628 | 3.7201 | 3.9320 |
| (0, 0, 0.5) | 1.7485 | 1.7965 | 2.0454 | 3.6792 | 3.6906 | 3.9970 |
| (0, 0.125, 0.5) | 1.7504 | 1.8114 | 2.0452 | 3.6165 | 3.6968 | 3.9861 |
| (0.167, −0.125, −0.167) | 1.7528 | 1.8101 | 2.0450 | 3.6209 | 3.7987 | 3.9599 |
| (0, 0.375, 0.167) | 1.7496 | 1.7913 | 2.0404 | 3.5366 | 3.7301 | 3.9130 |
| (0, 0.25, −0.333) | 1.7654 | 1.8705 | 2.0380 | 3.5773 | 3.6594 | 3.9283 |
| (0, 0.5, 0.167) | 1.7546 | 1.8605 | 2.0377 | 3.5218 | 3.6707 | 3.8895 |
| (0.167, 0, 0.333) | 1.7848 | 1.8202 | 2.0355 | 3.6507 | 3.7914 | 3.9200 |
| (0.167, −0.25, 0) | 1.7770 | 1.8712 | 2.0340 | 3.6452 | 3.7656 | 3.8767 |
| (0, 0.125, −0.333) | 1.7575 | 1.8353 | 2.0319 | 3.6779 | 3.7003 | 3.9487 |
| (0, 0.125, 0.333) | 1.7406 | 1.7680 | 2.0317 | 3.6180 | 3.7508 | 3.9740 |
| (0, 0.25, 0.167) | 1.7276 | 1.7645 | 2.0299 | 3.6016 | 3.8038 | 3.9162 |
| (0, 0, 0.333) | 1.7537 | 1.7899 | 2.0291 | 3.6819 | 3.7424 | 3.9736 |
| (0.167, −0.125, 0.167) | 1.7823 | 1.8565 | 2.0290 | 3.7215 | 3.8258 | 3.9146 |
| (0.167, 0.125, 0.167) | 1.7329 | 1.7722 | 2.0271 | 3.7317 | 3.7713 | 3.8875 |
| (0.167, 0, 0) | 1.7126 | 1.8069 | 2.0260 | 3.7104 | 3.8625 | 3.9299 |
| (0, 0.375, −0.167) | 1.7662 | 1.9044 | 2.0205 | 3.5779 | 3.6760 | 3.8658 |
| (0.167, 0.125, 0.333) | 1.7545 | 1.7922 | 2.0200 | 3.6524 | 3.7116 | 3.9003 |
| (0.167, −0.125, 0) | 1.7526 | 1.8425 | 2.0188 | 3.6992 | 3.8282 | 3.9331 |
| (0, 0.125, 0.167) | 1.7326 | 1.7629 | 2.0146 | 3.6755 | 3.8336 | 3.9274 |
| (0, 0.375, 0) | 1.7641 | 1.8854 | 2.0135 | 3.6149 | 3.7631 | 3.8521 |
| (0, 0.25, 0) | 1.7542 | 1.8258 | 2.0131 | 3.6909 | 3.8413 | 3.8682 |
| (0, 0.25, −0.167) | 1.7644 | 1.8800 | 2.0110 | 3.6808 | 3.7336 | 3.8552 |
| (0, 0.5, 0) | 1.7570 | 1.9188 | 2.0094 | 3.5821 | 3.7183 | 3.8566 |
| (0, 0.125, −0.167) | 1.7572 | 1.8212 | 2.0080 | 3.7567 | 3.7736 | 3.8911 |
| (0.167, 0, 0.167) | 1.7549 | 1.8217 | 2.0075 | 3.7348 | 3.8274 | 3.9092 |
| (0, 0, 0.167) | 1.7551 | 1.7741 | 2.0059 | 3.7296 | 3.8210 | 3.9302 |

BoltzTraP2 returned 2.2010 eV for the valence band's top and 3.2796 eV for the conduction band's bottom. Their difference is a gap of 1.079 eV, against 1.084 eV in the run that relaxed the cell, which had rVV10 and other settings. A semilocal gap is too narrow, and a hybrid functional widens it by mixing in exact exchange. In separate runs in our DFT code, the dielectric-dependent hybrid of r²SCAN made this state's gap 1.548 eV wider than r²SCAN did, so for transport the two sides were moved that much further apart. That matters only for carriers that heat excites across it, and leaves the masses as they are.

A series can swing between its points, so 32 further k-points beside the edges were calculated and kept out of the fit:

| k | V1 calculated | V1 fitted | C1 calculated | C1 fitted |
| --- | --- | --- | --- | --- |
| (0.338, 0.491, −0.341) | 2.0971 | 2.0971 | 3.3176 | 3.3176 |
| (0.307, 0.494, −0.315) | 2.0931 | 2.0931 | 3.3307 | 3.3307 |
| (0.317, −0.476, −0.38) | 2.0981 | 2.0979 | 3.3444 | 3.3444 |
| (0.265, −0.456, −0.295) | 2.0860 | 2.0862 | 3.3702 | 3.3700 |
| (0.338, −0.259, 0.326) | 2.1907 | 2.1908 | 3.6095 | 3.6187 |
| (0.307, −0.256, 0.352) | 2.1815 | 2.1814 | 3.6250 | 3.6266 |
| (0.317, −0.226, 0.286) | 2.1783 | 2.1780 | 3.6408 | 3.6360 |
| (0.265, −0.206, 0.371) | 2.1603 | 2.1591 | 3.5998 | 3.6182 |
| (−0.495, −0.009, 0.493) | 2.1992 | 2.1992 | 3.6214 | 3.6219 |
| (0.474, −0.007, −0.481) | 2.1978 | 2.1978 | 3.6177 | 3.6205 |
| (0.484, 0.024, 0.453) | 2.1920 | 2.1919 | 3.6108 | 3.6216 |
| (0.432, 0.044, −0.462) | 2.1877 | 2.1879 | 3.5706 | 3.5847 |
| (−0.495, 0.116, −0.341) | 2.1930 | 2.1930 | 3.5850 | 3.5830 |
| (0.474, 0.119, −0.315) | 2.1852 | 2.1853 | 3.5591 | 3.5636 |
| (0.484, 0.149, −0.38) | 2.1914 | 2.1914 | 3.5380 | 3.5379 |
| (0.432, 0.169, −0.295) | 2.1760 | 2.1762 | 3.4889 | 3.4889 |
| (−0.495, 0.366, −0.174) | 2.1941 | 2.1942 | 3.3350 | 3.3353 |
| (0.474, 0.369, −0.148) | 2.1906 | 2.1905 | 3.3273 | 3.3261 |
| (0.484, 0.399, −0.214) | 2.1815 | 2.1816 | 3.3051 | 3.3042 |
| (0.432, 0.419, −0.129) | 2.1811 | 2.1809 | 3.3012 | 3.2991 |
| (−0.495, 0.491, −0.007) | 2.1990 | 2.1990 | 3.2917 | 3.2917 |
| (0.474, 0.494, 0.019) | 2.1986 | 2.1986 | 3.2927 | 3.2922 |
| (0.484, −0.476, −0.047) | 2.1934 | 2.1933 | 3.2934 | 3.2933 |
| (0.432, −0.456, 0.038) | 2.1958 | 2.1957 | 3.3125 | 3.3106 |
| (−0.495, 0.491, 0.159) | 2.1762 | 2.1762 | 3.2851 | 3.2852 |
| (0.474, 0.494, 0.185) | 2.1771 | 2.1770 | 3.2918 | 3.2919 |
| (0.484, −0.476, 0.12) | 2.1933 | 2.1932 | 3.2892 | 3.2889 |
| (0.432, −0.456, 0.205) | 2.1899 | 2.1896 | 3.3192 | 3.3204 |
| (−0.495, 0.491, 0.326) | 2.1308 | 2.1307 | 3.3045 | 3.3043 |
| (0.474, 0.494, 0.352) | 2.1322 | 2.1318 | 3.3230 | 3.3242 |
| (0.484, −0.476, 0.286) | 2.1562 | 2.1561 | 3.3001 | 3.3009 |
| (0.432, −0.456, 0.371) | 2.1499 | 2.1488 | 3.3573 | 3.3614 |

Over all the bands, weighted by how near each level is to its edge, the root mean square miss is 1.7 meV. The series overshoots the calculated edges by 5 meV at most.

#### Valleys and band edges

A valley is a minimum of a band's distance from the gap. Minima with a barrier of under 15 meV between them count as one valley, which is placed at a point of symmetry if it holds one, and its depth is that of its lowest point. These lie within 0.3 eV of their edge. Copies are those that symmetry makes, less any that are joined in that way, and more copies or bands hold more carriers at the same energy.

| Carriers | k | Depth (eV) | Copies | Bands |
| --- | --- | --- | --- | --- |
| holes | (0.5, 0, 0.5) | 0.000 | 1 | 1 |
| holes | (0.5, 0.5, 0) | 0.248 | 1 | 1 |
| electrons | (0.5, 0.5, 0) | 0.000 | 1 | 1 |
| electrons | (0.5, 0.5, 0) | 0.194 | 1 | 1 |

The highest valence band is 0.20 eV wide among the calculated points, and the lowest conduction band 0.49 eV.

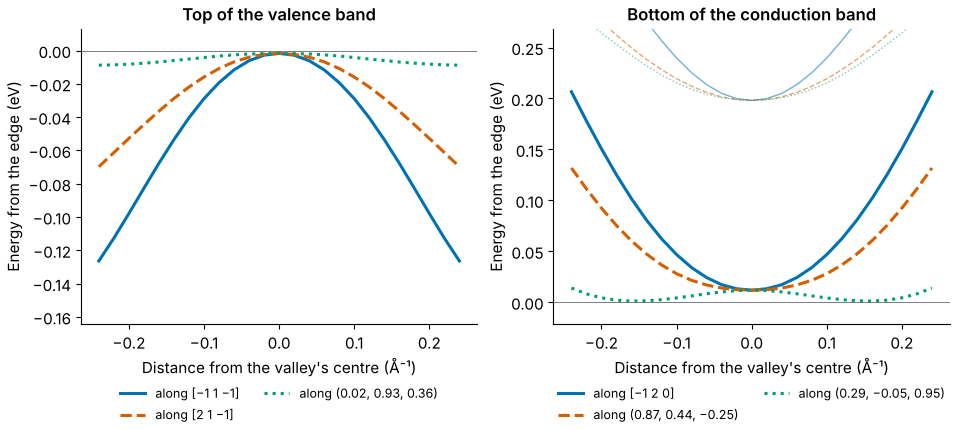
The interpolated bands of state S3 of TlPd2Cl5 (S1) near each edge, in r²SCAN, along the three principal axes of that side's conductivity. Thick lines are the band at the edge, and thin ones any of the next three that come into view. The two panels have their own scales.

The band at the holes' edge, in eV from that edge, through k = (0.5, 0, 0.5):

| Distance (Å⁻¹) | Along [−1 1 −1] | Along [2 1 −1] | Along (0.02, 0.93, 0.36) |
| --- | --- | --- | --- |
| −0.24 | −0.1264 | −0.0698 | −0.0088 |
| −0.22 | −0.1127 | −0.0613 | −0.0086 |
| −0.20 | −0.0979 | −0.0528 | −0.0082 |
| −0.18 | −0.0827 | −0.0445 | −0.0076 |
| −0.16 | −0.0677 | −0.0364 | −0.0069 |
| −0.14 | −0.0535 | −0.0288 | −0.0060 |
| −0.12 | −0.0404 | −0.0219 | −0.0051 |
| −0.10 | −0.0289 | −0.0159 | −0.0042 |
| −0.08 | −0.0193 | −0.0108 | −0.0033 |
| −0.06 | −0.0116 | −0.0068 | −0.0026 |
| −0.04 | −0.0061 | −0.0040 | −0.0021 |
| −0.02 | −0.0028 | −0.0023 | −0.0018 |
| 0.00 | −0.0017 | −0.0017 | −0.0017 |
| 0.02 | −0.0028 | −0.0023 | −0.0018 |
| 0.04 | −0.0061 | −0.0040 | −0.0021 |
| 0.06 | −0.0116 | −0.0068 | −0.0026 |
| 0.08 | −0.0193 | −0.0108 | −0.0033 |
| 0.10 | −0.0289 | −0.0159 | −0.0042 |
| 0.12 | −0.0404 | −0.0219 | −0.0051 |
| 0.14 | −0.0535 | −0.0288 | −0.0060 |
| 0.16 | −0.0677 | −0.0364 | −0.0069 |
| 0.18 | −0.0827 | −0.0445 | −0.0076 |
| 0.20 | −0.0979 | −0.0528 | −0.0082 |
| 0.22 | −0.1127 | −0.0613 | −0.0086 |
| 0.24 | −0.1264 | −0.0698 | −0.0088 |

Its rise is its mean move away from the gap at ±0.04 Å⁻¹, and a parabola has m/mₑ = 3.81 eV Å² × k² over that rise. These masses are the fitted series' at this one point, and the next section's average over all the warm carriers. A rise that is smaller than the fit's miss of 1.7 meV gives only a rough one.

| Along | Rise (meV) | Mass (mₑ) |
| --- | --- | --- |
| [−1 1 −1] | 4.40 | 1.4 |
| [2 1 −1] | 2.30 | 2.7 |
| (0.02, 0.93, 0.36) | 0.40 | 15 |

The band at the electrons' edge, in eV from that edge, through k = (0.5, 0.5, 0):

| Distance (Å⁻¹) | Along [−1 2 0] | Along (0.87, 0.44, −0.25) | Along (0.29, −0.05, 0.95) |
| --- | --- | --- | --- |
| −0.24 | 0.2066 | 0.1318 | 0.0139 |
| −0.22 | 0.1780 | 0.1113 | 0.0082 |
| −0.20 | 0.1506 | 0.0924 | 0.0043 |
| −0.18 | 0.1250 | 0.0753 | 0.0020 |
| −0.16 | 0.1016 | 0.0602 | 0.0011 |
| −0.14 | 0.0806 | 0.0473 | 0.0014 |
| −0.12 | 0.0623 | 0.0366 | 0.0025 |
| −0.10 | 0.0468 | 0.0280 | 0.0042 |
| −0.08 | 0.0340 | 0.0215 | 0.0062 |
| −0.06 | 0.0242 | 0.0169 | 0.0083 |
| −0.04 | 0.0172 | 0.0139 | 0.0101 |
| −0.02 | 0.0132 | 0.0123 | 0.0114 |
| 0.00 | 0.0118 | 0.0118 | 0.0118 |
| 0.02 | 0.0132 | 0.0123 | 0.0114 |
| 0.04 | 0.0172 | 0.0139 | 0.0101 |
| 0.06 | 0.0242 | 0.0169 | 0.0083 |
| 0.08 | 0.0340 | 0.0215 | 0.0062 |
| 0.10 | 0.0468 | 0.0280 | 0.0042 |
| 0.12 | 0.0623 | 0.0366 | 0.0025 |
| 0.14 | 0.0806 | 0.0473 | 0.0014 |
| 0.16 | 0.1016 | 0.0602 | 0.0011 |
| 0.18 | 0.1250 | 0.0753 | 0.0020 |
| 0.20 | 0.1506 | 0.0924 | 0.0043 |
| 0.22 | 0.1780 | 0.1113 | 0.0082 |
| 0.24 | 0.2066 | 0.1318 | 0.0139 |

Its rises and masses are found in the same way.

| Along | Rise (meV) | Mass (mₑ) |
| --- | --- | --- |
| [−1 2 0] | 5.40 | 1.1 |
| (0.87, 0.44, −0.25) | 2.10 | 2.9 |
| (0.29, −0.05, 0.95) | −1.70 | bends towards the gap |

#### Effective masses

The mass that counts for conduction averages over every valley and band that the carriers occupy. With one time τ between collisions, σ = ne²τ/m, so the calculated σ/τ and n give the tensor 1/m without any knowledge of τ.

For holes at 300 K, BoltzTraP2 returned these densities and conductivities, with σ/τ in 10¹⁶ S/(m s):

| Fermi level into the band (eV) | Holes per cm³ | xx | xy | xz | yy | yz | zz |
| --- | --- | --- | --- | --- | --- | --- | --- |
| −0.270 | 1.33×10¹⁶ | 0.0127 | −0.0025 | 0.0061 | 0.0029 | −0.0044 | 0.0124 |
| −0.250 | 2.89×10¹⁶ | 0.0275 | −0.0055 | 0.0133 | 0.0064 | −0.0094 | 0.0268 |
| −0.230 | 6.27×10¹⁶ | 0.0595 | −0.0120 | 0.0289 | 0.0138 | −0.0204 | 0.0581 |
| −0.210 | 1.36×10¹⁷ | 0.1290 | −0.0259 | 0.0626 | 0.0299 | −0.0443 | 0.1258 |
| −0.190 | 2.95×10¹⁷ | 0.2796 | −0.0562 | 0.1356 | 0.0648 | −0.0960 | 0.2727 |
| −0.170 | 6.38×10¹⁷ | 0.6058 | −0.1217 | 0.2937 | 0.1405 | −0.2081 | 0.5908 |
| −0.150 | 1.38×10¹⁸ | 1.3121 | −0.2636 | 0.6362 | 0.3042 | −0.4506 | 1.2795 |
| −0.130 | 2.99×10¹⁸ | 2.8390 | −0.5703 | 1.3764 | 0.6582 | −0.9749 | 2.7682 |
| −0.110 | 6.46×10¹⁸ | 6.1298 | −1.2311 | 2.9715 | 1.4213 | −2.1045 | 5.9750 |
| −0.090 | 1.39×10¹⁹ | 13.1755 | −2.6448 | 6.3855 | 3.0554 | −4.5216 | 12.8346 |
| −0.070 | 2.97×10¹⁹ | 28.0527 | −5.6251 | 13.5886 | 6.5077 | −9.6181 | 27.2888 |
| −0.050 | 6.24×10¹⁹ | 58.5842 | −11.7205 | 28.3463 | 13.6004 | −20.0460 | 56.8227 |

Between those rows, the 1.0×10¹⁷ holes per cm³ of a net doping of 10¹⁷ have this σ/τ, in the same unit:

```
    0.094939    -0.019076     0.046032
   -0.019076     0.022010    -0.032607
    0.046032    -0.032607     0.092594
```

Dividing by ne²/mₑ = 0.2818, also in that unit, gives 1/m in 1/mₑ:

```
    0.33691    -0.06769     0.16335
   -0.06769     0.07811    -0.11571
    0.16335    -0.11571     0.32859
```

Its principal masses are 1.9 along [1 −1 1], 5.6 along [2 1 −1] and over 30 along (0.02, 0.93, 0.36). The conductivity mass of grains side by side is their harmonic mean, 4.03 mₑ. The Fermi level lies 0.218 eV from the edge, inside the gap, where one parabolic band of free electrons would hold 5.48×10¹⁵ per cm³. The density-of-states mass is therefore (1.00×10¹⁷/5.48×10¹⁵)^(2/3) = 6.93 mₑ.

With four different tenths of the k-points left out of the fit, though never the two at the edges, the conductivity mass is 4.023, 4.012, 4.038 and 4.011. Its largest change, 0.024 mₑ, is taken as the error from the sampling.

For electrons at 300 K, BoltzTraP2 returned these densities and conductivities, with σ/τ in 10¹⁶ S/(m s):

| Fermi level into the band (eV) | Electrons per cm³ | xx | xy | xz | yy | yz | zz |
| --- | --- | --- | --- | --- | --- | --- | --- |
| −0.237 | 1.11×10¹⁶ | 0.0189 | −0.0042 | −0.0041 | 0.0276 | 0.0023 | 0.0075 |
| −0.217 | 2.41×10¹⁶ | 0.0409 | −0.0092 | −0.0089 | 0.0599 | 0.0051 | 0.0163 |
| −0.197 | 5.23×10¹⁶ | 0.0886 | −0.0199 | −0.0193 | 0.1298 | 0.0109 | 0.0354 |
| −0.177 | 1.13×10¹⁷ | 0.1920 | −0.0431 | −0.0419 | 0.2813 | 0.0237 | 0.0767 |
| −0.157 | 2.46×10¹⁷ | 0.4159 | −0.0934 | −0.0908 | 0.6095 | 0.0514 | 0.1661 |
| −0.137 | 5.32×10¹⁷ | 0.9006 | −0.2022 | −0.1966 | 1.3197 | 0.1113 | 0.3597 |
| −0.117 | 1.15×10¹⁸ | 1.9476 | −0.4373 | −0.4250 | 2.8539 | 0.2408 | 0.7777 |
| −0.097 | 2.48×10¹⁸ | 4.2005 | −0.9425 | −0.9160 | 6.1551 | 0.5198 | 1.6767 |
| −0.077 | 5.33×10¹⁸ | 9.0071 | −2.0187 | −1.9619 | 13.1989 | 1.1166 | 3.5929 |
| −0.057 | 1.13×10¹⁹ | 19.0848 | −4.2667 | −4.1466 | 27.9690 | 2.3747 | 7.6026 |
| −0.037 | 2.35×10¹⁹ | 39.4931 | −8.7848 | −8.5372 | 57.8895 | 4.9522 | 15.6927 |
| −0.017 | 4.68×10¹⁹ | 78.2820 | −17.2430 | −16.7595 | 114.8140 | 9.9707 | 30.9821 |
| +0.003 | 8.77×10¹⁹ | 144.9210 | −31.3725 | −30.5203 | 212.9200 | 19.0086 | 57.1034 |

Between those rows, the 1.0×10¹⁷ electrons per cm³ of a net doping of 10¹⁷ have this σ/τ, in the same unit:

```
    0.1693    -0.0380    -0.0370
   -0.0380     0.2481     0.0209
   -0.0370     0.0209     0.0676
```

Dividing by ne²/mₑ = 0.2818, also in that unit, gives 1/m in 1/mₑ:

```
    0.601    -0.135    -0.131
   -0.135     0.881     0.074
   -0.131     0.074     0.240
```

Its principal masses are 1.0 along [−1 2 0], 1.8 along (0.87, 0.44, −0.25) and 5.1 along (0.29, −0.05, 0.95). The conductivity mass of grains side by side is their harmonic mean, 1.74 mₑ. The Fermi level lies 0.180 eV from the edge, inside the gap, where one parabolic band of free electrons would hold 2.39×10¹⁶ per cm³. The density-of-states mass is therefore (1.00×10¹⁷/2.39×10¹⁶)^(2/3) = 2.60 mₑ.

With four different tenths of the k-points left out of the fit, though never the two at the edges, the conductivity mass is 1.750, 1.741, 1.746 and 1.718. Its largest change, 0.024 mₑ, is taken as the error from the sampling. BoltzTraP2's four fits and sums, for both carriers, took 21 s on 4 CPUs (Intel Xeon @ 2.80GHz).

Hotter carriers reach further from the edge, where a band is no longer a parabola and other valleys begin:

| Carriers | T (K) | Lightest | Middle | Heaviest | Conductivity mass | Density-of-states mass |
| --- | --- | --- | --- | --- | --- | --- |
| holes | 300 | 1.88 | 5.63 | over 30 | 4.03 | 6.93 |
| holes | 600 | 3.04 | 8.74 | over 30 | 6.39 | 6.10 |
| holes | 900 | 4.56 | 12.5 | over 30 | 9.31 | 5.57 |
| electrons | 300 | 1.05 | 1.75 | 5.10 | 1.74 | 2.60 |
| electrons | 600 | 1.29 | 2.22 | 5.45 | 2.13 | 2.60 |
| electrons | 900 | 1.63 | 2.89 | 5.94 | 2.66 | 2.72 |

#### Polarons

A carrier in a polar crystal polarises the ions round it, and drags that cloud along. The coupling comes from the gap between the electronic permittivity ε∞ and the static one ε₀, which were calculated with the infrared response:

```
    6.375    -0.130    -0.424
   -0.130     4.576     0.232
   -0.424     0.232     5.658
```

```
   12.120    -0.159    -0.916
   -0.159     9.112     0.763
   -0.916     0.763     9.879
```

For long waves along x, y and z the longitudinal modes are the zeros of ε(ω), and each contributes a part of 1/ε∞ − 1/ε₀, here divided by three for the mean over the directions. The strongest are:

| Wave along | Energy (meV) | Frequency (THz) | Part of 1/ε∞ − 1/ε₀ |
| --- | --- | --- | --- |
| y | 5.9 | 1.42 | 0.0156 |
| z | 8.1 | 1.97 | 0.0138 |
| x | 5.0 | 1.22 | 0.0085 |
| x | 4.5 | 1.09 | 0.0064 |
| y | 12.8 | 3.10 | 0.0061 |
| y | 7.0 | 1.69 | 0.0048 |
| z | 10.3 | 2.48 | 0.0025 |
| z | 42.5 | 10.27 | 0.0023 |
| y | 10.3 | 2.49 | 0.0023 |
| z | 12.6 | 3.04 | 0.0021 |
| y | 41.3 | 10.00 | 0.0020 |
| x | 6.9 | 1.67 | 0.0017 |
| x | 41.4 | 10.02 | 0.0016 |
| y | 11.7 | 2.83 | 0.0016 |
| x | 10.3 | 2.48 | 0.0015 |
| x | 15.5 | 3.75 | 0.0011 |
| z | 3.9 | 0.93 | 0.0009 |
| x | 11.6 | 2.80 | 0.0008 |
| y | 16.5 | 4.00 | 0.0008 |
| x | 14.7 | 3.56 | 0.0008 |
| y | 14.6 | 3.54 | 0.0008 |
| z | 37.1 | 8.97 | 0.0006 |
| y | 3.8 | 0.93 | 0.0005 |
| z | 15.4 | 3.73 | 0.0004 |
| x | 32.3 | 7.81 | 0.0004 |
| z | 21.4 | 5.17 | 0.0004 |
| x | 21.4 | 5.17 | 0.0004 |

All of them add up to 0.0862. They are replaced by the one phonon that a slow carrier would absorb as often, which is 8.6 meV at 300 K.

For holes, with their conductivity mass at 300 K, Fröhlich's coupling is α = (1/ε∞ − 1/ε₀) √(m Ry/ħω) = 0.0862 × √(4.03 × 13.606/0.0086) = 6.90. Feynman's model ties the carrier by a spring to a second particle that stands for the cloud, and chooses its two frequencies v and w, in units of ω, to make the energy least. At 0 K they are 5.66 and 1.63, which binds the polaron by 68.3 meV. At 300 K the free energy is least for 26.21 and 15.79. The length √(ħ/mω) is 14.8 Å, so the radius is 14.8 × √(3v/(2(v² − w²))) = 4.4 Å. That is under 5 Å, no more than a few bonds, so the continuum fails: its binding isn't to be believed, and its mass and mobility aren't given. Such a carrier is likely to trap itself on one site and move by hopping.

For electrons, with their conductivity mass at 300 K, Fröhlich's coupling is α = (1/ε∞ − 1/ε₀) √(m Ry/ħω) = 0.0862 × √(1.74 × 13.606/0.0086) = 4.53. Feynman's model ties the carrier by a spring to a second particle that stands for the cloud, and chooses its two frequencies v and w, in units of ω, to make the energy least. At 0 K they are 3.84 and 2.25, which binds the polaron by 41.9 meV. At 300 K the free energy is least for 23.43 and 17.25. The length √(ħ/mω) is 22.6 Å, so the radius is 22.6 × √(3v/(2(v² − w²))) = 8.4 Å. That is only a few atoms, so the continuum is marginal. The mass rises by a factor of about (v/w)² = 1.85, and Hellwarth and Biaggio's formula gives a mobility of 3.9 cm²/(V s).

| Carriers | T (K) | Phonon (meV) | α | v | w | Radius (Å) | Mobility (cm²/(V s)) |
| --- | --- | --- | --- | --- | --- | --- | --- |
| holes | 300 | 8.6 | 6.90 | 26.21 | 15.79 | 4.4 | none |
| holes | 600 | 8.6 | 6.91 | 47.58 | 34.03 | 3.8 | none |
| holes | 900 | 8.5 | 6.92 | 68.78 | 52.71 | 3.4 | none |
| electrons | 300 | 8.6 | 4.53 | 23.43 | 17.25 | 8.4 | 3.9 |
| electrons | 600 | 8.6 | 4.54 | 44.28 | 35.93 | 7.1 | 3.2 |
| electrons | 900 | 8.5 | 4.55 | 64.99 | 54.97 | 6.4 | 2.8 |

The model takes one round, parabolic band, with its mass at 300 K in every row, and one phonon, and leaves out the short-range pull of the lattice, which can trap a carrier even where the radius is large. Unlike the Boltzmann solver below, it allows for a collision that only deflects a carrier slightly, and doesn't follow hot carriers into other parts of the bands.

#### Deformation potentials

A sound wave scatters a carrier by moving its level. So the cell was stretched and sheared by ±1% in each of the six ways, which takes 12 distinct runs, and every level was followed on a 4×4×3 mesh, without spin–orbit coupling. The atoms shift with each strain, as they would in a sound wave, by the linear response of the potential PET-MAD, at most 0.021 Å here. Without rVV10 the cell isn't quite at rest, so a strain can lower the energy. A periodic cell has no vacuum to measure from, so levels are measured from the mean electrostatic potential at the atoms' cores. The table has the highest valence and lowest conduction levels on that mesh.

For the unstrained cell VASP printed:

```
       N       E                     dE             d eps       ncg     rms          rms(c)
DAV:   1    -0.265417048224E+03   -0.26542E+03   -0.34346E+00  7169   0.195E+01    0.357E+00
DAV:   2    -0.265224312222E+03    0.19274E+00   -0.74633E-01  8888   0.130E+01    0.210E+00
DAV:   3    -0.265233041262E+03   -0.87290E-02   -0.11357E-01  8345   0.260E+00    0.158E+00
DAV:   4    -0.265237980668E+03   -0.49394E-02   -0.40173E-02 10104   0.193E+00    0.425E-01
DAV:   5    -0.265235130098E+03    0.28506E-02   -0.80833E-03  7825   0.120E+00    0.249E-01
DAV:   6    -0.265235183999E+03   -0.53901E-04   -0.35886E-03  9808   0.388E-01    0.673E-02
DAV:   7    -0.265235196247E+03   -0.12248E-04   -0.27718E-04  6824   0.166E-01    0.310E-02
DAV:   8    -0.265235202437E+03   -0.61899E-05   -0.25033E-05  3224   0.535E-02    0.147E-02
DAV:   9    -0.265235206032E+03   -0.35949E-05   -0.15201E-05  3224   0.413E-02    0.441E-03
DAV:  10    -0.265235206309E+03   -0.27750E-06   -0.82341E-06  3224   0.319E-02
   1 F= -.26523521E+03 E0= -.26523521E+03  d E =-.142395E-17
```

Its potentials at the cores, in eV, are Cl −150.5291, Cl −151.4533, Cl −151.5519, Cl −151.3868, Cl −150.5290, Cl −151.3868, Cl −150.4272, Cl −150.4272, Cl −151.4532, Cl −151.5517, Pd −99.9754, Pd −99.9755, Pd −100.0338, Pd −100.0339, Tl −55.3804 and Tl −55.3804. A shift in the table is the change in a level less the change in their mean.

| Strain | Energy change (meV) | Core potential (eV) | Valence top (eV) | Conduction bottom (eV) | Top's shift (meV) | Bottom's shift (meV) |
| --- | --- | --- | --- | --- | --- | --- |
| none | 0.0 | −126.3422 | 2.1989 | 3.2913 | 0.0 | 0.0 |
| +xx | −20.6 | −126.4263 | 2.0967 | 3.1870 | −18.1 | −20.2 |
| −xx | 31.0 | −126.2562 | 2.3043 | 3.3966 | +19.4 | +19.3 |
| +yy | −21.0 | −126.4265 | 2.1092 | 3.2069 | −5.4 | −0.1 |
| −yy | 30.4 | −126.2559 | 2.2911 | 3.3777 | +5.8 | 0.0 |
| +zz | −20.3 | −126.4252 | 2.1046 | 3.1991 | −11.4 | −9.3 |
| −zz | 31.4 | −126.2573 | 2.2962 | 3.3855 | +12.4 | +9.3 |
| +yz | 0.6 | −126.3422 | 2.1968 | 3.2884 | −2.1 | −2.9 |
| −yz | 0.9 | −126.3420 | 2.2012 | 3.2944 | +2.0 | +2.8 |
| +xz | 2.1 | −126.3415 | 2.1889 | 3.2991 | −10.8 | +7.0 |
| −xz | 1.5 | −126.3426 | 2.2095 | 3.2837 | +11.0 | −7.2 |
| +xy | 0.5 | −126.3408 | 2.2043 | 3.2949 | +4.0 | +2.2 |
| −xy | 0.8 | −126.3432 | 2.1943 | 3.2879 | −3.6 | −2.4 |

A deformation potential is the size of a level's shift over the strain, averaged over both signs. AMSET takes each level's own. To sum them up, each level counts by exp(−ΔE/30 meV), where ΔE is its distance from the edge. These levels have 90% of the weight at the holes' edge, with their potentials in eV:

| Level | k | ΔE (meV) | Weight | xx | yy | zz | yz | xz | xy |
| --- | --- | --- | --- | --- | --- | --- | --- | --- | --- |
| V1 | (0.5, 0.5, 0) | 0 | 0.192 | 1.88 | 0.56 | 1.19 | 0.21 | 1.09 | 0.38 |
| V1 | (0.5, 0.25, −0.333) | 12 | 0.131 | 1.77 | 0.50 | 0.85 | 0.03 | 0.56 | 0.81 |
| V1 | (0.5, −0.25, 0.333) | 12 | 0.131 | 1.77 | 0.50 | 0.85 | 0.03 | 0.56 | 0.81 |
| V1 | (0.5, 0, 0.333) | 34 | 0.061 | 1.67 | 0.48 | 0.65 | 0.21 | 0.40 | 1.05 |
| V1 | (0.5, 0, −0.333) | 34 | 0.061 | 1.67 | 0.48 | 0.65 | 0.21 | 0.40 | 1.05 |
| V1 | (0.25, −0.25, 0.333) | 42 | 0.047 | 1.71 | 0.81 | 1.03 | 0.11 | 0.63 | 0.76 |
| V1 | (−0.25, 0.25, −0.333) | 42 | 0.047 | 1.71 | 0.81 | 1.03 | 0.11 | 0.63 | 0.76 |
| V1 | (0.5, 0.25, 0) | 50 | 0.036 | 1.62 | 0.35 | 1.00 | 0.04 | 0.92 | 0.57 |
| V1 | (0.5, −0.25, 0) | 50 | 0.036 | 1.62 | 0.35 | 1.00 | 0.04 | 0.92 | 0.57 |
| V1 | (0.25, 0.5, 0.333) | 57 | 0.029 | 1.65 | 0.81 | 1.26 | 0.20 | 0.77 | 0.68 |
| V1 | (−0.25, 0.5, −0.333) | 57 | 0.029 | 1.65 | 0.81 | 1.26 | 0.20 | 0.77 | 0.68 |
| V1 | (0.25, 0.5, 0) | 65 | 0.022 | 1.36 | 0.62 | 1.17 | 0.15 | 0.74 | 0.54 |
| V1 | (−0.25, 0.5, 0) | 65 | 0.022 | 1.36 | 0.62 | 1.17 | 0.15 | 0.74 | 0.54 |
| V1 | (0.5, 0.5, 0.333) | 67 | 0.021 | 1.34 | 0.39 | 1.15 | 0.02 | 0.54 | 0.72 |
| V1 | (0.5, 0.5, −0.333) | 67 | 0.021 | 1.34 | 0.39 | 1.15 | 0.02 | 0.54 | 0.72 |
| V1 | (0.25, 0.25, 0) | 82 | 0.012 | 1.51 | 0.46 | 1.07 | 0.09 | 0.89 | 0.79 |

The mean over all the levels is:

```
    1.68     0.72     0.69
    0.72     0.53     0.12
    0.69     0.12     0.99
```

These levels have 99% of the weight at the electrons' edge, with their potentials in eV:

| Level | k | ΔE (meV) | Weight | xx | yy | zz | yz | xz | xy |
| --- | --- | --- | --- | --- | --- | --- | --- | --- | --- |
| C1 | (0.5, 0.5, 0) | 0 | 0.399 | 1.98 | 0.01 | 0.93 | 0.29 | 0.71 | 0.23 |
| C1 | (0.5, 0.5, 0.333) | 15 | 0.245 | 1.68 | 0.02 | 0.06 | 0.08 | 0.22 | 0.29 |
| C1 | (0.5, 0.5, −0.333) | 15 | 0.245 | 1.68 | 0.02 | 0.06 | 0.08 | 0.22 | 0.29 |
| C1 | (0.25, 0.5, −0.333) | 70 | 0.039 | 1.36 | 0.04 | 0.78 | 0.01 | 0.52 | 0.48 |
| C1 | (−0.25, 0.5, 0.333) | 70 | 0.039 | 1.36 | 0.04 | 0.78 | 0.01 | 0.52 | 0.48 |
| C1 | (0, 0.5, 0.333) | 141 | 0.004 | 0.67 | 0.48 | 0.55 | 0.19 | 0.46 | 0.68 |
| C1 | (0, 0.5, −0.333) | 141 | 0.004 | 0.67 | 0.48 | 0.55 | 0.19 | 0.46 | 0.68 |
| C1 | (0.25, 0.5, 0) | 145 | 0.003 | 1.45 | 0.23 | 0.73 | 0.25 | 0.71 | 0.13 |
| C1 | (−0.25, 0.5, 0) | 145 | 0.003 | 1.45 | 0.23 | 0.73 | 0.25 | 0.71 | 0.13 |
| C1 | (0.25, 0.25, −0.333) | 153 | 0.002 | 1.47 | 0.63 | 0.71 | 0.08 | 0.60 | 0.12 |
| C1 | (−0.25, −0.25, 0.333) | 153 | 0.002 | 1.47 | 0.63 | 0.71 | 0.08 | 0.60 | 0.12 |
| C1 | (0.5, 0.25, −0.333) | 154 | 0.002 | 1.96 | 0.54 | 0.64 | 0.03 | 0.33 | 0.15 |
| C1 | (0.5, −0.25, 0.333) | 154 | 0.002 | 1.96 | 0.54 | 0.64 | 0.03 | 0.33 | 0.15 |

The mean over all the levels is:

```
    1.76     0.28     0.45
    0.28     0.03     0.16
    0.45     0.16     0.48
```

#### Mobility from the Boltzmann equation

AMSET 0.6.0 sums each state's rate of scattering into all the others, weighted by the overlaps of their orbitals (from the strained runs' mesh, without spin–orbit coupling), and then solves the Boltzmann equation with each state's own time. It counts polar optical phonons, from the permittivities and the one effective phonon above; sound waves, from the deformation potentials and the elastic constants; and ionised dopants, screened by the carriers. The carriers aren't allowed to screen the phonons' fields. To shorten its table of energies, AMSET is given a gap of 25 kT at most, which shows in the Fermi levels that it prints and lets heat excite too many carriers. That can spoil the conductivity and the Seebeck coefficient of the lightest doping, of which only the mobility is used. The elastic constants from the calculation of the elasticity, in GPa, were:

```
   44.5    14.7    20.3     1.8     0.0    -4.9
   14.7    37.0    16.9    -1.7    -1.9     0.8
   20.3    16.9    46.3     7.0    -3.5    -0.5
    1.8    -1.7     7.0     6.9     0.3    -0.4
    0.0    -1.9    -3.5     0.3    15.9     1.8
   -4.9     0.8    -0.5    -0.4     1.8     6.6
```

For electrons at 300 K the rates were summed on a 19×19×15 mesh. Its first doping is so light that it stands for the pure crystal, and a negative one means electrons. AMSET printed:

```
DOS parameters:
  ├── emin: -0.20 eV
  ├── emax: 1.22 eV
  ├── dos weight: 2
  └── n points: 330
Generating tetrahedral DOS:
  └── time: 0.3319 s
Intrinsic DOS Fermi level: 0.3231 eV
Calculated Fermi levels:
  conc [cm⁻³]    temp [K]    E_fermi [eV]
-------------  ----------  --------------
    -1.00e+15         300          0.3579
    -3.00e+17         300          0.4963
    -1.00e+18         300          0.5275
    -3.00e+18         300          0.5561
    -1.00e+19         300          0.5879
    -3.00e+19         300          0.6181
    -1.00e+20         300          0.6555
    -3.00e+20         300          0.7016
    -1.00e+21         300          0.7841
Calculated Fermi–Dirac cut-offs:
  ├── min: -0.113 eV
  └── max: 1.019 eV
Scattering mechanisms to be calculated: ADP, IMP, POP
Initializing deformation potential interpolator
Inverse screening length (β) and impurity concentration (Nᵢᵢ):
  conc [cm⁻³]    temp [K]    β² [a₀⁻²]    Nᵢᵢ [cm⁻³]
-------------  ----------  -----------  ------------
    -1.00e+15         300     3.48e-07      1.00e+15
    -3.00e+17         300     5.66e-05      3.00e+17
    -1.00e+18         300     1.88e-04      1.00e+18
    -3.00e+18         300     5.61e-04      3.00e+18
    -1.00e+19         300     1.83e-03      1.00e+19
    -3.00e+19         300     5.13e-03      3.00e+19
    -1.00e+20         300     1.40e-02      1.00e+20
    -3.00e+20         300     2.84e-02      3.00e+20
    -1.00e+21         300     5.49e-02      1.00e+21
Initializing POP scattering
  ├── average N_po: 2.5337
  ├── ω_po: 13.07 2π THz
  └── ħω: 0.0086 eV
Forking 16 processes to calculate scattering
  └── time: 0.6879 s
Scattering information:
  └── # ir k-points: 2708
Calculating rates for spin-up band 1
  ├── # k-points within Fermi–Dirac cut-offs: 4646
  └── time: 346.6578 s
Calculating rates for spin-up band 2
  ├── # k-points within Fermi–Dirac cut-offs: 5114
  └── time: 496.1636 s
Calculating rates for spin-up band 3
  ├── # k-points within Fermi–Dirac cut-offs: 2890
  └── time: 348.4330 s
Calculating rates for spin-up band 4
  ├── # k-points within Fermi–Dirac cut-offs: 0
  └── time: 0.0012 s
Calculating rates for spin-up band 5
  ├── # k-points within Fermi–Dirac cut-offs: 0
  └── time: 0.0010 s
Interpolating missing scattering rates
  └── time: 0.0682 s
Filling scattering rates [s⁻¹] outside FD cutoffs with:
  conc [cm⁻³]    temp [K]       ADP       IMP       POP
-------------  ----------  --------  --------  --------
    -1.00e+15         300  1.77e+13  1.24e+11  5.15e+14
    -3.00e+17         300  1.77e+13  2.96e+12  5.15e+14
    -1.00e+18         300  1.77e+13  5.62e+12  5.15e+14
    -3.00e+18         300  1.77e+13  1.03e+13  5.15e+14
    -1.00e+19         300  1.77e+13  1.96e+13  5.15e+14
    -3.00e+19         300  1.77e+13  3.25e+13  5.15e+14
    -1.00e+20         300  1.77e+13  5.16e+13  5.15e+14
    -3.00e+20         300  1.77e+13  8.04e+13  5.15e+14
    -1.00e+21         300  1.77e+13  1.30e+14  5.15e+14
Calculating conductivity, Seebeck, and electronic thermal conductivity
  └── time: 0.2882 s
Calculating overall mobility
  └── time: 0.2296 s
Average conductivity (σ), Seebeck (S) and mobility (μ) results:
  conc [cm⁻³]    temp [K]    σ [S/m]    S [µV/K]    μ [cm²/Vs]
-------------  ----------  ---------  ----------  ------------
    -1.00e+15         300   6.22e-02   -8.92e+02           2.6
    -3.00e+17         300   1.21e+01   -7.01e+02           2.5
    -1.00e+18         300   3.98e+01   -5.98e+02           2.5
    -3.00e+18         300   1.17e+02   -5.05e+02           2.4
    -1.00e+19         300   3.81e+02   -4.03e+02           2.4
    -3.00e+19         300   1.11e+03   -3.09e+02           2.3
    -1.00e+20         300   3.58e+03   -2.10e+02           2.2
    -3.00e+20         300   9.98e+03   -1.29e+02           2.1
    -1.00e+21         300   2.61e+04   -6.31e+01           1.6
```

Without the dopants' scattering, the mobility that it returned for the pure crystal is, in cm²/(V s):

```
    2.67    -0.55    -0.58
   -0.55     3.97     0.35
   -0.58     0.35     1.05
```

Its mean is 2.56, and a coarser mesh of 15×15×11 gives 2.69. Single entries are less sure, and any that symmetry forbids come from the mesh. By how much the mobility falls as each cause's rates rise, the scattering is 99% by polar optical phonons and 1% by sound waves' deformation of the bands. With a mass of 1.74 mₑ the time between collisions is τ = μm/e = 2.5 fs. The thermal speed √(3kT/m) is 0.88 Å/fs, so the free path is 2.2 Å. That is no more than an atomic spacing, so the Boltzmann equation has failed here, and the value shows only that the mobility is low. AMSET's two meshes together took 1553 s on 16 CPUs (AMD EPYC).

| Electrons per cm³ | Fermi level into the band (eV) | μ xx | μ yy | μ zz | Mean μ | Mean without the dopants' scattering |
| --- | --- | --- | --- | --- | --- | --- |
| 3×10¹⁷ | −0.150 | 2.62 | 3.90 | 1.03 | 2.52 | 2.56 |
| 10¹⁸ | −0.119 | 2.59 | 3.85 | 1.02 | 2.49 | 2.56 |
| 3×10¹⁸ | −0.090 | 2.55 | 3.78 | 0.996 | 2.44 | 2.56 |
| 10¹⁹ | −0.058 | 2.49 | 3.68 | 0.969 | 2.38 | 2.55 |
| 3×10¹⁹ | −0.028 | 2.43 | 3.58 | 0.942 | 2.32 | 2.53 |
| 10²⁰ | +0.009 | 2.34 | 3.46 | 0.899 | 2.23 | 2.48 |
| 3×10²⁰ | +0.055 | 2.14 | 3.26 | 0.833 | 2.08 | 2.36 |
| 10²¹ | +0.138 | 1.43 | 2.64 | 0.820 | 1.63 | 1.96 |

For electrons at 600 K the rates were summed on a 15×17×11 mesh. Its first doping is so light that it stands for the pure crystal, and a negative one means electrons. AMSET printed:

```
Average conductivity (σ), Seebeck (S) and mobility (μ) results:
  conc [cm⁻³]    temp [K]    σ [S/m]    S [µV/K]    μ [cm²/Vs]
-------------  ----------  ---------  ----------  ------------
    -1.00e+15         600   5.03e-02   -8.61e+02           1.1
    -3.00e+17         600   5.15e+00   -7.87e+02           1.1
    -1.00e+18         600   1.71e+01   -6.84e+02           1.1
    -3.00e+18         600   5.08e+01   -5.90e+02           1.1
    -1.00e+19         600   1.67e+02   -4.87e+02           1.0
    -3.00e+19         600   4.88e+02   -3.93e+02           1.0
    -1.00e+20         600   1.57e+03   -2.91e+02           1.0
    -3.00e+20         600   4.40e+03   -2.01e+02           0.9
    -1.00e+21         600   1.21e+04   -1.11e+02           0.8
```

Without the dopants' scattering, the mobility that it returned for the pure crystal is, in cm²/(V s):

```
    1.05    -0.21    -0.24
   -0.21     1.69     0.21
   -0.24     0.21     0.50
```

Its mean is 1.08, and a coarser mesh of 13×13×9 gives 1.10. By how much the mobility falls as each cause's rates rise, the scattering is 98% by polar optical phonons and 2% by sound waves' deformation of the bands. With a mass of 2.13 mₑ the time between collisions is τ = μm/e = 1.3 fs. The thermal speed √(3kT/m) is 1.1 Å/fs, so the free path is 1.5 Å. That is no more than an atomic spacing, so the Boltzmann equation has failed here, and the value shows only that the mobility is low. AMSET's two meshes together took 1159 s on 16 CPUs (Intel Xeon).

| Electrons per cm³ | Fermi level into the band (eV) | μ xx | μ yy | μ zz | Mean μ | Mean without the dopants' scattering |
| --- | --- | --- | --- | --- | --- | --- |
| 3×10¹⁷ | −0.355 | 1.04 | 1.68 | 0.498 | 1.07 | 1.08 |
| 10¹⁸ | −0.293 | 1.03 | 1.67 | 0.495 | 1.07 | 1.08 |
| 3×10¹⁸ | −0.236 | 1.02 | 1.66 | 0.491 | 1.06 | 1.08 |
| 10¹⁹ | −0.173 | 1.00 | 1.63 | 0.483 | 1.04 | 1.08 |
| 3×10¹⁹ | −0.115 | 0.979 | 1.59 | 0.474 | 1.02 | 1.07 |
| 10²⁰ | −0.049 | 0.935 | 1.54 | 0.463 | 0.978 | 1.05 |
| 3×10²⁰ | +0.019 | 0.850 | 1.44 | 0.453 | 0.915 | 0.997 |
| 10²¹ | +0.116 | 0.629 | 1.19 | 0.445 | 0.754 | 0.841 |

For electrons at 900 K the rates were summed on a 15×15×11 mesh. Its first doping is so light that it stands for the pure crystal, and a negative one means electrons. AMSET printed:

```
Average conductivity (σ), Seebeck (S) and mobility (μ) results:
  conc [cm⁻³]    temp [K]    σ [S/m]    S [µV/K]    μ [cm²/Vs]
-------------  ----------  ---------  ----------  ------------
    -1.00e+15         900   4.14e-02   -8.72e+02           0.6
    -3.00e+17         900   2.71e+00   -8.32e+02           0.6
    -1.00e+18         900   8.98e+00   -7.29e+02           0.6
    -3.00e+18         900   2.68e+01   -6.34e+02           0.6
    -1.00e+19         900   8.82e+01   -5.31e+02           0.6
    -3.00e+19         900   2.60e+02   -4.37e+02           0.5
    -1.00e+20         900   8.36e+02   -3.34e+02           0.5
    -3.00e+20         900   2.36e+03   -2.40e+02           0.5
    -1.00e+21         900   6.69e+03   -1.41e+02           0.4
```

Without the dopants' scattering, the mobility that it returned for the pure crystal is, in cm²/(V s):

```
    0.50    -0.10    -0.13
   -0.10     0.88     0.13
   -0.13     0.13     0.31
```

Its mean is 0.565, and a coarser mesh of 11×13×9 gives 0.576. By how much the mobility falls as each cause's rates rise, the scattering is 98% by polar optical phonons and 2% by sound waves' deformation of the bands. With a mass of 2.66 mₑ the time between collisions is τ = μm/e = 0.85 fs. The thermal speed √(3kT/m) is 1.2 Å/fs, so the free path is 1.1 Å. That is no more than an atomic spacing, so the Boltzmann equation has failed here, and the value shows only that the mobility is low. AMSET's two meshes together took 1510 s on 16 CPUs (Intel Xeon @ 2.80GHz).

| Electrons per cm³ | Fermi level into the band (eV) | μ xx | μ yy | μ zz | Mean μ | Mean without the dopants' scattering |
| --- | --- | --- | --- | --- | --- | --- |
| 3×10¹⁷ | −0.587 | 0.500 | 0.875 | 0.313 | 0.563 | 0.565 |
| 10¹⁸ | −0.493 | 0.498 | 0.872 | 0.312 | 0.561 | 0.565 |
| 3×10¹⁸ | −0.408 | 0.495 | 0.867 | 0.310 | 0.557 | 0.565 |
| 10¹⁹ | −0.314 | 0.488 | 0.857 | 0.306 | 0.551 | 0.564 |
| 3×10¹⁹ | −0.228 | 0.478 | 0.841 | 0.301 | 0.540 | 0.562 |
| 10²⁰ | −0.132 | 0.458 | 0.812 | 0.295 | 0.522 | 0.553 |
| 3×10²⁰ | −0.039 | 0.424 | 0.762 | 0.288 | 0.491 | 0.529 |
| 10²¹ | +0.080 | 0.337 | 0.638 | 0.277 | 0.417 | 0.456 |

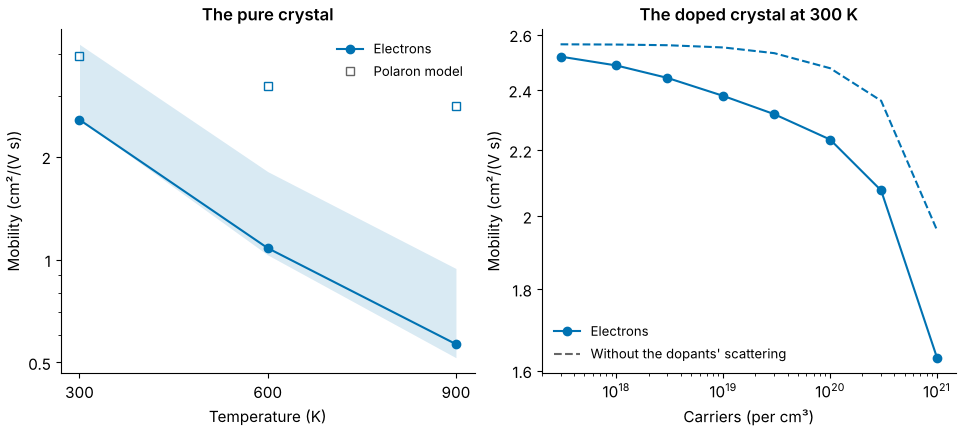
The mobility of electrons in state S3 of TlPd2Cl5 (S1), from the Boltzmann equation with calculated scattering rates. Lines are means over the three directions, and the shading on the left runs from the worst direction to the best, leaving out any along which the mass is over 3 at 300 K. Open squares are the polaron model's values, which count polar phonons alone and keep the mass at 300 K. On the right each carrier comes from one singly charged dopant. The free path is too short for the Boltzmann equation for electrons at 300, 600 and 900 K.

#### Rates of scattering

A carrier can emit a polar phonon only once it has that much energy, so that rate steps up there. Dopants scatter slow carriers most.

At 300 K AMSET returned these rates for electrons, per ps, averaged over the states in each range of energy. The dopants' are for 10¹⁹ per cm³.

| Energy from the edge (eV) | States | Deformation | Dopants | Polar phonons |
| --- | --- | --- | --- | --- |
| 0.005 | 16 | 1.71 | 89.7 | 331 |
| 0.013 | 48 | 3.76 | 112 | 398 |
| 0.025 | 48 | 4.24 | 50.6 | 497 |
| 0.035 | 54 | 4.27 | 35.8 | 469 |
| 0.044 | 50 | 4.49 | 26.9 | 440 |
| 0.054 | 60 | 4.77 | 28.7 | 437 |
| 0.063 | 62 | 5.35 | 28.1 | 421 |
| 0.073 | 64 | 5.49 | 20.1 | 417 |
| 0.081 | 70 | 5.72 | 17.8 | 407 |
| 0.092 | 90 | 6.04 | 15.7 | 395 |
| 0.102 | 60 | 6.50 | 15.5 | 398 |
| 0.111 | 104 | 7.01 | 22.4 | 397 |
| 0.121 | 108 | 8.90 | 45.8 | 423 |
| 0.131 | 138 | 8.48 | 25.9 | 457 |
| 0.141 | 98 | 8.69 | 15.4 | 410 |
| 0.151 | 114 | 8.39 | 14.8 | 416 |
| 0.159 | 130 | 8.21 | 12.3 | 408 |
| 0.170 | 108 | 8.79 | 9.89 | 382 |
| 0.180 | 120 | 8.54 | 9.01 | 387 |
| 0.190 | 150 | 8.44 | 10.6 | 375 |
| 0.199 | 170 | 10.8 | 36.7 | 363 |
| 0.208 | 146 | 10.6 | 22.6 | 417 |
| 0.218 | 196 | 11.8 | 21.3 | 421 |
| 0.228 | 182 | 11.3 | 13.3 | 407 |

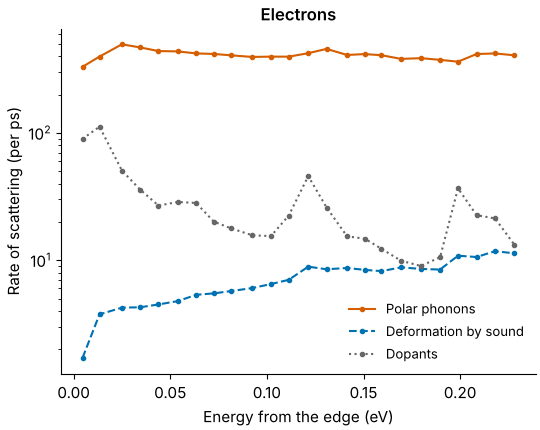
The rates at which electrons in state S3 of TlPd2Cl5 (S1) are scattered at 300 K, by cause, averaged over the states at each energy. The dopants' rate is for the doping that the table gives.

#### The undoped crystal, and its dopants

A band holds carriers as N = 2(m kT/2πħ²)^(3/2) levels at its edge would, with m the density-of-states mass above. Heat then excites nᵢ = √(N_c N_v) exp(−E_g/2kT) of each kind. The gap is 1.079 + 1.548 = 2.627 eV, with the correction from the dielectric-dependent hybrid of r²SCAN, and is kept at its value for atoms at rest. Hybrids differ in how much exact exchange they mix in, and so in the gap. In the calculation of this polymorph's optics, HSE06 widens it by 2.283 − 1.073 = 1.210 eV. That would multiply nᵢ at 300 K by exp((1.548 − 1.210) eV/2kT), which is about 690, and shows how uncertain nᵢ is.

| T (K) | N_c (per cm³) | N_v (per cm³) | E_g/2kT | nᵢ (per cm³) | Fermi level above the valence top (eV) |
| --- | --- | --- | --- | --- | --- |
| 300 | 1.05×10²⁰ | 4.58×10²⁰ | 50.80 | 0.0190 | 1.332 |
| 600 | 2.98×10²⁰ | 1.07×10²¹ | 25.40 | 5.25×10⁹ | 1.346 |
| 900 | 5.86×10²⁰ | 1.71×10²¹ | 16.93 | 4.43×10¹³ | 1.355 |

A singly charged acceptor that kept the band's shape would hold one of its holes as a hydrogen atom does. With the mean static permittivity of 10.37, it is bound by 13.606 eV × 4.03/10.37² = 510 meV, at a radius of 0.529 Å × 10.37/4.03 = 1.4 Å. That is under 5 Å, too small for this picture, so the real level depends on the dopant and is likely to be deep.

A singly charged donor that kept the band's shape would hold one of its electrons as a hydrogen atom does. With the mean static permittivity of 10.37, it is bound by 13.606 eV × 1.74/10.37² = 220 meV, at a radius of 0.529 Å × 10.37/1.74 = 3.1 Å. That is under 5 Å, too small for this picture, so the real level depends on the dopant and is likely to be deep.

Doping fills the band, which moves the absorption edge up once the Fermi level is inside it, and the free carriers reflect light below their plasma energy ħ√((σ/τ)/(ε_vac ε∞)), where ε_vac is the vacuum's permittivity. Carriers with a mass over 3 are left out. With a mean ε∞ of 5.54, at 300 K:

| Carriers | Per cm³ | Fermi level into the band (eV) | Mean σ/τ (10¹⁶ S/(m s)) | Plasma energy (eV) |
| --- | --- | --- | --- | --- |
| electrons | 10¹⁸ | −0.120 | 1.62 | 0.0120 |
| electrons | 10¹⁹ | −0.060 | 16.1 | 0.0378 |
| electrons | 10²⁰ | +0.008 | 157 | 0.118 |
| electrons | 10²¹ | +0.138 | 1180 | 0.323 |

#### The Hall effect

With one kind of carrier alone, a Hall measurement gives n/r in place of the carriers' density n. With one time between collisions, the factor r is 1 for a single parabolic band, and departs from it where bands are warped or where light and heavy carriers conduct together. The sums were taken on a mesh of 77×77×55. For each carrier, S is the sum of v²(−∂f/∂E) along an axis, in 1/mₑ, and A is that of the slopes times the band's curvature in the plane of two axes, in 1/mₑ². For a field along axis 3, r₃ = A₁₂/(S₁S₂), and likewise for the others. None is given where the carriers would have to move along an axis with a mass over 3, since they would hop. A time that changes with energy would raise r.

For electrons, axes 1, 2 and 3 lie along [−1 2 0], (0.87, 0.44, −0.25) and (0.29, −0.05, 0.95).

| T (K) | Per cm³ | S₁ | S₂ | S₃ | A₂₃ | A₁₃ | A₁₂ | r₃ |
| --- | --- | --- | --- | --- | --- | --- | --- | --- |
| 300 | 10¹⁷ | 0.9552 | 0.5704 | 0.1961 | 0.09097 | 0.1623 | 0.5441 | 1.00 |
| 300 | 10¹⁹ | 0.9525 | 0.5690 | 0.1953 | 0.08941 | 0.1605 | 0.5412 | 1.00 |
| 300 | 10²⁰ | 0.9274 | 0.5554 | 0.1898 | 0.07575 | 0.1449 | 0.5132 | 1.00 |
| 600 | 10¹⁷ | 0.7740 | 0.4522 | 0.1856 | 0.04028 | 0.09805 | 0.3603 | 1.03 |
| 600 | 10¹⁹ | 0.7719 | 0.4508 | 0.1855 | 0.03969 | 0.09730 | 0.3582 | 1.03 |
| 600 | 10²⁰ | 0.7528 | 0.4382 | 0.1846 | 0.03464 | 0.09082 | 0.3389 | 1.03 |
| 900 | 10¹⁷ | 0.6047 | 0.3475 | 0.1767 | 0.01986 | 0.06479 | 0.2316 | 1.11 |
| 900 | 10¹⁹ | 0.6033 | 0.3466 | 0.1766 | 0.01964 | 0.06446 | 0.2304 | 1.11 |
| 900 | 10²⁰ | 0.5905 | 0.3385 | 0.1760 | 0.01776 | 0.06160 | 0.2199 | 1.11 |

#### Limits

A mass's error bar is its largest change when a tenth of the k-points is left out of the fit. An error bar on a value with calculated scattering is its change on a coarser mesh. That covers the sampling alone, and not the functional or the model. The electrons' coupling to polar phonons is α = 4.5, and AMSET's rates are only of the first order in it, so their mobility from the Boltzmann equation is rough. Along (−0.30, 0.03, 0.95) the electrons' mass is over 3, so their motion that way would be by hopping, and band transport's values along it aren't to be believed. At 300, 600 and 900 K the electrons' free path is no more than an atomic spacing, so the Boltzmann equation fails there, with all that rests on it. Spin–orbit coupling is left out of S1 and S3, though heavy elements make up much of a band edge in the run that relaxed the cell, so that side's mass is uncertain. No Boltzmann mobility of S1 is given for holes. The holes' conductivity mass is over 3 electron masses, so they would go only about an atomic spacing between collisions, and band transport doesn't describe them. Scattering by optical phonons' short-range forces, by other defects and by grain boundaries is left out, which makes a mobility too high. AMSET counts each collision with a polar phonon in full, though most only deflect a carrier slightly, which makes it too low. These mobilities are of carriers that stay in their bands. One that traps itself on a site hops in every direction, and its band's mobility then doesn't apply. AMSET can't tell whether that happens. Whether the crystal can be doped is a question for its defects.

## The gap against temperature of TlPd2Cl5 in polymorph S1

Structure: S1 (P-1), 16 atoms

Atoms move even at 0 K, and that moves the band edges. The shift is found here by freezing the motion. In a supercell every phonon is given its root mean square amplitude at a temperature, with a random sign, and DFT gives the levels of that one arrangement. Each pattern of signs is calculated forward and reversed, which cancels every term that is odd in the displacements, and several patterns show how much is left of the cross terms between modes. The same signs serve at every temperature. Freezing the atoms is sound between levels that lie far more than a phonon's energy apart, and is rough for closer ones.

The levels are from VASP with r²SCAN+rVV10 at a cutoff of 500 eV. The density is summed at the one wave vector (¼, ¼, ¼) of the supercell, which can split degenerate levels a little, and the wave vectors of the band edges are added with no weight. The weighted point alone sets the Fermi level, so the occupations that VASP prints at the others mean nothing, and the edges are found by counting bands. Only differences from the same supercell at rest are used. A single edge's shift is measured from the cell's mean electrostatic potential, and only the gap's is free of that reference.

### The supercells and their phonons

A displaced supercell samples only the phonons whose waves fit it, so it should be wide in every direction. Among the multiples of the cell of its size, the roundest was taken, and a smaller one to show how much the size matters.

| Supercell | Atoms | Rows, in the cell's vectors | Lengths (Å) | Volume (Å³) |
| --- | --- | --- | --- | --- |
| Main | 80 | −1 1 1; 0 1 −1; −2 −1 0 | 12.43, 13.07, 13.95 | 1900 |
| Small | 32 | −1 −1 0; 0 1 1; −1 1 0 | 8.88, 9.65, 9.81 | 760 |

The phonons come from PET-MAD, a potential learned from r²SCAN, which is the one meant here unless another is named, by displacements of 0.02 Å at DFT's lattice. Its atoms were first relaxed, and moved by at most 0.033 Å. The modes are then laid on DFT's own positions. The main supercell has 237 modes besides the translations, all real. Their frequencies in THz are:

```
0.76 0.76 0.82 0.82 0.82 0.82 0.87 0.87 0.88 0.88 0.90 0.94 0.94 0.96 1.01 1.02
1.02 1.03 1.03 1.09 1.09 1.17 1.20 1.20 1.22 1.28 1.28 1.28 1.28 1.32 1.32 1.42
1.42 1.46 1.46 1.51 1.51 1.55 1.70 1.70 1.70 1.70 1.76 1.76 1.80 1.80 1.82 1.82
1.83 1.83 1.91 1.91 2.11 2.13 2.13 2.21 2.21 2.28 2.28 2.34 2.34 2.42 2.42 2.43
2.43 2.44 2.44 2.45 2.51 2.57 2.57 2.62 2.63 2.63 2.63 2.63 2.66 2.73 2.73 2.82
2.88 2.88 2.94 3.02 3.02 3.23 3.23 3.33 3.33 3.35 3.35 3.38 3.44 3.46 3.46 3.48
3.48 3.53 3.53 3.57 3.57 3.62 3.64 3.64 3.66 3.67 3.67 3.80 3.80 3.92 3.92 3.92
3.96 3.97 3.97 4.06 4.06 4.21 4.21 4.24 4.25 4.25 4.32 4.32 4.38 4.42 4.42 4.78
4.78 4.81 4.92 4.92 4.97 4.97 4.99 5.08 5.08 5.08 5.12 5.12 5.18 5.18 5.21 5.21
5.29 5.29 5.41 5.77 5.77 5.82 5.82 5.86 5.86 5.86 5.89 5.91 5.91 7.63 7.63 7.68
7.68 7.68 7.81 7.82 7.82 7.83 7.83 7.89 7.92 7.92 7.93 7.93 7.99 8.12 8.12 8.23
8.23 8.41 8.41 8.46 8.46 8.50 8.54 8.54 8.54 8.56 8.56 8.87 8.87 8.93 8.96 8.96
9.16 9.16 9.16 9.16 9.26 9.31 9.31 9.38 9.38 9.41 9.47 9.53 9.53 9.54 9.54 9.58
9.63 9.63 9.65 9.65 9.69 9.69 9.73 9.75 9.75 9.89 9.89 9.90 9.90 9.98 9.98 9.98
10.00 10.00 10.02 10.18 10.21 10.21 10.22 10.24 10.24 10.29 10.29 10.33 10.33
```

A mode of angular frequency ω has the mean square amplitude σ² = (ħ/2ω) coth(ħω/2kT), in coordinates weighted by the square root of the mass. Summed over the modes, that gives each element's root mean square displacement along one axis, in pm:

| T (K) | Cl | Pd | Tl |
| --- | --- | --- | --- |
| 0 | 5.8 | 4.0 | 4.7 |
| 75 | 7.2 | 5.4 | 8.5 |
| 150 | 9.2 | 7.2 | 11.8 |
| 300 | 12.7 | 10.0 | 16.6 |
| 600 | 17.8 | 14.1 | 23.5 |

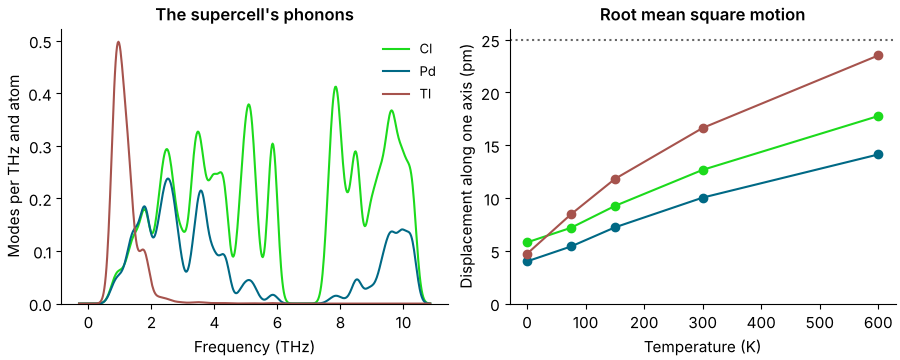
The phonons from which the supercell of 80 atoms is displaced, divided among the elements by their shares of each mode's kinetic energy (left), and each element's harmonic motion (right). Temperatures at which any element passes the dotted line aren't used.

Harmonic motion is taken as a guide only up to 25 pm, and the supercells are displaced as at 0, 300 and 600 K.

### The main supercell, of 80 atoms

At rest its 860 electrons fill 430 bands. VASP's settings, its cycles and its levels round the gap were:

```
ENCUT = 500
EDIFF = 2.4e-05
NBANDS = 502
ISMEAR = 0
SIGMA = 0.02
METAGGA = R2SCAN
LUSE_VDW = True
BPARAM = 11.95
CPARAM = 0.0093
ISYM = -1
```

```
       N       E                     dE             d eps       ncg     rms          rms(c)
DAV:   1    -0.130065613681E+04   -0.13007E+04   -0.15412E+01  3240   0.117E+01    0.510E+00
DAV:   2    -0.130078573952E+04   -0.12960E+00   -0.17602E+00  5685   0.460E+00    0.491E+00
DAV:   3    -0.130078844721E+04   -0.27077E-02   -0.65759E-02  5280   0.122E+00    0.393E+00
DAV:   4    -0.130080170257E+04   -0.13255E-01   -0.39811E-02  4950   0.658E-01    0.754E-01
DAV:   5    -0.130080173191E+04   -0.29338E-04   -0.54352E-03  5520   0.342E-01    0.209E-01
DAV:   6    -0.130080179348E+04   -0.61570E-04   -0.98346E-04  5040   0.117E-01    0.736E-02
DAV:   7    -0.130080183411E+04   -0.40627E-04   -0.19109E-04  3945   0.550E-02    0.309E-02
DAV:   8    -0.130080184194E+04   -0.78287E-05   -0.21195E-05  1905   0.262E-02    0.154E-02
DAV:   9    -0.130080183398E+04    0.79608E-05   -0.11977E-05  1800   0.189E-02    0.608E-03
DAV:  10    -0.130080183415E+04   -0.17943E-06   -0.70319E-06  1800   0.146E-02    0.399E-03
DAV:  11    -0.130080183519E+04   -0.10310E-05   -0.43017E-06  1800   0.109E-02    0.234E-03
DAV:  12    -0.130080183634E+04   -0.11544E-05   -0.28098E-06  1800   0.927E-03
   1 F= -.13008018E+04 E0= -.13008018E+04  d E =-.122007-107
```

```
 k-point     2 :       0.0000   -0.5000    0.0000
  band No.  band energies     occupation
    425       1.8668      2.00000
    426       2.0485      2.00000
    427       2.0485      2.00000
    428       2.0950      2.00000
    429       2.0950      2.00000
    430       2.2062      2.00000
    431       3.3839      0.00000
    432       3.3839      0.00000
    433       3.5503      0.00000
    434       3.5503      0.00000
    435       3.6184      0.00000
    436       3.6600      0.00000
 k-point     3 :       0.3333    0.1667   -0.5000
  band No.  band energies     occupation
    425       1.9569      2.00000
    426       2.0652      2.00000
    427       2.0796      2.00000
    428       2.0822      2.00000
    429       2.0945      2.00000
    430       2.1828      2.00000
    431       3.2792      0.00000
    432       3.4666      0.00000
    433       3.5173      0.00000
    434       3.5626      0.00000
    435       3.6161      0.00000
    436       3.6303      0.00000
```

In the supercell's zone the valence edge lies at (0, −0.5, 0), and the conduction edge at (0.333, 0.167, −0.5). The gap at rest is 3.2792 − 2.2062 = 1.0730 eV, the energy is −1300.8018 eV, and the root mean square force 0.008 eV/Å.

Vibrations mix levels that are closer than a phonon's energy, which here reaches 43 meV. So each edge is followed as the mean of a group of levels, cut off at the widest spacing that starts within 43 meV of the edge and ends beyond 35 meV. That is one level for the valence edge, at 2.2062 eV, and one level for the conduction edge, at 3.2792 eV. Their separation at rest is 1.0730 eV, and its change is taken as the gap's shift.

#### Main supercell at 0 K

Pattern 1, forward: 12 cycles, energy −1299.5656 eV, root mean square force 0.344 eV/Å.

```
 k-point     2 :       0.0000   -0.5000    0.0000
  band No.  band energies     occupation
    425       1.8957      2.00000
    426       2.0314      2.00000
    427       2.0364      2.00000
    428       2.0728      2.00000
    429       2.0925      2.00000
    430       2.1991      2.00000
    431       3.3422      0.00000
    432       3.3489      0.00000
    433       3.4900      0.00000
    434       3.5436      0.00000
    435       3.5702      0.00000
    436       3.5879      0.00000
 k-point     3 :       0.3333    0.1667   -0.5000
  band No.  band energies     occupation
    425       1.9700      2.00000
    426       2.0455      2.00000
    427       2.0685      2.00000
    428       2.0767      2.00000
    429       2.0936      2.00000
    430       2.1775      2.00000
    431       3.2395      0.00000
    432       3.4355      0.00000
    433       3.4891      0.00000
    434       3.5294      0.00000
    435       3.5738      0.00000
    436       3.6060      0.00000
```

Pattern 1, reversed: 12 cycles, energy −1299.5196 eV, root mean square force 0.392 eV/Å.

```
 k-point     2 :       0.0000   -0.5000    0.0000
  band No.  band energies     occupation
    425       1.9002      2.00000
    426       2.0651      2.00000
    427       2.0830      2.00000
    428       2.1088      2.00000
    429       2.1227      2.00000
    430       2.2194      2.00000
    431       3.3319      0.00000
    432       3.3851      0.00000
    433       3.4652      0.00000
    434       3.5107      0.00000
    435       3.5713      0.00000
    436       3.6234      0.00000
 k-point     3 :       0.3333    0.1667   -0.5000
  band No.  band energies     occupation
    425       1.9621      2.00000
    426       2.0811      2.00000
    427       2.0877      2.00000
    428       2.0996      2.00000
    429       2.1201      2.00000
    430       2.1966      2.00000
    431       3.2619      0.00000
    432       3.4166      0.00000
    433       3.4545      0.00000
    434       3.5036      0.00000
    435       3.5886      0.00000
    436       3.6208      0.00000
```

Pattern 2, forward: 12 cycles, energy −1299.5556 eV, root mean square force 0.359 eV/Å.

```
 k-point     2 :       0.0000   -0.5000    0.0000
  band No.  band energies     occupation
    425       1.8824      2.00000
    426       2.0338      2.00000
    427       2.0428      2.00000
    428       2.0879      2.00000
    429       2.1009      2.00000
    430       2.2098      2.00000
    431       3.3329      0.00000
    432       3.3523      0.00000
    433       3.4797      0.00000
    434       3.5190      0.00000
    435       3.5915      0.00000
    436       3.6289      0.00000
 k-point     3 :       0.3333    0.1667   -0.5000
  band No.  band energies     occupation
    425       1.9568      2.00000
    426       2.0356      2.00000
    427       2.0618      2.00000
    428       2.0781      2.00000
    429       2.1125      2.00000
    430       2.1941      2.00000
    431       3.2462      0.00000
    432       3.4116      0.00000
    433       3.4737      0.00000
    434       3.5236      0.00000
    435       3.5678      0.00000
    436       3.6253      0.00000
```

Pattern 2, reversed: 12 cycles, energy −1299.5366 eV, root mean square force 0.374 eV/Å.

```
 k-point     2 :       0.0000   -0.5000    0.0000
  band No.  band energies     occupation
    425       1.9153      2.00000
    426       2.0300      2.00000
    427       2.0651      2.00000
    428       2.0961      2.00000
    429       2.1408      2.00000
    430       2.2300      2.00000
    431       3.3578      0.00000
    432       3.3935      0.00000
    433       3.4626      0.00000
    434       3.5382      0.00000
    435       3.6027      0.00000
    436       3.6230      0.00000
 k-point     3 :       0.3333    0.1667   -0.5000
  band No.  band energies     occupation
    425       1.9829      2.00000
    426       2.0459      2.00000
    427       2.0731      2.00000
    428       2.1021      2.00000
    429       2.1360      2.00000
    430       2.2082      2.00000
    431       3.2634      0.00000
    432       3.4256      0.00000
    433       3.4905      0.00000
    434       3.5349      0.00000
    435       3.5805      0.00000
    436       3.6402      0.00000
```

Pattern 3, forward: 12 cycles, energy −1299.5338 eV, root mean square force 0.359 eV/Å.

```
 k-point     2 :       0.0000   -0.5000    0.0000
  band No.  band energies     occupation
    425       1.8875      2.00000
    426       2.0472      2.00000
    427       2.0656      2.00000
    428       2.0855      2.00000
    429       2.1126      2.00000
    430       2.2277      2.00000
    431       3.3529      0.00000
    432       3.3904      0.00000
    433       3.4990      0.00000
    434       3.5109      0.00000
    435       3.6174      0.00000
    436       3.6385      0.00000
 k-point     3 :       0.3333    0.1667   -0.5000
  band No.  band energies     occupation
    425       1.9676      2.00000
    426       2.0600      2.00000
    427       2.0713      2.00000
    428       2.0909      2.00000
    429       2.1119      2.00000
    430       2.2123      2.00000
    431       3.2715      0.00000
    432       3.4492      0.00000
    433       3.4810      0.00000
    434       3.5621      0.00000
    435       3.5711      0.00000
    436       3.6500      0.00000
```

Pattern 3, reversed: 12 cycles, energy −1299.5514 eV, root mean square force 0.349 eV/Å.

```
 k-point     2 :       0.0000   -0.5000    0.0000
  band No.  band energies     occupation
    425       1.8929      2.00000
    426       2.0334      2.00000
    427       2.0533      2.00000
    428       2.0888      2.00000
    429       2.1014      2.00000
    430       2.1963      2.00000
    431       3.3121      0.00000
    432       3.3403      0.00000
    433       3.4829      0.00000
    434       3.5185      0.00000
    435       3.5500      0.00000
    436       3.5680      0.00000
 k-point     3 :       0.3333    0.1667   -0.5000
  band No.  band energies     occupation
    425       1.9612      2.00000
    426       2.0484      2.00000
    427       2.0646      2.00000
    428       2.0901      2.00000
    429       2.1050      2.00000
    430       2.1750      2.00000
    431       3.2338      0.00000
    432       3.3749      0.00000
    433       3.4695      0.00000
    434       3.5043      0.00000
    435       3.5261      0.00000
    436       3.5805      0.00000
```

| Pattern | Separation, forward (eV) | Reversed (eV) | Their mean (eV) | Less that at rest (meV) | Valence edge's shift (meV) | Conduction edge's shift (meV) |
| --- | --- | --- | --- | --- | --- | --- |
| 1 | 1.0404 | 1.0425 | 1.0414 | −31.5 | +3.0 | −28.5 |
| 2 | 1.0364 | 1.0334 | 1.0349 | −38.1 | +13.7 | −24.4 |
| 3 | 1.0438 | 1.0375 | 1.0407 | −32.3 | +5.8 | −26.5 |

The mean shift of the gap is −34.0 meV, with a standard error of 2.1 meV over the 3 patterns.

#### Main supercell at 300 K

Pattern 1, forward: 12 cycles, energy −1297.4239 eV, root mean square force 0.458 eV/Å.

```
 k-point     2 :       0.0000   -0.5000    0.0000
  band No.  band energies     occupation
    425       1.9664      2.00000
    426       1.9841      2.00000
    427       2.0438      2.00000
    428       2.0703      2.00000
    429       2.1225      2.00000
    430       2.2206      2.00000
    431       3.2619      0.00000
    432       3.2888      0.00000
    433       3.4142      0.00000
    434       3.4330      0.00000
    435       3.4919      0.00000
    436       3.5433      0.00000
 k-point     3 :       0.3333    0.1667   -0.5000
  band No.  band energies     occupation
    425       1.9824      2.00000
    426       2.0175      2.00000
    427       2.0409      2.00000
    428       2.0901      2.00000
    429       2.1371      2.00000
    430       2.2152      2.00000
    431       3.1722      0.00000
    432       3.3678      0.00000
    433       3.4253      0.00000
    434       3.4488      0.00000
    435       3.5008      0.00000
    436       3.5519      0.00000
```

Pattern 1, reversed: 12 cycles, energy −1297.3467 eV, root mean square force 0.530 eV/Å.

```
 k-point     2 :       0.0000   -0.5000    0.0000
  band No.  band energies     occupation
    425       1.9755      2.00000
    426       2.0572      2.00000
    427       2.1114      2.00000
    428       2.1301      2.00000
    429       2.1588      2.00000
    430       2.2575      2.00000
    431       3.2254      0.00000
    432       3.3423      0.00000
    433       3.3635      0.00000
    434       3.4441      0.00000
    435       3.5121      0.00000
    436       3.5394      0.00000
 k-point     3 :       0.3333    0.1667   -0.5000
  band No.  band energies     occupation
    425       1.9982      2.00000
    426       2.0774      2.00000
    427       2.1016      2.00000
    428       2.1254      2.00000
    429       2.1591      2.00000
    430       2.2338      2.00000
    431       3.1831      0.00000
    432       3.3248      0.00000
    433       3.3771      0.00000
    434       3.4216      0.00000
    435       3.5151      0.00000
    436       3.5575      0.00000
```

Pattern 2, forward: 12 cycles, energy −1297.4362 eV, root mean square force 0.473 eV/Å.

```
 k-point     2 :       0.0000   -0.5000    0.0000
  band No.  band energies     occupation
    425       1.9762      2.00000
    426       2.0236      2.00000
    427       2.0619      2.00000
    428       2.0738      2.00000
    429       2.1564      2.00000
    430       2.2758      2.00000
    431       3.2624      0.00000
    432       3.3012      0.00000
    433       3.3812      0.00000
    434       3.4568      0.00000
    435       3.5203      0.00000
    436       3.5682      0.00000
 k-point     3 :       0.3333    0.1667   -0.5000
  band No.  band energies     occupation
    425       1.9784      2.00000
    426       2.0287      2.00000
    427       2.0561      2.00000
    428       2.0876      2.00000
    429       2.1689      2.00000
    430       2.2614      2.00000
    431       3.1948      0.00000
    432       3.3363      0.00000
    433       3.3985      0.00000
    434       3.4509      0.00000
    435       3.5069      0.00000
    436       3.5611      0.00000
```

Pattern 2, reversed: 12 cycles, energy −1297.4288 eV, root mean square force 0.491 eV/Å.

```
 k-point     2 :       0.0000   -0.5000    0.0000
  band No.  band energies     occupation
    425       1.9605      2.00000
    426       2.0070      2.00000
    427       2.0723      2.00000
    428       2.1381      2.00000
    429       2.2030      2.00000
    430       2.3211      2.00000
    431       3.2918      0.00000
    432       3.3423      0.00000
    433       3.3824      0.00000
    434       3.4696      0.00000
    435       3.5448      0.00000
    436       3.5558      0.00000
 k-point     3 :       0.3333    0.1667   -0.5000
  band No.  band energies     occupation
    425       1.9932      2.00000
    426       2.0200      2.00000
    427       2.0898      2.00000
    428       2.1440      2.00000
    429       2.1780      2.00000
    430       2.3180      2.00000
    431       3.1992      0.00000
    432       3.3235      0.00000
    433       3.4369      0.00000
    434       3.4695      0.00000
    435       3.5245      0.00000
    436       3.5807      0.00000
```

Pattern 3, forward: 12 cycles, energy −1297.3902 eV, root mean square force 0.487 eV/Å.

```
 k-point     2 :       0.0000   -0.5000    0.0000
  band No.  band energies     occupation
    425       1.9462      2.00000
    426       2.0527      2.00000
    427       2.0903      2.00000
    428       2.1173      2.00000
    429       2.1735      2.00000
    430       2.2804      2.00000
    431       3.2764      0.00000
    432       3.3338      0.00000
    433       3.4169      0.00000
    434       3.4551      0.00000
    435       3.5534      0.00000
    436       3.5790      0.00000
 k-point     3 :       0.3333    0.1667   -0.5000
  band No.  band energies     occupation
    425       2.0042      2.00000
    426       2.0621      2.00000
    427       2.0770      2.00000
    428       2.1228      2.00000
    429       2.1683      2.00000
    430       2.2904      2.00000
    431       3.2113      0.00000
    432       3.3760      0.00000
    433       3.4204      0.00000
    434       3.4854      0.00000
    435       3.5172      0.00000
    436       3.5977      0.00000
```

Pattern 3, reversed: 12 cycles, energy −1297.3979 eV, root mean square force 0.466 eV/Å.

```
 k-point     2 :       0.0000   -0.5000    0.0000
  band No.  band energies     occupation
    425       1.9484      2.00000
    426       2.0236      2.00000
    427       2.0507      2.00000
    428       2.0814      2.00000
    429       2.1011      2.00000
    430       2.1793      2.00000
    431       3.2320      0.00000
    432       3.2909      0.00000
    433       3.3988      0.00000
    434       3.4395      0.00000
    435       3.4671      0.00000
    436       3.5192      0.00000
 k-point     3 :       0.3333    0.1667   -0.5000
  band No.  band energies     occupation
    425       1.9850      2.00000
    426       2.0407      2.00000
    427       2.0565      2.00000
    428       2.0944      2.00000
    429       2.1096      2.00000
    430       2.1713      2.00000
    431       3.1846      0.00000
    432       3.2867      0.00000
    433       3.4007      0.00000
    434       3.4324      0.00000
    435       3.4561      0.00000
    436       3.5109      0.00000
```

| Pattern | Separation, forward (eV) | Reversed (eV) | Their mean (eV) | Less that at rest (meV) | Valence edge's shift (meV) | Conduction edge's shift (meV) |
| --- | --- | --- | --- | --- | --- | --- |
| 1 | 0.9516 | 0.9256 | 0.9386 | −134.4 | +32.8 | −101.6 |
| 2 | 0.9190 | 0.8781 | 0.8985 | −174.4 | +92.2 | −82.2 |
| 3 | 0.9309 | 1.0053 | 0.9681 | −104.9 | +23.6 | −81.2 |

The mean shift of the gap is −137.9 meV, with a standard error of 20.2 meV over the 3 patterns.

#### Main supercell at 600 K

Pattern 1, forward: 12 cycles, energy −1294.2901 eV, root mean square force 0.624 eV/Å.

```
 k-point     2 :       0.0000   -0.5000    0.0000
  band No.  band energies     occupation
    425       1.9835      2.00000
    426       2.0197      2.00000
    427       2.0812      2.00000
    428       2.0955      2.00000
    429       2.1666      2.00000
    430       2.2811      2.00000
    431       3.1688      0.00000
    432       3.2103      0.00000
    433       3.3067      0.00000
    434       3.3313      0.00000
    435       3.3871      0.00000
    436       3.4792      0.00000
 k-point     3 :       0.3333    0.1667   -0.5000
  band No.  band energies     occupation
    425       2.0114      2.00000
    426       2.0363      2.00000
    427       2.0606      2.00000
    428       2.1109      2.00000
    429       2.1817      2.00000
    430       2.2897      2.00000
    431       3.0938      0.00000
    432       3.2727      0.00000
    433       3.3160      0.00000
    434       3.3610      0.00000
    435       3.4029      0.00000
    436       3.4801      0.00000
```

Pattern 1, reversed: 12 cycles, energy −1294.0687 eV, root mean square force 0.754 eV/Å.

```
 k-point     2 :       0.0000   -0.5000    0.0000
  band No.  band energies     occupation
    425       2.0366      2.00000
    426       2.0552      2.00000
    427       2.1235      2.00000
    428       2.1612      2.00000
    429       2.1791      2.00000
    430       2.3086      2.00000
    431       3.0960      0.00000
    432       3.2528      0.00000
    433       3.2959      0.00000
    434       3.3543      0.00000
    435       3.4225      0.00000
    436       3.4539      0.00000
 k-point     3 :       0.3333    0.1667   -0.5000
  band No.  band energies     occupation
    425       2.0454      2.00000
    426       2.0820      2.00000
    427       2.1220      2.00000
    428       2.1521      2.00000
    429       2.1874      2.00000
    430       2.2850      2.00000
    431       3.0762      0.00000
    432       3.2292      0.00000
    433       3.2884      0.00000
    434       3.3320      0.00000
    435       3.4278      0.00000
    436       3.4740      0.00000
```

Pattern 2, forward: 12 cycles, energy −1294.3224 eV, root mean square force 0.639 eV/Å.

```
 k-point     2 :       0.0000   -0.5000    0.0000
  band No.  band energies     occupation
    425       2.0133      2.00000
    426       2.0305      2.00000
    427       2.0780      2.00000
    428       2.1096      2.00000
    429       2.1864      2.00000
    430       2.3411      2.00000
    431       3.1774      0.00000
    432       3.2245      0.00000
    433       3.2876      0.00000
    434       3.3704      0.00000
    435       3.4221      0.00000
    436       3.4851      0.00000
 k-point     3 :       0.3333    0.1667   -0.5000
  band No.  band energies     occupation
    425       2.0123      2.00000
    426       2.0463      2.00000
    427       2.0685      2.00000
    428       2.1203      2.00000
    429       2.2003      2.00000
    430       2.3246      2.00000
    431       3.1217      0.00000
    432       3.2421      0.00000
    433       3.3093      0.00000
    434       3.3704      0.00000
    435       3.4179      0.00000
    436       3.4766      0.00000
```

Pattern 2, reversed: 12 cycles, energy −1294.3496 eV, root mean square force 0.662 eV/Å.

```
 k-point     2 :       0.0000   -0.5000    0.0000
  band No.  band energies     occupation
    425       1.9921      2.00000
    426       2.0438      2.00000
    427       2.1390      2.00000
    428       2.1899      2.00000
    429       2.2501      2.00000
    430       2.4376      2.00000
    431       3.2166      0.00000
    432       3.2782      0.00000
    433       3.3051      0.00000
    434       3.3902      0.00000
    435       3.4781      0.00000
    436       3.4841      0.00000
 k-point     3 :       0.3333    0.1667   -0.5000
  band No.  band energies     occupation
    425       1.9971      2.00000
    426       2.0325      2.00000
    427       2.1694      2.00000
    428       2.1824      2.00000
    429       2.2233      2.00000
    430       2.4404      2.00000
    431       3.1278      0.00000
    432       3.2336      0.00000
    433       3.3606      0.00000
    434       3.4021      0.00000
    435       3.4567      0.00000
    436       3.5031      0.00000
```

Pattern 3, forward: 12 cycles, energy −1294.1844 eV, root mean square force 0.684 eV/Å.

```
 k-point     2 :       0.0000   -0.5000    0.0000
  band No.  band energies     occupation
    425       2.0155      2.00000
    426       2.0660      2.00000
    427       2.0978      2.00000
    428       2.1555      2.00000
    429       2.2214      2.00000
    430       2.3313      2.00000
    431       3.1871      0.00000
    432       3.2617      0.00000
    433       3.3271      0.00000
    434       3.4019      0.00000
    435       3.4796      0.00000
    436       3.5000      0.00000
 k-point     3 :       0.3333    0.1667   -0.5000
  band No.  band energies     occupation
    425       2.0522      2.00000
    426       2.0744      2.00000
    427       2.0867      2.00000
    428       2.1557      2.00000
    429       2.2062      2.00000
    430       2.3645      2.00000
    431       3.1422      0.00000
    432       3.2879      0.00000
    433       3.3378      0.00000
    434       3.4156      0.00000
    435       3.4504      0.00000
    436       3.5169      0.00000
```

Pattern 3, reversed: 12 cycles, energy −1294.2325 eV, root mean square force 0.639 eV/Å.

```
 k-point     2 :       0.0000   -0.5000    0.0000
  band No.  band energies     occupation
    425       1.9976      2.00000
    426       2.0422      2.00000
    427       2.0767      2.00000
    428       2.0966      2.00000
    429       2.1190      2.00000
    430       2.1873      2.00000
    431       3.1296      0.00000
    432       3.2241      0.00000
    433       3.2724      0.00000
    434       3.3463      0.00000
    435       3.3856      0.00000
    436       3.4557      0.00000
 k-point     3 :       0.3333    0.1667   -0.5000
  band No.  band energies     occupation
    425       2.0241      2.00000
    426       2.0551      2.00000
    427       2.0740      2.00000
    428       2.1131      2.00000
    429       2.1330      2.00000
    430       2.1897      2.00000
    431       3.1102      0.00000
    432       3.1903      0.00000
    433       3.2944      0.00000
    434       3.3412      0.00000
    435       3.3723      0.00000
    436       3.4319      0.00000
```

| Pattern | Separation, forward (eV) | Reversed (eV) | Their mean (eV) | Less that at rest (meV) | Valence edge's shift (meV) | Conduction edge's shift (meV) |
| --- | --- | --- | --- | --- | --- | --- |
| 1 | 0.8127 | 0.7676 | 0.7901 | −282.9 | +88.7 | −194.2 |
| 2 | 0.7806 | 0.6902 | 0.7354 | −337.6 | +183.2 | −154.4 |
| 3 | 0.8109 | 0.9229 | 0.8669 | −206.1 | +53.1 | −153.0 |

The mean shift of the gap is −275.5 meV, with a standard error of 38.1 meV over the 3 patterns.

### The small supercell, of 32 atoms

At rest its 344 electrons fill 172 bands. VASP's settings, its cycles and its levels round the gap were:

```
ENCUT = 500
EDIFF = 9.6e-06
NBANDS = 201
ISMEAR = 0
SIGMA = 0.02
METAGGA = R2SCAN
LUSE_VDW = True
BPARAM = 11.95
CPARAM = 0.0093
ISYM = -1
```

```
       N       E                     dE             d eps       ncg     rms          rms(c)
DAV:   1    -0.520822689987E+03   -0.52082E+03   -0.72089E+00  1632   0.208E+01    0.535E+00
DAV:   2    -0.520354877732E+03    0.46781E+00   -0.16566E+00  1984   0.140E+01    0.288E+00
DAV:   3    -0.520377418604E+03   -0.22541E-01   -0.26615E-01  1960   0.261E+00    0.227E+00
DAV:   4    -0.520389393311E+03   -0.11975E-01   -0.10666E-01  2144   0.229E+00    0.670E-01
DAV:   5    -0.520380665035E+03    0.87283E-02   -0.25382E-02  1856   0.158E+00    0.372E-01
DAV:   6    -0.520381010188E+03   -0.34515E-03   -0.99828E-03  2000   0.379E-01    0.894E-02
DAV:   7    -0.520381060223E+03   -0.50036E-04   -0.75728E-04  2032   0.173E-01    0.508E-02
DAV:   8    -0.520381074772E+03   -0.14549E-04   -0.10016E-04  1704   0.625E-02    0.257E-02
DAV:   9    -0.520381080975E+03   -0.62025E-05   -0.73334E-06   760   0.298E-02    0.142E-02
DAV:  10    -0.520381078840E+03    0.21347E-05   -0.72655E-06   720   0.263E-02    0.314E-03
DAV:  11    -0.520381078976E+03   -0.13595E-06   -0.51922E-06   720   0.164E-02    0.234E-03
DAV:  12    -0.520381079500E+03   -0.52392E-06   -0.27267E-06   720   0.145E-02
   1 F= -.52038108E+03 E0= -.52038108E+03  d E =-.398504E-45
```

```
 k-point     2 :      -0.5000   -0.5000   -0.5000
  band No.  band energies     occupation
    167       1.6925      2.00000
    168       1.7087      2.00000
    169       1.7223      2.00000
    170       1.8320      2.00000
    171       2.1025      2.00000
    172       2.2077      2.00000
    173       3.3925      0.00000
    174       3.5833      0.00000
    175       3.6099      0.00000
    176       3.6577      0.00000
    177       3.9124      0.00000
    178       3.9625      0.00000
 k-point     3 :       0.0000   -0.1667    0.0000
  band No.  band energies     occupation
    167       1.7628      2.00000
    168       1.7779      2.00000
    169       1.8016      2.00000
    170       1.9536      2.00000
    171       2.0160      2.00000
    172       2.1864      2.00000
    173       3.2782      0.00000
    174       3.5197      0.00000
    175       3.7243      0.00000
    176       3.8166      0.00000
    177       3.8705      0.00000
    178       3.9383      0.00000
```

In the supercell's zone the valence edge lies at (−0.5, −0.5, −0.5), and the conduction edge at (0, −0.167, 0). The gap at rest is 3.2782 − 2.2077 = 1.0705 eV, the energy is −520.3811 eV, and the root mean square force 0.021 eV/Å.

Vibrations mix levels that are closer than a phonon's energy, which here reaches 42 meV. So each edge is followed as the mean of a group of levels, cut off at the widest spacing that starts within 42 meV of the edge and ends beyond 35 meV. That is one level for the valence edge, at 2.2077 eV, and one level for the conduction edge, at 3.2782 eV. Their separation at rest is 1.0705 eV, and its change is taken as the gap's shift.

#### Small supercell at 300 K

Pattern 1, forward: 12 cycles, energy −519.0583 eV, root mean square force 0.471 eV/Å.

```
 k-point     2 :      -0.5000   -0.5000   -0.5000
  band No.  band energies     occupation
    167       1.7626      2.00000
    168       1.8041      2.00000
    169       1.8420      2.00000
    170       1.9443      2.00000
    171       2.1521      2.00000
    172       2.2499      2.00000
    173       3.2874      0.00000
    174       3.4471      0.00000
    175       3.5340      0.00000
    176       3.6820      0.00000
    177       3.8246      0.00000
    178       3.8698      0.00000
 k-point     3 :       0.0000   -0.1667    0.0000
  band No.  band energies     occupation
    167       1.7880      2.00000
    168       1.8335      2.00000
    169       1.9109      2.00000
    170       1.9822      2.00000
    171       2.1033      2.00000
    172       2.2270      2.00000
    173       3.1883      0.00000
    174       3.3926      0.00000
    175       3.6427      0.00000
    176       3.7555      0.00000
    177       3.8260      0.00000
    178       3.9062      0.00000
```

Pattern 1, reversed: 12 cycles, energy −519.0149 eV, root mean square force 0.482 eV/Å.

```
 k-point     2 :      -0.5000   -0.5000   -0.5000
  band No.  band energies     occupation
    167       1.6815      2.00000
    168       1.7148      2.00000
    169       1.7804      2.00000
    170       1.8989      2.00000
    171       2.0336      2.00000
    172       2.2227      2.00000
    173       3.2648      0.00000
    174       3.4798      0.00000
    175       3.5278      0.00000
    176       3.5461      0.00000
    177       3.7925      0.00000
    178       3.9212      0.00000
 k-point     3 :       0.0000   -0.1667    0.0000
  band No.  band energies     occupation
    167       1.7615      2.00000
    168       1.7681      2.00000
    169       1.8186      2.00000
    170       1.9365      2.00000
    171       2.0867      2.00000
    172       2.2038      2.00000
    173       3.2468      0.00000
    174       3.4145      0.00000
    175       3.5701      0.00000
    176       3.6984      0.00000
    177       3.8304      0.00000
    178       3.8884      0.00000
```

Pattern 2, forward: 12 cycles, energy −519.0224 eV, root mean square force 0.490 eV/Å.

```
 k-point     2 :      -0.5000   -0.5000   -0.5000
  band No.  band energies     occupation
    167       1.7196      2.00000
    168       1.7361      2.00000
    169       1.7638      2.00000
    170       1.9027      2.00000
    171       2.1571      2.00000
    172       2.3233      2.00000
    173       3.3355      0.00000
    174       3.4487      0.00000
    175       3.5584      0.00000
    176       3.6814      0.00000
    177       3.8653      0.00000
    178       3.9414      0.00000
 k-point     3 :       0.0000   -0.1667    0.0000
  band No.  band energies     occupation
    167       1.7783      2.00000
    168       1.8109      2.00000
    169       1.8541      2.00000
    170       2.0094      2.00000
    171       2.1150      2.00000
    172       2.2800      2.00000
    173       3.2605      0.00000
    174       3.4209      0.00000
    175       3.6971      0.00000
    176       3.7962      0.00000
    177       3.8468      0.00000
    178       3.9090      0.00000
```

Pattern 2, reversed: 12 cycles, energy −518.9978 eV, root mean square force 0.478 eV/Å.

```
 k-point     2 :      -0.5000   -0.5000   -0.5000
  band No.  band energies     occupation
    167       1.7325      2.00000
    168       1.7443      2.00000
    169       1.7537      2.00000
    170       1.8306      2.00000
    171       2.0258      2.00000
    172       2.1376      2.00000
    173       3.2689      0.00000
    174       3.4255      0.00000
    175       3.4903      0.00000
    176       3.6773      0.00000
    177       3.8182      0.00000
    178       3.8336      0.00000
 k-point     3 :       0.0000   -0.1667    0.0000
  band No.  band energies     occupation
    167       1.7853      2.00000
    168       1.8135      2.00000
    169       1.8497      2.00000
    170       1.9224      2.00000
    171       1.9716      2.00000
    172       2.1223      2.00000
    173       3.1029      0.00000
    174       3.4155      0.00000
    175       3.5476      0.00000
    176       3.6895      0.00000
    177       3.7789      0.00000
    178       3.9030      0.00000
```

| Pattern | Separation, forward (eV) | Reversed (eV) | Their mean (eV) | Less that at rest (meV) | Valence edge's shift (meV) | Conduction edge's shift (meV) |
| --- | --- | --- | --- | --- | --- | --- |
| 1 | 0.9384 | 1.0241 | 0.9812 | −89.3 | +28.6 | −60.6 |
| 2 | 0.9372 | 0.9653 | 0.9512 | −119.3 | +22.8 | −96.5 |

The mean shift of the gap is −104.3 meV, with a standard error of 15.0 meV over the 2 patterns.

### Wider groups of levels

Displacements also make the edge's levels repel those a little further out. That narrows the gap in the real crystal too, but a supercell holds only a few of those levels, and one that happens to lie close can push far too hard. In a flat band the outermost level is also just that of the site which the displacements favour most. The mean of a wider group, cut off at the widest spacing between 0.15 and 0.35 eV from the edge, has none of these effects among its own levels, real or not, though it keeps those with deeper ones, and may take in other bands that move differently. Its difference from the edge's own shift is counted as an error. In the main supercell the wide groups have 5 and 1 of the valence and conduction levels, whose means lie 1.1806 eV apart at rest. In the small supercell the wide groups have 2 and 1 of the valence and conduction levels, whose means lie 1.1231 eV apart at rest.

| Supercell | T (K) | Pattern | Separation, forward (eV) | Reversed (eV) | Their mean less that at rest (meV) |
| --- | --- | --- | --- | --- | --- |
| Main | 0 | 1 | 1.1531 | 1.1421 | −33.0 |
| Main | 0 | 2 | 1.1512 | 1.1510 | −29.5 |
| Main | 0 | 3 | 1.1638 | 1.1392 | −29.1 |
| Main | 300 | 1 | 1.0839 | 1.0401 | −118.5 |
| Main | 300 | 2 | 1.0765 | 1.0509 | −116.9 |
| Main | 300 | 3 | 1.0685 | 1.0974 | −97.6 |
| Main | 600 | 1 | 0.9650 | 0.9107 | −242.7 |
| Main | 600 | 2 | 0.9726 | 0.9157 | −236.4 |
| Main | 600 | 3 | 0.9678 | 1.0058 | −193.7 |
| Small | 300 | 1 | 0.9873 | 1.1187 | −70.1 |
| Small | 300 | 2 | 1.0203 | 1.0212 | −102.3 |

### The amplitudes against DFT's forces

The displaced supercells also test the amplitudes. DFT's forces F do the work W = −F·u against the displacements u, which for harmonic motion is twice the energy E above rest. So 2E − W/2 is the quadratic part of DFT's energy, which should equal the potential's harmonic energy, and W/2 − E is the quartic part.

| T (K) | Pattern | Potential's harmonic energy (eV) | E, mean of the pair (eV) | W, mean of the pair (eV) | Quadratic part (eV) | Quartic part (eV) |
| --- | --- | --- | --- | --- | --- | --- |
| 0 | 1 | 1.236 | 1.259 | 2.532 | 1.253 | 0.007 |
| 0 | 2 | 1.236 | 1.256 | 2.513 | 1.255 | 0.001 |
| 0 | 3 | 1.236 | 1.259 | 2.529 | 1.254 | 0.005 |
| 300 | 1 | 3.289 | 3.417 | 6.967 | 3.350 | 0.067 |
| 300 | 2 | 3.289 | 3.369 | 6.798 | 3.340 | 0.030 |
| 300 | 3 | 3.289 | 3.408 | 6.927 | 3.352 | 0.056 |
| 600 | 1 | 6.242 | 6.622 | 13.769 | 6.360 | 0.262 |
| 600 | 2 | 6.242 | 6.466 | 13.186 | 6.339 | 0.127 |
| 600 | 3 | 6.242 | 6.593 | 13.672 | 6.351 | 0.242 |

The mean work over twice the potential's mean harmonic energy is r = 1.021 at 0 K, r = 1.049 at 300 K and r = 1.085 at 600 K. A ratio above 1, from either part, means that DFT's own amplitudes would be smaller. Their squares, and with them the shift, go as 1/√r at 0 K and nearer to 1/r when warm.

### Polar waves longer than the supercell

The Born charges haven't been calculated, so the part of the polar phonons whose waves are longer than the supercell isn't given. It would narrow the gap further.

### Thermal expansion

The expansion hasn't been calculated up to these temperatures, so the shifts are at a fixed lattice.

### Error bars and the sum

The sampling error is the standard error over the patterns. The error from the choice of levels is the difference from the wide groups' mean shifts, of −30.5 meV at 0 K, −111.0 meV at 300 K and −224.3 meV at 600 K. The error from the size is the difference between the two supercells' wide groups at 300 K, |−111.0 − (−86.2)| = 24.8 meV, or that difference's standard error of 17.5 meV if it is more. It includes the smaller supercell's sampling noise and its coarser sum over the electrons' wave vectors, and tests no direction in which the two are equally long. At another temperature it is multiplied by the ratio of the wide groups' shifts, capped at 2. The error from the amplitudes is the shift times |1/√r − 1| at 0 K, and times |1/r − 1| above.

| T (K) | Sampling (meV) | Choice of levels (meV) | Supercell's size, by the wider groups (meV) | Amplitudes (meV) | In quadrature (meV) | DFT's restoring work over the harmonic one |
| --- | --- | --- | --- | --- | --- | --- |
| 0 | 2.1 | 3.5 | 6.8 | 0.3 | 7.9 | 1.02 |
| 300 | 20.2 | 26.9 | 24.8 | 6.4 | 42.2 | 1.05 |
| 600 | 38.1 | 51.2 | 49.6 | 21.5 | 83.6 | 1.08 |

| T (K) | In the supercell (meV) |
| --- | --- |
| 0 | −34 ± 8 |
| 300 | −138 ± 42 |
| 600 | −276 ± 84 |

Between 300 and 600 K the slope is (−276 − (−138))/300 = −0.460 meV/K. The patterns' own slopes in the supercell are −0.495, −0.544 and −0.337 meV/K, with a standard error of 0.062. The errors from the levels, the size and the amplitudes change between those temperatures by 0.081, 0.083 and 0.050 meV/K, and all four in quadrature give ±0.141 meV/K.

If one phonon of energy E did it all, the supercell's shift would be A coth(E/2kT). A least-squares fit to the three temperatures gives A = −33.8 meV and E = 12.8 meV, and misses by at most 1.5 meV. Fitted one at a time, the patterns give 11.4, 11.8 and 16.3 meV, a standard error of 1.6. Fitted in the same way, the wider groups of levels give 14.1. The supercell's mean phonon has 20.9 meV.

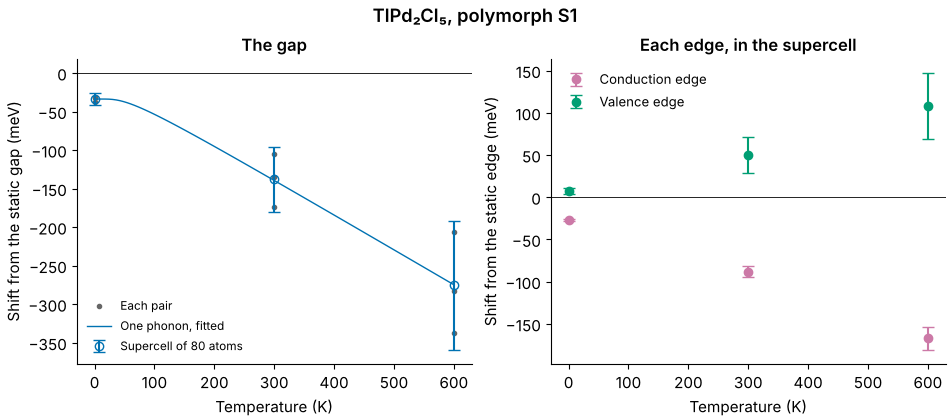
The gap's shift from its value with the atoms at rest, with its error bars (left), and each edge's shift in the main supercell, with its standard error (right).

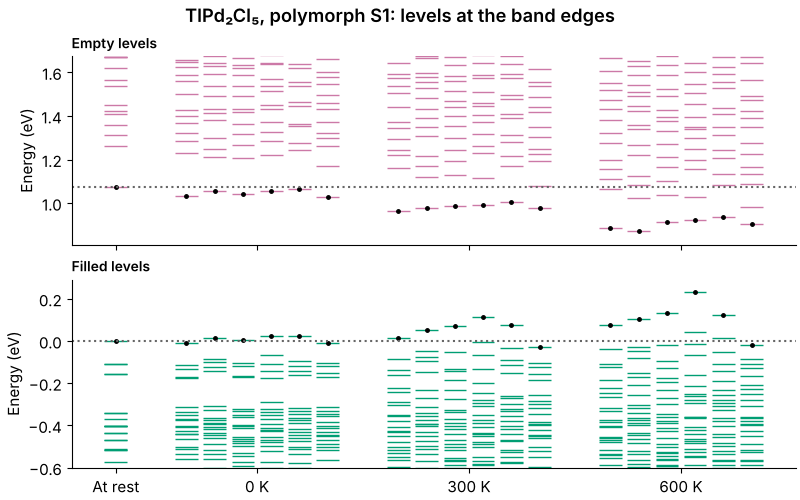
The levels at each band edge's wave vector in the main supercell, at rest and in each displaced arrangement that is used, measured from the highest filled level at rest. Black dots are the means that stand for the edges, and the dotted lines are those at rest.

### Limits

No bar covers the functional's error in the coupling. Self-trapping and spin–orbit coupling are left out. Each edge is followed at one wave vector, and another may pass it.

The polar waves longer than the supercell are left out, and would narrow the gap further.

Thermal expansion is left out.

### Wall time and hardware

Phonons by finite displacements in PET-MAD, supercells of 80 and 32 atoms: 27 s of wall time on 16 virtual x86-64 CPUs (AMD EPYC), loading included

## Molecular dynamics of TlPd2Cl5, polymorph S1

Classical molecular dynamics in a learned interatomic potential, by velocity Verlet with stochastic rescaling of the velocities and of the cell, which sample the constant-temperature, constant-pressure ensemble. It asks whether the structure survives heat, where it melts, and how its atoms move. The nuclei are classical, which overstates the heat capacity and the expansion of light or stiffly bound atoms near room temperature, and understates their motion. The potential has no explicit electrons. The runs last tens of picoseconds in small boxes, so surviving them shows that nothing happens quickly, and says nothing of slow decomposition.

### The box

Relaxed again in the learned potential, the cell has 16 atoms, with a = 6.443, b = 6.779 and c = 9.250 Å, α = 108.2°, β = 94.9° and γ = 96.4°. Its volume is 23.649 Å³ per atom, 0.7% less than in r²SCAN+rVV10. This is the smallest cell with its shortest edges, and all directions below refer to it.

| Atom | Element | x | y | z |
| --- | --- | --- | --- | --- |
| 1 | Cl | 0.8966 | 0.3403 | 0.1019 |
| 2 | Cl | 0.8091 | 0.6510 | 0.4358 |
| 3 | Cl | 0.3929 | 0.5277 | 0.1838 |
| 4 | Cl | 0.7010 | 0.1750 | 0.4769 |
| 5 | Cl | 0.1034 | 0.6597 | 0.8981 |
| 6 | Cl | 0.2990 | 0.8250 | 0.5231 |
| 7 | Cl | 0.3345 | 0.0524 | 0.1963 |
| 8 | Cl | 0.6655 | 0.9476 | 0.8037 |
| 9 | Cl | 0.1909 | 0.3490 | 0.5642 |
| 10 | Cl | 0.6071 | 0.4723 | 0.8162 |
| 11 | Pd | 0.4411 | 0.6461 | 0.6735 |
| 12 | Pd | 0.5589 | 0.3539 | 0.3265 |
| 13 | Pd | 0.0988 | 0.5798 | 0.3101 |
| 14 | Pd | 0.9012 | 0.4202 | 0.6899 |
| 15 | Tl | 0.7915 | 0.8753 | 0.1263 |
| 16 | Tl | 0.2085 | 0.1247 | 0.8737 |

It was repeated 3×3×2 times, which gives 288 atoms and a box 17.4 Å wide at its narrowest. The time step was 3 fs, set by the lightest atom.

### Heating until it flows

Three independent runs began at 100 K and were heated at 20 K/ps at zero pressure, with the cell free to change size and shape. The first run's table has every element. Each row is a mean over 2 ps. An element's order is the projection of its 20 strongest Bragg amplitudes on those of the crystal at rest, Re Σ F(hkl) F₀(hkl)* / Σ |F₀(hkl)|². Vibration lowers it gently, and melting takes it to 0. Its move is the mean squared shift, in Å², of its atoms' mean positions since two rows before. The order counts as lost from where its mean over the atoms stays under 0.25, which sliding layers or turning groups can bring about too. The box flows from where every element's move stays over 1.5 Å².

| T (K) | Enthalpy (meV/atom) | V (Å³/atom) | Cl order | Pd order | Tl order | Mean order | Cl move | Pd move | Tl move |
| --- | --- | --- | --- | --- | --- | --- | --- | --- | --- |
| 120 | 0.0 | 23.870 | 0.97 | 0.99 | 0.97 | 0.97 | 0.00 | 0.00 | 0.00 |
| 160 | 9.2 | 24.003 | 0.96 | 0.98 | 0.96 | 0.97 | 0.00 | 0.00 | 0.00 |
| 199 | 17.9 | 24.129 | 0.95 | 0.98 | 0.95 | 0.95 | 0.00 | 0.00 | 0.00 |
| 239 | 30.0 | 24.140 | 0.94 | 0.97 | 0.95 | 0.95 | 0.00 | 0.00 | 0.00 |
| 279 | 42.6 | 24.222 | 0.93 | 0.97 | 0.94 | 0.94 | 0.00 | 0.00 | 0.01 |
| 319 | 51.5 | 24.287 | 0.92 | 0.97 | 0.93 | 0.93 | 0.00 | 0.00 | 0.01 |
| 358 | 58.6 | 24.311 | 0.92 | 0.96 | 0.93 | 0.93 | 0.00 | 0.00 | 0.01 |
| 398 | 71.1 | 24.611 | 0.90 | 0.96 | 0.92 | 0.92 | 0.01 | 0.00 | 0.01 |
| 438 | 86.4 | 24.957 | 0.88 | 0.95 | 0.91 | 0.90 | 0.01 | 0.00 | 0.01 |
| 478 | 91.2 | 24.786 | 0.88 | 0.94 | 0.89 | 0.90 | 0.00 | 0.00 | 0.01 |
| 518 | 106.4 | 24.781 | 0.87 | 0.93 | 0.88 | 0.89 | 0.01 | 0.00 | 0.02 |
| 557 | 113.8 | 24.759 | 0.86 | 0.93 | 0.88 | 0.88 | 0.01 | 0.00 | 0.02 |
| 597 | 122.6 | 25.020 | 0.84 | 0.92 | 0.84 | 0.86 | 0.01 | 0.01 | 0.02 |
| 637 | 140.2 | 25.288 | 0.83 | 0.92 | 0.82 | 0.85 | 0.01 | 0.01 | 0.03 |
| 677 | 149.3 | 25.229 | 0.81 | 0.90 | 0.81 | 0.84 | 0.01 | 0.01 | 0.03 |
| 716 | 157.4 | 25.326 | 0.81 | 0.91 | 0.82 | 0.83 | 0.02 | 0.01 | 0.04 |
| 756 | 159.3 | 25.380 | 0.81 | 0.91 | 0.84 | 0.84 | 0.01 | 0.01 | 0.03 |
| 796 | 185.7 | 25.420 | 0.77 | 0.89 | 0.81 | 0.81 | 0.02 | 0.01 | 0.04 |
| 836 | 191.4 | 25.764 | 0.76 | 0.88 | 0.80 | 0.80 | 0.02 | 0.01 | 0.04 |
| 876 | 204.3 | 25.758 | 0.73 | 0.87 | 0.79 | 0.78 | 0.02 | 0.01 | 0.06 |
| 915 | 215.9 | 26.140 | 0.73 | 0.87 | 0.77 | 0.77 | 0.02 | 0.01 | 0.05 |
| 955 | 225.9 | 26.370 | 0.71 | 0.86 | 0.74 | 0.75 | 0.03 | 0.02 | 0.09 |
| 995 | 237.3 | 26.392 | 0.69 | 0.85 | 0.73 | 0.74 | 0.04 | 0.03 | 0.07 |
| 1035 | 257.7 | 26.945 | 0.67 | 0.84 | 0.72 | 0.72 | 0.04 | 0.02 | 0.09 |
| 1074 | 270.0 | 26.875 | 0.64 | 0.83 | 0.72 | 0.70 | 0.06 | 0.04 | 0.12 |
| 1114 | 285.3 | 27.119 | 0.60 | 0.80 | 0.70 | 0.66 | 0.04 | 0.03 | 0.13 |
| 1154 | 289.9 | 27.286 | 0.62 | 0.81 | 0.69 | 0.68 | 0.07 | 0.04 | 0.13 |
| 1194 | 315.8 | 27.515 | 0.57 | 0.76 | 0.59 | 0.62 | 0.13 | 0.10 | 0.23 |
| 1234 | 329.7 | 27.608 | 0.50 | 0.72 | 0.58 | 0.57 | 0.13 | 0.10 | 0.20 |
| 1273 | 319.9 | 27.111 | 0.58 | 0.77 | 0.62 | 0.63 | 0.23 | 0.16 | 0.34 |
| 1313 | 353.8 | 27.562 | 0.49 | 0.69 | 0.53 | 0.55 | 0.24 | 0.19 | 0.36 |
| 1353 | 385.4 | 28.733 | 0.35 | 0.56 | 0.45 | 0.42 | 0.57 | 0.61 | 0.99 |
| 1393 | 407.5 | 29.432 | 0.26 | 0.48 | 0.42 | 0.33 | 1.02 | 0.95 | 1.08 |
| 1433 | 416.6 | 30.426 | 0.19 | 0.37 | 0.29 | 0.24 | 1.94 | 1.42 | 2.30 |
| 1472 | 447.7 | 30.747 | 0.07 | 0.26 | 0.18 | 0.13 | 3.18 | 2.63 | 4.59 |
| 1512 | 472.6 | 31.053 | 0.05 | 0.21 | 0.10 | 0.10 | 5.25 | 3.21 | 6.31 |
| 1552 | 512.9 | 32.679 | 0.00 | 0.11 | 0.08 | 0.04 | 5.85 | 3.31 | 11.23 |
| 1592 | 541.3 | 34.478 | 0.00 | 0.03 | 0.01 | 0.01 | 13.50 | 9.90 | 25.43 |
| 1631 | 563.2 | 34.882 | -0.01 | 0.01 | -0.02 | 0.00 | 19.09 | 14.50 | 28.01 |
| 1671 | 558.5 | 35.603 | 0.00 | 0.01 | -0.01 | 0.00 | 17.31 | 12.36 | 34.44 |

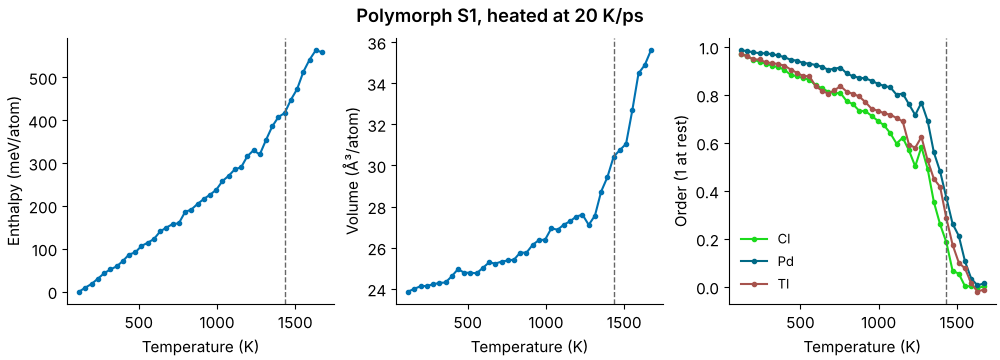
The enthalpy (from the first point), volume and each element's order as polymorph S1 is heated at 20 K/ps in the learned potential. The dashed line, at 1433 K, is where the order's mean over the atoms falls under 0.25 for good.

Heated at 20 K/ps, the crystal lost its order at about 1433 K, and all its atoms flowed from about 1472 K. A perfect crystal with no surface superheats at this rate, so it would melt below where it flowed.

Another run, with the order's mean over the atoms, and the least move among the elements:

| T (K) | Enthalpy (meV/atom) | V (Å³/atom) | Mean order | Move |
| --- | --- | --- | --- | --- |
| 120 | 0.0 | 23.845 | 0.98 | 0.00 |
| 160 | 9.9 | 23.891 | 0.97 | 0.00 |
| 199 | 20.7 | 23.971 | 0.96 | 0.00 |
| 239 | 30.4 | 24.165 | 0.95 | 0.00 |
| 279 | 42.1 | 24.222 | 0.94 | 0.00 |
| 319 | 53.5 | 24.498 | 0.94 | 0.00 |
| 358 | 64.7 | 24.235 | 0.93 | 0.00 |
| 398 | 69.9 | 24.468 | 0.92 | 0.00 |
| 438 | 81.2 | 24.618 | 0.91 | 0.00 |
| 478 | 101.4 | 24.797 | 0.89 | 0.00 |
| 518 | 107.2 | 24.869 | 0.89 | 0.00 |
| 557 | 116.7 | 24.678 | 0.87 | 0.01 |
| 597 | 121.8 | 24.817 | 0.86 | 0.01 |
| 637 | 136.4 | 25.040 | 0.86 | 0.01 |
| 677 | 151.0 | 25.133 | 0.85 | 0.01 |
| 716 | 162.9 | 25.341 | 0.85 | 0.01 |
| 756 | 177.5 | 25.766 | 0.82 | 0.01 |
| 796 | 188.3 | 25.839 | 0.81 | 0.01 |
| 836 | 196.1 | 25.780 | 0.80 | 0.01 |
| 876 | 213.4 | 25.536 | 0.79 | 0.02 |
| 915 | 218.2 | 25.721 | 0.78 | 0.01 |
| 955 | 231.7 | 26.151 | 0.77 | 0.03 |
| 995 | 247.7 | 26.457 | 0.75 | 0.02 |
| 1035 | 265.9 | 26.727 | 0.72 | 0.02 |
| 1074 | 274.4 | 26.974 | 0.71 | 0.04 |
| 1114 | 290.5 | 27.422 | 0.64 | 0.12 |
| 1154 | 304.2 | 26.846 | 0.60 | 0.20 |
| 1194 | 300.4 | 27.206 | 0.62 | 0.12 |
| 1234 | 326.5 | 27.730 | 0.57 | 0.25 |
| 1273 | 325.7 | 27.278 | 0.64 | 0.15 |
| 1313 | 344.8 | 27.692 | 0.59 | 0.17 |
| 1353 | 372.2 | 27.909 | 0.47 | 0.31 |
| 1393 | 385.2 | 28.662 | 0.40 | 0.54 |
| 1433 | 428.5 | 29.935 | 0.21 | 1.31 |
| 1472 | 459.2 | 31.160 | 0.11 | 2.38 |
| 1512 | 489.6 | 32.333 | 0.04 | 6.02 |
| 1552 | 494.3 | 33.370 | 0.02 | 6.61 |
| 1592 | 535.4 | 34.039 | 0.01 | 6.68 |
| 1631 | 561.0 | 34.526 | 0.01 | 8.84 |

Another run, with the order's mean over the atoms, and the least move among the elements:

| T (K) | Enthalpy (meV/atom) | V (Å³/atom) | Mean order | Move |
| --- | --- | --- | --- | --- |
| 120 | 0.0 | 23.888 | 0.98 | 0.00 |
| 160 | 10.1 | 23.970 | 0.97 | 0.00 |
| 199 | 20.9 | 24.141 | 0.96 | 0.00 |
| 239 | 31.8 | 24.182 | 0.96 | 0.00 |
| 279 | 42.6 | 24.152 | 0.95 | 0.00 |
| 319 | 53.6 | 24.488 | 0.93 | 0.00 |
| 358 | 62.7 | 24.258 | 0.93 | 0.00 |
| 398 | 73.8 | 24.430 | 0.93 | 0.00 |
| 438 | 81.4 | 24.390 | 0.92 | 0.00 |
| 478 | 90.3 | 24.521 | 0.90 | 0.00 |
| 518 | 101.7 | 24.694 | 0.90 | 0.00 |
| 557 | 114.3 | 24.658 | 0.89 | 0.00 |
| 597 | 125.3 | 24.912 | 0.87 | 0.00 |
| 637 | 142.1 | 25.055 | 0.84 | 0.01 |
| 677 | 151.9 | 25.250 | 0.84 | 0.01 |
| 716 | 164.9 | 25.561 | 0.83 | 0.01 |
| 756 | 173.4 | 25.604 | 0.81 | 0.01 |
| 796 | 180.5 | 25.154 | 0.81 | 0.01 |
| 836 | 189.5 | 25.341 | 0.80 | 0.02 |
| 876 | 199.9 | 25.436 | 0.78 | 0.01 |
| 915 | 218.1 | 25.767 | 0.76 | 0.01 |
| 955 | 228.9 | 25.930 | 0.76 | 0.02 |
| 995 | 248.5 | 26.553 | 0.74 | 0.02 |
| 1035 | 264.2 | 26.814 | 0.70 | 0.04 |
| 1074 | 278.3 | 26.718 | 0.70 | 0.04 |
| 1114 | 288.9 | 26.830 | 0.69 | 0.03 |
| 1154 | 294.5 | 27.195 | 0.67 | 0.06 |
| 1194 | 309.3 | 27.525 | 0.67 | 0.03 |
| 1234 | 318.8 | 26.980 | 0.67 | 0.04 |
| 1273 | 323.4 | 26.610 | 0.66 | 0.05 |
| 1313 | 334.8 | 27.066 | 0.62 | 0.09 |
| 1353 | 360.7 | 27.413 | 0.60 | 0.08 |
| 1393 | 376.9 | 27.522 | 0.60 | 0.12 |
| 1433 | 400.5 | 28.377 | 0.44 | 0.42 |
| 1472 | 427.8 | 28.982 | 0.38 | 0.50 |
| 1512 | 437.3 | 29.298 | 0.25 | 1.43 |
| 1552 | 485.7 | 30.729 | 0.09 | 3.26 |
| 1592 | 519.7 | 32.256 | 0.00 | 5.44 |
| 1631 | 557.8 | 32.958 | 0.00 | 8.21 |
| 1671 | 556.5 | 33.695 | 0.00 | 10.39 |
| 1711 | 581.0 | 34.540 | 0.00 | 15.52 |

Read in the same way, the runs give:

| Run | Order lost (K) | Flows (K) |
| --- | --- | --- |
| 1 | 1433 | 1472 |
| 2 | 1433 | 1472 |
| 3 | 1552 | 1552 |

Over 3 independent heating runs the order was lost at 1472 ± 40 K. That error is the runs' scatter, and leaves out the potential's own. It is the standard error of the mean, or half the step between rows if that is larger.

### The crystal beside its own melt

A second copy of the box was melted, and cooled to 1070 K. That melt and the crystal were each followed there for 8 ps at zero pressure. The enthalpy is from the crystal at rest. Errors are from five blocks, and are doubled, since blocks so short are correlated.

|  | Enthalpy (meV/atom) | V (Å³/atom) |
| --- | --- | --- |
| Crystal | 296.4 ± 4.6 | 26.628 ± 0.258 |
| Melt | 388.4 ± 5.5 | 34.602 ± 0.211 |

So the heat of melting at that temperature is 388.4 − 296.4 = 92 ± 7 meV per atom, and the volume changes by 34.602/26.628 − 1 = 30%. A melt that is thick at that temperature may not have had time to settle, which those errors leave out.

A surface takes away the barrier to melting, so such a melt was stacked on a slab of the crystal 36.8 Å thick, cut across the c axis where that leaves the least dipole. That gave 864 atoms, 61.0 Å long, with two interfaces of 421 Å². Copies settled for 4 ps at each temperature and then ran for 40 ps at zero pressure. Melting takes up heat and freezing gives it out, so the enthalpy shows which side grows. The table has it in meV per atom, from the mean of each run's first three values.

| Time (ps) | 850 K | 950 K | 1060 K | 1160 K | 1270 K | 1380 K |
| --- | --- | --- | --- | --- | --- | --- |
| 1 | 1.9 | 2.3 | -2.8 | -0.7 | -6.2 | -5.8 |
| 3 | 1.0 | 2.5 | 0.2 | 1.5 | -2.7 | 5.1 |
| 5 | -2.9 | -4.8 | 2.6 | -0.7 | 8.9 | 0.7 |
| 7 | -4.7 | -1.7 | -2.4 | 3.8 | 14.3 | -0.8 |
| 9 | -5.5 | 2.1 | -1.3 | 9.8 | 12.0 | 7.2 |
| 11 | -12.3 | -7.6 | -2.4 | 5.4 | 18.7 | 2.4 |
| 13 | -4.8 | -8.6 | 1.1 | 12.9 | 28.5 | -4.6 |
| 15 | -4.5 | -5.2 | 2.9 | 13.9 | 16.7 | 9.0 |
| 17 | -1.7 | -3.4 | 2.5 | 20.0 | 23.7 | 7.3 |
| 19 | -3.0 | -0.9 | 5.9 | 27.3 | 24.0 | -2.1 |
| 21 | -6.0 | -5.8 | 3.0 | 27.5 | 29.0 | -11.4 |
| 23 | -3.5 | -3.4 | 9.0 | 33.4 | 33.9 | -2.6 |
| 25 | -7.5 | -0.8 | 8.8 | 34.8 | 31.4 | 7.2 |
| 27 | -5.8 | -1.9 | 8.3 | 24.5 | 29.3 | 13.2 |
| 29 | -7.3 | -6.3 | 4.8 | 25.9 | 44.8 | 10.2 |
| 31 | -6.6 | -0.5 | 10.5 | 35.0 | 43.9 | 4.2 |
| 33 | -6.6 | 0.3 | 6.1 | 44.8 | 37.0 | -0.7 |
| 35 | -7.4 | -2.3 | 10.6 | 41.5 | 29.1 | 3.2 |
| 37 | -10.9 | -3.0 | 13.6 | 37.8 | 34.2 | 14.1 |
| 39 | -8.5 | -3.1 | 2.5 | 33.6 | 30.2 | 6.6 |

The mean of the last three values, over the heat of melting of 92 meV per atom, is the run's rise, which is about the share of the box that melted between those times. It misses what melted sooner, so it can be small in a hot run whose slab has gone. Its error is from the scatter between successive values, taken 1.6 times since they are correlated. The table also gives the share of each element's atoms in the slab that ended within 1.5 Å of where they began, and the share of the melt's atoms within 0.7 Å of the crystal's lattice, carried on beyond its faces, at the start and at the end. A run melts if its rise is over 6% and over twice its error. If instead no element kept 30% of its places, its slab counts as gone, by melting while it settled, provided that a colder run melted. Otherwise it has only left its places, as sliding would do too. It grows if half the melt ends on the lattice, or if the enthalpy fell by 6% and the share on the lattice rose by 10 points, since a cold melt also gives out heat by relaxing.

| T (K) | Rise (%) | Cl kept (%) | Pd kept (%) | Tl kept (%) | Melt on the lattice (%) | Verdict |
| --- | --- | --- | --- | --- | --- | --- |
| 850 | -10 ± 3 | 94 | 96 | 86 | 2 to 2 | steady |
| 950 | -3 ± 4 | 70 | 74 | 65 | 3 to 2 | steady |
| 1060 | 10 ± 4 | 83 | 83 | 62 | 2 to 4 | melts |
| 1160 | 41 ± 5 | 7 | 10 | 4 | 2 to 1 | melts |
| 1270 | 34 ± 7 | 1 | 1 | 0 | 4 to 5 | melts |
| 1380 | 9 ± 8 | 1 | 2 | 0 | 3 to 1 | slab gone |

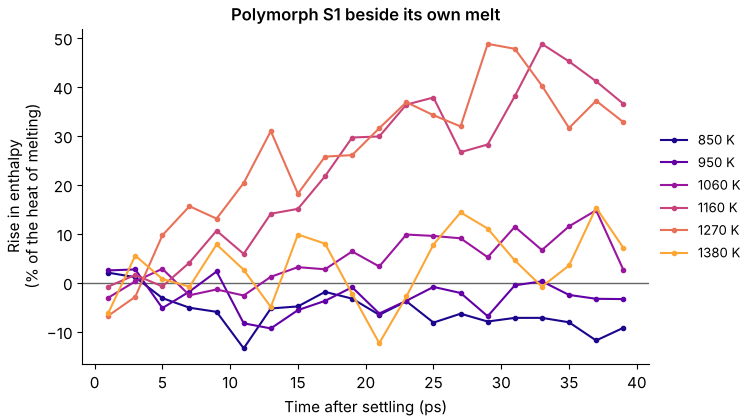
The enthalpy of a box of polymorph S1 and its melt against time, at 6 temperatures, from each run's start and as a share of the heat of melting. A rising line is melting, and a falling one is growth or a relaxing melt. A level line is a slab that neither melts nor grows, or one that has already gone. At 1380 K the slab had gone, but any rise from the run's start to its end is too small or too uncertain to show by itself that it melted.

Beside its own melt it melted from 1060 K, and at 950 K did not clearly melt in 40 ps. It was never seen to grow, so the melting point may be well below 1060 K, and below runs in which the slab stood. A complex crystal grows far more slowly than it melts, and a slab this thin can melt a little below the bulk. This is melting to a liquid of the same composition, and a real sample may first split into other compounds, which takes longer than any of these runs.

### Runs at fixed temperatures

Independent runs began from the crystal at rest. Each settled for 10 ps and was measured for 20 ps at zero pressure, and then ran for 20 ps in its mean cell with a weak thermostat, so that the vibrations are undisturbed. The temperatures were chosen from the runs above. The enthalpy is measured from the crystal at rest, and errors are from five blocks.

| T set (K) | T found (K) | Enthalpy (meV/atom) | V (Å³/atom) | a (Å) | b (Å) | c (Å) | α (°) | β (°) | γ (°) |
| --- | --- | --- | --- | --- | --- | --- | --- | --- | --- |
| 300 | 300 | 79.4 ± 0.6 | 24.345 ± 0.045 | 6.505 ± 0.008 | 6.775 ± 0.017 | 9.541 ± 0.032 | 109.49 ± 0.24 | 94.73 ± 0.11 | 97.32 ± 0.20 |
| 475 | 469 | 125.2 ± 0.6 | 24.875 ± 0.031 | 6.534 ± 0.010 | 6.882 ± 0.017 | 9.569 ± 0.026 | 109.70 ± 0.11 | 94.67 ± 0.22 | 97.45 ± 0.28 |
| 650 | 650 | 174.3 ± 1.0 | 25.179 ± 0.034 | 6.556 ± 0.011 | 6.861 ± 0.019 | 9.673 ± 0.026 | 109.77 ± 0.20 | 95.32 ± 0.16 | 96.37 ± 0.22 |
| 800 | 801 | 218.2 ± 1.2 | 25.680 ± 0.107 | 6.645 ± 0.020 | 7.000 ± 0.032 | 9.515 ± 0.021 | 108.55 ± 0.29 | 94.33 ± 0.18 | 98.80 ± 0.39 |
| 975 | 965 | 269.6 ± 3.6 | 26.595 ± 0.182 | 6.609 ± 0.020 | 7.075 ± 0.046 | 10.021 ± 0.127 | 111.35 ± 0.53 | 95.16 ± 0.40 | 98.68 ± 0.34 |

A run that is still changing shows a drift. These are successive tenths of each measured stretch, as the enthalpy in meV per atom and V in Å³ per atom.

| Tenth | 300 K | 475 K | 650 K | 800 K | 975 K |
| --- | --- | --- | --- | --- | --- |
| 1 | 81.5, 24.249 | 121.5, 24.953 | 178.6, 25.132 | 211.9, 25.615 | 265.1, 25.899 |
| 2 | 77.3, 24.339 | 126.2, 24.827 | 173.6, 25.226 | 223.0, 25.848 | 258.9, 26.019 |
| 3 | 79.8, 24.293 | 126.4, 24.994 | 167.5, 24.874 | 211.7, 25.338 | 259.9, 26.379 |
| 4 | 80.2, 24.210 | 126.5, 24.931 | 174.8, 25.285 | 219.1, 25.209 | 264.5, 26.703 |
| 5 | 83.7, 24.373 | 130.8, 24.864 | 174.1, 25.209 | 215.5, 25.579 | 276.3, 26.871 |
| 6 | 78.5, 24.418 | 122.6, 24.951 | 176.1, 25.250 | 225.4, 25.858 | 285.7, 27.043 |
| 7 | 76.8, 24.332 | 122.7, 24.825 | 180.3, 25.267 | 216.1, 26.039 | 278.3, 27.246 |
| 8 | 78.8, 24.236 | 127.1, 24.752 | 172.5, 25.272 | 215.9, 25.783 | 270.2, 26.640 |
| 9 | 78.0, 24.523 | 124.3, 24.854 | 173.0, 25.089 | 221.1, 25.555 | 268.9, 26.439 |
| 10 | 79.3, 24.475 | 124.3, 24.797 | 172.9, 25.183 | 222.1, 25.978 | 268.4, 26.709 |

Straight lines were put through the runs at 300, 475, 650, 800 and 975 K. They take the two coldest runs, and further ones for as long as the framework stands, no element diffuses and the relaxed frame stays within 3 meV per atom of the coldest's (below). A line's slope is Σ (T − T̄) y / Σ (T − T̄)², where T is the temperature found and Σ (T − T̄)² = 276442 K². With y = ln V, the volume's expansion is 34.576/276442 = 125 ± 15 × 10⁻⁶/K. The same for a, b and c gives 29 ± 9, 62 ± 12 and 56 ± 34 × 10⁻⁶/K. With y the enthalpy in meV, the heat capacity is 78686/276442 = 0.2846 meV/K per atom, or 3.30 ± 0.06 k. The errors are from the blocks' errors, or from the points' scatter about the line where that is larger. These are means over that range with classical nuclei, and a classical harmonic crystal has exactly 3 k.

### Whether it survives

The last frame of each run was relaxed at 0 K, cell and all. A crystal that only vibrated returns to its starting energy, one that gathered defects ends above it, and an end below it is a lower structure or distortion that this box can hold. The framework counts as standing if the order's mean over the atoms is over 0.2 and some element's is over 0.3.

| T (K) | Cl order | Pd order | Tl order | Mean order | Relaxed energy (meV/atom) | Relaxed V (Å³/atom) | Atoms off their sites |
| --- | --- | --- | --- | --- | --- | --- | --- |
| 300 | 0.93 | 0.96 | 0.94 | 0.94 | 0.0 | 23.654 | 0 |
| 475 | 0.89 | 0.95 | 0.90 | 0.90 | 0.0 | 23.653 | 0 |
| 650 | 0.84 | 0.92 | 0.85 | 0.86 | 0.0 | 23.652 | 0 |
| 800 | 0.77 | 0.89 | 0.79 | 0.80 | 0.0 | 23.652 | 0 |
| 975 | 0.68 | 0.84 | 0.71 | 0.72 | 0.0 | 23.651 | 0 |

The framework stood for 50 ps at 300, 475, 650, 800 and 975 K. Relaxed at 0 K, the last frame from 300, 475, 650, 800 and 975 K returned to the starting structure. No element's own diffusion was resolved while the framework stood.

### Thermal motion

The atoms' paths were followed over the last 40 ps of each run.

The mean squared displacement of Cl, in Å²:

| Time (ps) | 300 K | 475 K | 650 K | 800 K | 975 K |
| --- | --- | --- | --- | --- | --- |
| 0.05 | 0.039 | 0.059 | 0.084 | 0.105 | 0.128 |
| 0.10 | 0.077 | 0.122 | 0.170 | 0.218 | 0.270 |
| 0.15 | 0.110 | 0.176 | 0.244 | 0.315 | 0.395 |
| 0.26 | 0.133 | 0.220 | 0.313 | 0.412 | 0.539 |
| 0.46 | 0.141 | 0.231 | 0.349 | 0.481 | 0.652 |
| 0.77 | 0.146 | 0.225 | 0.341 | 0.488 | 0.681 |
| 1.33 | 0.123 | 0.193 | 0.300 | 0.436 | 0.645 |
| 2.29 | 0.118 | 0.200 | 0.298 | 0.414 | 0.596 |
| 3.98 | 0.120 | 0.204 | 0.303 | 0.406 | 0.610 |
| 6.02 | 0.121 | 0.199 | 0.302 | 0.422 | 0.625 |
| 8.01 | 0.122 | 0.201 | 0.301 | 0.422 | 0.617 |
| 10.00 | 0.124 | 0.207 | 0.307 | 0.423 | 0.626 |
| 11.98 | 0.120 | 0.207 | 0.307 | 0.444 | 0.652 |
| 13.97 | 0.116 | 0.195 | 0.312 | 0.461 | 0.610 |
| 16.01 | 0.129 | 0.188 | 0.317 | 0.457 | 0.632 |

The mean squared displacement of Pd, in Å²:

| Time (ps) | 300 K | 475 K | 650 K | 800 K | 975 K |
| --- | --- | --- | --- | --- | --- |
| 0.05 | 0.014 | 0.023 | 0.031 | 0.040 | 0.048 |
| 0.10 | 0.038 | 0.061 | 0.085 | 0.109 | 0.132 |
| 0.15 | 0.062 | 0.100 | 0.140 | 0.180 | 0.219 |
| 0.26 | 0.082 | 0.135 | 0.192 | 0.250 | 0.312 |
| 0.46 | 0.094 | 0.156 | 0.237 | 0.324 | 0.423 |
| 0.77 | 0.095 | 0.146 | 0.227 | 0.331 | 0.451 |
| 1.33 | 0.074 | 0.118 | 0.189 | 0.287 | 0.425 |
| 2.29 | 0.076 | 0.129 | 0.192 | 0.264 | 0.374 |
| 3.98 | 0.078 | 0.129 | 0.194 | 0.259 | 0.391 |
| 6.02 | 0.075 | 0.128 | 0.192 | 0.274 | 0.396 |
| 8.01 | 0.077 | 0.128 | 0.189 | 0.276 | 0.389 |
| 10.00 | 0.076 | 0.131 | 0.196 | 0.279 | 0.396 |
| 11.98 | 0.076 | 0.130 | 0.196 | 0.296 | 0.414 |
| 13.97 | 0.072 | 0.123 | 0.204 | 0.298 | 0.372 |
| 16.01 | 0.082 | 0.120 | 0.199 | 0.297 | 0.405 |

The mean squared displacement of Tl, in Å²:

| Time (ps) | 300 K | 475 K | 650 K | 800 K | 975 K |
| --- | --- | --- | --- | --- | --- |
| 0.05 | 0.010 | 0.015 | 0.021 | 0.027 | 0.032 |
| 0.10 | 0.037 | 0.057 | 0.079 | 0.102 | 0.122 |
| 0.15 | 0.078 | 0.120 | 0.167 | 0.216 | 0.260 |
| 0.26 | 0.182 | 0.283 | 0.395 | 0.515 | 0.627 |
| 0.46 | 0.350 | 0.562 | 0.793 | 1.068 | 1.362 |
| 0.77 | 0.309 | 0.548 | 0.793 | 1.178 | 1.671 |
| 1.33 | 0.201 | 0.294 | 0.461 | 0.671 | 1.055 |
| 2.29 | 0.221 | 0.407 | 0.582 | 0.848 | 1.208 |
| 3.98 | 0.208 | 0.388 | 0.562 | 0.791 | 1.179 |
| 6.02 | 0.216 | 0.361 | 0.543 | 0.787 | 1.153 |
| 8.01 | 0.217 | 0.381 | 0.577 | 0.806 | 1.158 |
| 10.00 | 0.219 | 0.394 | 0.574 | 0.840 | 1.149 |
| 11.98 | 0.206 | 0.375 | 0.569 | 0.833 | 1.148 |
| 13.97 | 0.217 | 0.383 | 0.571 | 0.822 | 1.184 |
| 16.01 | 0.221 | 0.350 | 0.575 | 0.882 | 1.200 |

U is the variance of an atom's position along one direction, for the atoms that kept to one site, with their mean position over each picosecond within 1 Å of it, and B = 8π²U is the thermal factor that diffraction would measure. Their errors are from the scatter among copies of one site, and from how far the run was off its temperature, and are doubled, since the copies don't move independently. The counts and the furthest move compare an atom's mean position in the last picosecond with that in the first, so they leave out vibration and fast turning. D is a sixth of the slope of the mean squared displacement, between a tenth and four tenths of the run. It is resolved if it's over three times its error, from resampling the atoms, and ten atoms went beyond 2 Å, or if it's over twice its error and five went beyond 6 Å. The element then diffuses if two went beyond 6 Å, and otherwise D is an upper limit. Short of that, it changes place if any atom went beyond 2 Å, and strays if over a quarter of its atoms didn't keep to one site. Otherwise it vibrates, off its site if half its atoms ended over 0.5 Å from any.

| T (K) | Element | Atoms | Kept one site | Median from a site (Å) | U (Å²) | B (Å²) | Over 2 Å | Over 6 Å | Furthest (Å) | D (cm²/s) | Verdict |
| --- | --- | --- | --- | --- | --- | --- | --- | --- | --- | --- | --- |
| 300 | Cl | 180 | 180 | 0.09 | 0.0213 ± 0.0002 | 1.68 ± 0.02 | 0 | 0 | 0.2 | not resolved | vibrates |
| 300 | Pd | 72 | 72 | 0.07 | 0.0135 ± 0.0003 | 1.07 ± 0.02 | 0 | 0 | 0.1 | not resolved | vibrates |
| 300 | Tl | 36 | 36 | 0.10 | 0.0384 ± 0.0014 | 3.03 ± 0.11 | 0 | 0 | 0.3 | not resolved | vibrates |
| 475 | Cl | 180 | 180 | 0.12 | 0.0342 ± 0.0010 | 2.70 ± 0.08 | 0 | 0 | 0.3 | not resolved | vibrates |
| 475 | Pd | 72 | 72 | 0.09 | 0.0218 ± 0.0007 | 1.72 ± 0.05 | 0 | 0 | 0.2 | not resolved | vibrates |
| 475 | Tl | 36 | 36 | 0.17 | 0.0639 ± 0.0029 | 5.04 ± 0.23 | 0 | 0 | 0.6 | not resolved | vibrates |
| 650 | Cl | 180 | 180 | 0.13 | 0.0511 ± 0.0005 | 4.04 ± 0.04 | 0 | 0 | 0.4 | not resolved | vibrates |
| 650 | Pd | 72 | 72 | 0.11 | 0.0329 ± 0.0005 | 2.60 ± 0.04 | 0 | 0 | 0.3 | not resolved | vibrates |
| 650 | Tl | 36 | 36 | 0.15 | 0.0931 ± 0.0029 | 7.35 ± 0.23 | 0 | 0 | 0.6 | not resolved | vibrates |
| 800 | Cl | 180 | 180 | 0.16 | 0.0714 ± 0.0007 | 5.63 ± 0.06 | 0 | 0 | 0.6 | not resolved | vibrates |
| 800 | Pd | 72 | 72 | 0.13 | 0.0463 ± 0.0007 | 3.66 ± 0.06 | 0 | 0 | 0.5 | not resolved | vibrates |
| 800 | Tl | 36 | 35 | 0.21 | 0.1331 ± 0.0049 | 10.51 ± 0.39 | 0 | 0 | 1.0 | not resolved | vibrates |
| 975 | Cl | 180 | 177 | 0.29 | 0.1020 ± 0.0024 | 8.05 ± 0.19 | 0 | 0 | 0.7 | not resolved | vibrates |
| 975 | Pd | 72 | 71 | 0.24 | 0.0652 ± 0.0017 | 5.15 ± 0.14 | 0 | 0 | 0.5 | not resolved | vibrates |
| 975 | Tl | 36 | 27 | 0.34 | 0.1859 ± 0.0090 | 14.68 ± 0.71 | 0 | 0 | 1.3 | not resolved | vibrates |

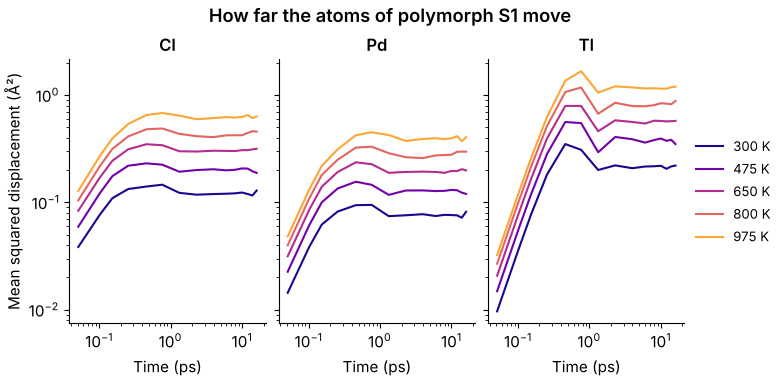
Each element's mean squared displacement against time in polymorph S1, with no defects put in. A level line is bounded motion, such as vibration or a group's turning, and one that keeps rising is hopping, diffusion or the sliding of layers or chains.

### Radial distributions

g(r) is the density of one element's atoms at a distance r from another's, over their mean density. It was gathered in the mean cell in steps of 0.05 Å, and is printed in steps of 0.1 Å from the first that isn't empty.

At 300 K:

| r (Å) | Cl–Cl | Cl–Pd | Cl–Tl | Pd–Pd | Pd–Tl | Tl–Tl |
| --- | --- | --- | --- | --- | --- | --- |
| 2.15 | 0 | 0.41 | 0 | 0 | 0 | 0 |
| 2.25 | 0 | 10.01 | 0 | 0 | 0 | 0 |
| 2.35 | 0 | 11.33 | 0 | 0 | 0 | 0 |
| 2.45 | 0 | 1.42 | 0 | 0 | 0 | 0 |
| 2.55 | 0 | 0.05 | 0 | 0 | 0 | 0 |
| 2.65 | 0 | 0 | 0 | 0 | 0 | 0 |
| 2.75 | 0 | 0 | 0.02 | 0 | 0 | 0 |
| 2.85 | 0 | 0.03 | 0.10 | 0 | 0 | 0 |
| 2.95 | 0.09 | 0.18 | 0.62 | 0 | 0 | 0 |
| 3.05 | 0.77 | 0.48 | 1.69 | 0.01 | 0.01 | 0 |
| 3.15 | 2.25 | 0.79 | 3.03 | 0.08 | 0.03 | 0 |
| 3.25 | 3.53 | 0.91 | 4.06 | 0.65 | 0.07 | 0 |
| 3.35 | 3.02 | 0.84 | 4.33 | 1.44 | 0.27 | 0 |
| 3.45 | 2.11 | 0.62 | 3.67 | 2.96 | 0.67 | 0 |
| 3.55 | 1.76 | 0.48 | 3.09 | 3.84 | 1.28 | 0 |
| 3.65 | 1.62 | 0.46 | 2.22 | 4.59 | 1.87 | 0 |
| 3.75 | 1.45 | 0.59 | 1.49 | 4.35 | 2.03 | 0.09 |
| 3.85 | 1.16 | 0.72 | 1.00 | 2.15 | 1.91 | 0.28 |
| 3.95 | 0.88 | 0.72 | 0.57 | 0.61 | 1.44 | 0.54 |
| 4.05 | 0.78 | 0.64 | 0.35 | 0.28 | 1.16 | 1.14 |
| 4.15 | 0.74 | 0.70 | 0.22 | 0.44 | 0.89 | 1.34 |
| 4.25 | 0.80 | 0.74 | 0.22 | 0.65 | 1.50 | 1.51 |
| 4.35 | 0.72 | 0.79 | 0.26 | 0.50 | 2.18 | 1.45 |
| 4.45 | 0.73 | 0.94 | 0.47 | 0.20 | 2.47 | 1.13 |
| 4.55 | 1.40 | 1.11 | 0.57 | 0.04 | 2.39 | 0.76 |
| 4.65 | 1.49 | 1.20 | 0.75 | 0.01 | 2.16 | 0.45 |
| 4.75 | 0.76 | 1.09 | 0.78 | 0 | 1.63 | 0.56 |
| 4.85 | 0.52 | 1.01 | 0.82 | 0 | 1.08 | 0.63 |
| 4.95 | 0.54 | 0.91 | 0.84 | 0 | 0.73 | 0.75 |
| 5.05 | 0.62 | 0.88 | 0.93 | 0 | 0.77 | 1.03 |
| 5.15 | 0.63 | 1.00 | 0.95 | 0 | 1.11 | 1.05 |
| 5.25 | 0.67 | 1.23 | 0.89 | 0.04 | 1.49 | 1.04 |
| 5.35 | 0.64 | 1.41 | 0.82 | 0.17 | 1.51 | 1.35 |
| 5.45 | 0.64 | 1.43 | 0.67 | 0.64 | 1.29 | 1.15 |
| 5.55 | 0.70 | 1.43 | 0.53 | 1.24 | 0.96 | 1.36 |
| 5.65 | 0.85 | 1.36 | 0.47 | 1.60 | 0.59 | 1.39 |
| 5.75 | 0.97 | 1.33 | 0.51 | 1.39 | 0.34 | 1.43 |
| 5.85 | 1.00 | 1.18 | 0.64 | 1.04 | 0.18 | 1.16 |
| 5.95 | 1.00 | 0.97 | 0.90 | 0.70 | 0.30 | 1.09 |

At 475 K:

| r (Å) | Cl–Cl | Cl–Pd | Cl–Tl | Pd–Pd | Pd–Tl | Tl–Tl |
| --- | --- | --- | --- | --- | --- | --- |
| 2.15 | 0 | 0.84 | 0 | 0 | 0 | 0 |
| 2.25 | 0 | 9.36 | 0 | 0 | 0 | 0 |
| 2.35 | 0 | 10.68 | 0 | 0 | 0 | 0 |
| 2.45 | 0 | 2.49 | 0 | 0 | 0 | 0 |
| 2.55 | 0 | 0.21 | 0 | 0 | 0 | 0 |
| 2.65 | 0 | 0.01 | 0.01 | 0 | 0 | 0 |
| 2.75 | 0 | 0.02 | 0.05 | 0 | 0 | 0 |
| 2.85 | 0.03 | 0.07 | 0.31 | 0 | 0 | 0 |
| 2.95 | 0.25 | 0.23 | 0.99 | 0 | 0 | 0 |
| 3.05 | 0.97 | 0.47 | 2.02 | 0.06 | 0.03 | 0 |
| 3.15 | 2.16 | 0.69 | 2.81 | 0.25 | 0.06 | 0 |
| 3.25 | 3.06 | 0.83 | 3.54 | 0.68 | 0.15 | 0 |
| 3.35 | 2.80 | 0.77 | 3.46 | 1.42 | 0.39 | 0 |
| 3.45 | 2.13 | 0.66 | 3.28 | 2.60 | 0.77 | 0 |
| 3.55 | 1.73 | 0.56 | 2.80 | 3.58 | 1.05 | 0.01 |
| 3.65 | 1.52 | 0.49 | 2.27 | 4.53 | 1.51 | 0.09 |
| 3.75 | 1.44 | 0.53 | 1.71 | 4.28 | 1.68 | 0.10 |
| 3.85 | 1.27 | 0.64 | 1.24 | 2.48 | 1.69 | 0.27 |
| 3.95 | 1.04 | 0.74 | 0.89 | 1.06 | 1.48 | 0.47 |
| 4.05 | 0.89 | 0.69 | 0.61 | 0.48 | 1.38 | 0.68 |
| 4.15 | 0.83 | 0.76 | 0.42 | 0.43 | 1.46 | 1.18 |
| 4.25 | 0.76 | 0.75 | 0.41 | 0.48 | 1.62 | 1.38 |
| 4.35 | 0.72 | 0.80 | 0.36 | 0.44 | 1.86 | 1.52 |
| 4.45 | 0.81 | 0.93 | 0.45 | 0.29 | 2.12 | 1.05 |
| 4.55 | 1.35 | 1.02 | 0.51 | 0.10 | 2.24 | 0.88 |
| 4.65 | 1.42 | 1.05 | 0.67 | 0.03 | 2.00 | 0.69 |
| 4.75 | 0.89 | 1.01 | 0.74 | 0 | 1.56 | 0.66 |
| 4.85 | 0.57 | 0.90 | 0.78 | 0 | 1.35 | 0.74 |
| 4.95 | 0.54 | 0.91 | 0.83 | 0 | 1.14 | 0.76 |
| 5.05 | 0.60 | 0.90 | 0.93 | 0 | 1.15 | 0.87 |
| 5.15 | 0.64 | 1.07 | 0.88 | 0.01 | 1.20 | 1.00 |
| 5.25 | 0.67 | 1.26 | 0.87 | 0.06 | 1.26 | 0.91 |
| 5.35 | 0.67 | 1.40 | 0.77 | 0.21 | 1.26 | 1.02 |
| 5.45 | 0.69 | 1.44 | 0.68 | 0.51 | 1.20 | 1.12 |
| 5.55 | 0.72 | 1.44 | 0.60 | 0.93 | 0.98 | 1.38 |
| 5.65 | 0.79 | 1.41 | 0.53 | 1.30 | 0.71 | 1.34 |
| 5.75 | 0.89 | 1.33 | 0.59 | 1.30 | 0.54 | 1.13 |
| 5.85 | 0.96 | 1.26 | 0.72 | 1.08 | 0.36 | 1.38 |
| 5.95 | 1.01 | 1.04 | 0.89 | 0.94 | 0.38 | 1.29 |

At 650 K:

| r (Å) | Cl–Cl | Cl–Pd | Cl–Tl | Pd–Pd | Pd–Tl | Tl–Tl |
| --- | --- | --- | --- | --- | --- | --- |
| 2.05 | 0 | 0.01 | 0 | 0 | 0 | 0 |
| 2.15 | 0 | 1.45 | 0 | 0 | 0 | 0 |
| 2.25 | 0 | 8.69 | 0 | 0 | 0 | 0 |
| 2.35 | 0 | 9.54 | 0 | 0 | 0 | 0 |
| 2.45 | 0 | 3.42 | 0 | 0 | 0 | 0 |
| 2.55 | 0 | 0.58 | 0 | 0 | 0 | 0 |
| 2.65 | 0 | 0.07 | 0.04 | 0 | 0 | 0 |
| 2.75 | 0.01 | 0.04 | 0.17 | 0 | 0 | 0 |
| 2.85 | 0.09 | 0.11 | 0.52 | 0.01 | 0.01 | 0 |
| 2.95 | 0.39 | 0.26 | 1.27 | 0.02 | 0.04 | 0 |
| 3.05 | 1.11 | 0.42 | 2.05 | 0.11 | 0.12 | 0 |
| 3.15 | 2.07 | 0.64 | 2.73 | 0.30 | 0.20 | 0 |
| 3.25 | 2.73 | 0.71 | 3.00 | 0.82 | 0.36 | 0 |
| 3.35 | 2.70 | 0.74 | 3.03 | 1.56 | 0.61 | 0 |
| 3.45 | 2.25 | 0.71 | 3.02 | 2.23 | 0.87 | 0.06 |
| 3.55 | 1.80 | 0.58 | 2.52 | 3.32 | 1.11 | 0.04 |
| 3.65 | 1.54 | 0.57 | 2.18 | 4.09 | 1.34 | 0.09 |
| 3.75 | 1.33 | 0.59 | 1.76 | 4.04 | 1.45 | 0.23 |
| 3.85 | 1.19 | 0.63 | 1.34 | 2.68 | 1.47 | 0.44 |
| 3.95 | 1.06 | 0.65 | 1.07 | 1.54 | 1.44 | 0.44 |
| 4.05 | 0.93 | 0.62 | 0.84 | 0.67 | 1.39 | 0.73 |
| 4.15 | 0.83 | 0.72 | 0.63 | 0.47 | 1.54 | 0.87 |
| 4.25 | 0.73 | 0.74 | 0.58 | 0.43 | 1.64 | 1.13 |
| 4.35 | 0.71 | 0.84 | 0.53 | 0.40 | 1.74 | 0.88 |
| 4.45 | 0.90 | 0.96 | 0.55 | 0.29 | 1.89 | 1.02 |
| 4.55 | 1.27 | 1.06 | 0.64 | 0.16 | 1.95 | 1.02 |
| 4.65 | 1.44 | 1.07 | 0.63 | 0.10 | 1.81 | 0.82 |
| 4.75 | 0.99 | 0.99 | 0.74 | 0.02 | 1.58 | 0.90 |
| 4.85 | 0.70 | 0.94 | 0.70 | 0.01 | 1.44 | 0.93 |
| 4.95 | 0.59 | 0.90 | 0.76 | 0 | 1.37 | 0.93 |
| 5.05 | 0.58 | 0.94 | 0.83 | 0.01 | 1.14 | 0.90 |
| 5.15 | 0.59 | 1.05 | 0.78 | 0.04 | 1.13 | 1.01 |
| 5.25 | 0.62 | 1.20 | 0.80 | 0.12 | 1.26 | 1.04 |
| 5.35 | 0.68 | 1.33 | 0.75 | 0.24 | 1.04 | 1.10 |
| 5.45 | 0.70 | 1.40 | 0.70 | 0.52 | 1.05 | 1.30 |
| 5.55 | 0.72 | 1.43 | 0.65 | 0.74 | 0.96 | 1.26 |
| 5.65 | 0.79 | 1.40 | 0.63 | 1.12 | 0.79 | 1.17 |
| 5.75 | 0.83 | 1.35 | 0.72 | 1.11 | 0.66 | 1.32 |
| 5.85 | 0.91 | 1.22 | 0.77 | 1.08 | 0.59 | 1.22 |
| 5.95 | 1.00 | 1.08 | 0.89 | 0.96 | 0.56 | 1.35 |

At 800 K:

| r (Å) | Cl–Cl | Cl–Pd | Cl–Tl | Pd–Pd | Pd–Tl | Tl–Tl |
| --- | --- | --- | --- | --- | --- | --- |
| 2.05 | 0 | 0.07 | 0 | 0 | 0 | 0 |
| 2.15 | 0 | 1.87 | 0 | 0 | 0 | 0 |
| 2.25 | 0 | 8.41 | 0 | 0 | 0 | 0 |
| 2.35 | 0 | 8.84 | 0 | 0 | 0 | 0 |
| 2.45 | 0 | 3.80 | 0 | 0 | 0 | 0 |
| 2.55 | 0 | 0.95 | 0.01 | 0 | 0 | 0 |
| 2.65 | 0 | 0.18 | 0.08 | 0 | 0 | 0 |
| 2.75 | 0.03 | 0.11 | 0.28 | 0 | 0.01 | 0 |
| 2.85 | 0.14 | 0.16 | 0.78 | 0.01 | 0.03 | 0 |
| 2.95 | 0.53 | 0.28 | 1.41 | 0.05 | 0.04 | 0 |
| 3.05 | 1.20 | 0.45 | 2.08 | 0.11 | 0.11 | 0 |
| 3.15 | 2.03 | 0.62 | 2.52 | 0.45 | 0.17 | 0 |
| 3.25 | 2.43 | 0.63 | 2.73 | 0.61 | 0.32 | 0 |
| 3.35 | 2.49 | 0.67 | 2.77 | 1.31 | 0.51 | 0 |
| 3.45 | 2.15 | 0.65 | 2.70 | 2.20 | 0.66 | 0.05 |
| 3.55 | 1.71 | 0.63 | 2.40 | 3.09 | 0.98 | 0.06 |
| 3.65 | 1.45 | 0.61 | 2.05 | 3.96 | 1.08 | 0.13 |
| 3.75 | 1.31 | 0.63 | 1.74 | 3.77 | 1.23 | 0.24 |
| 3.85 | 1.21 | 0.70 | 1.45 | 3.09 | 1.35 | 0.45 |
| 3.95 | 1.16 | 0.72 | 1.13 | 1.85 | 1.45 | 0.71 |
| 4.05 | 1.07 | 0.73 | 0.97 | 1.18 | 1.58 | 0.76 |
| 4.15 | 0.95 | 0.72 | 0.84 | 0.57 | 1.69 | 0.76 |
| 4.25 | 0.84 | 0.76 | 0.68 | 0.44 | 1.76 | 0.85 |
| 4.35 | 0.76 | 0.77 | 0.58 | 0.41 | 1.93 | 1.05 |
| 4.45 | 0.97 | 0.81 | 0.57 | 0.21 | 1.90 | 1.05 |
| 4.55 | 1.27 | 0.89 | 0.63 | 0.13 | 1.88 | 0.98 |
| 4.65 | 1.31 | 0.92 | 0.64 | 0.06 | 1.96 | 0.90 |
| 4.75 | 0.99 | 0.91 | 0.70 | 0.03 | 1.70 | 0.91 |
| 4.85 | 0.76 | 0.91 | 0.72 | 0.01 | 1.56 | 0.89 |
| 4.95 | 0.65 | 0.91 | 0.76 | 0.01 | 1.43 | 0.81 |
| 5.05 | 0.61 | 0.98 | 0.81 | 0.04 | 1.37 | 0.79 |
| 5.15 | 0.62 | 1.07 | 0.82 | 0.09 | 1.28 | 0.86 |
| 5.25 | 0.65 | 1.18 | 0.79 | 0.18 | 1.24 | 0.81 |
| 5.35 | 0.68 | 1.31 | 0.74 | 0.34 | 1.12 | 0.98 |
| 5.45 | 0.74 | 1.36 | 0.73 | 0.52 | 0.96 | 1.00 |
| 5.55 | 0.75 | 1.42 | 0.73 | 0.76 | 0.94 | 1.14 |
| 5.65 | 0.76 | 1.41 | 0.73 | 0.91 | 0.80 | 1.07 |
| 5.75 | 0.83 | 1.38 | 0.72 | 0.95 | 0.67 | 1.16 |
| 5.85 | 0.86 | 1.29 | 0.87 | 0.87 | 0.65 | 1.18 |
| 5.95 | 0.92 | 1.17 | 0.92 | 0.90 | 0.69 | 1.28 |

At 975 K:

| r (Å) | Cl–Cl | Cl–Pd | Cl–Tl | Pd–Pd | Pd–Tl | Tl–Tl |
| --- | --- | --- | --- | --- | --- | --- |
| 2.05 | 0 | 0.12 | 0 | 0 | 0 | 0 |
| 2.15 | 0 | 2.40 | 0 | 0 | 0 | 0 |
| 2.25 | 0 | 8.11 | 0 | 0 | 0 | 0 |
| 2.35 | 0 | 8.46 | 0 | 0 | 0 | 0 |
| 2.45 | 0 | 4.18 | 0 | 0 | 0 | 0 |
| 2.55 | 0 | 1.27 | 0.03 | 0 | 0 | 0 |
| 2.65 | 0.01 | 0.33 | 0.11 | 0 | 0 | 0 |
| 2.75 | 0.05 | 0.16 | 0.44 | 0.01 | 0.01 | 0 |
| 2.85 | 0.22 | 0.19 | 0.90 | 0.01 | 0.03 | 0 |
| 2.95 | 0.70 | 0.28 | 1.44 | 0.10 | 0.02 | 0 |
| 3.05 | 1.36 | 0.39 | 2.02 | 0.20 | 0.14 | 0 |
| 3.15 | 1.92 | 0.53 | 2.23 | 0.43 | 0.22 | 0 |
| 3.25 | 2.32 | 0.58 | 2.45 | 0.92 | 0.35 | 0 |
| 3.35 | 2.28 | 0.65 | 2.45 | 1.46 | 0.40 | 0.02 |
| 3.45 | 1.99 | 0.67 | 2.37 | 2.06 | 0.60 | 0 |
| 3.55 | 1.70 | 0.62 | 2.16 | 3.12 | 0.77 | 0.14 |
| 3.65 | 1.42 | 0.63 | 1.90 | 3.62 | 0.91 | 0.20 |
| 3.75 | 1.22 | 0.61 | 1.76 | 3.59 | 1.02 | 0.25 |
| 3.85 | 1.15 | 0.63 | 1.55 | 2.90 | 1.10 | 0.26 |
| 3.95 | 1.09 | 0.62 | 1.35 | 2.15 | 1.44 | 0.53 |
| 4.05 | 0.97 | 0.64 | 1.16 | 1.29 | 1.61 | 0.62 |
| 4.15 | 0.94 | 0.71 | 0.97 | 0.73 | 1.63 | 0.55 |
| 4.25 | 0.91 | 0.74 | 0.88 | 0.42 | 1.67 | 0.87 |
| 4.35 | 0.92 | 0.83 | 0.79 | 0.38 | 1.81 | 0.81 |
| 4.45 | 1.08 | 0.91 | 0.72 | 0.32 | 1.86 | 0.92 |
| 4.55 | 1.32 | 1.00 | 0.74 | 0.22 | 1.79 | 0.84 |
| 4.65 | 1.38 | 0.99 | 0.67 | 0.16 | 1.81 | 1.18 |
| 4.75 | 1.10 | 1.00 | 0.64 | 0.07 | 1.68 | 1.13 |
| 4.85 | 0.81 | 1.02 | 0.64 | 0.05 | 1.68 | 1.01 |
| 4.95 | 0.66 | 0.96 | 0.69 | 0.04 | 1.61 | 0.98 |
| 5.05 | 0.64 | 0.98 | 0.73 | 0.07 | 1.53 | 0.91 |
| 5.15 | 0.60 | 1.04 | 0.78 | 0.09 | 1.50 | 1.04 |
| 5.25 | 0.63 | 1.11 | 0.69 | 0.20 | 1.39 | 1.21 |
| 5.35 | 0.63 | 1.17 | 0.73 | 0.32 | 1.12 | 1.24 |
| 5.45 | 0.64 | 1.26 | 0.75 | 0.47 | 1.11 | 1.25 |
| 5.55 | 0.71 | 1.30 | 0.78 | 0.57 | 0.90 | 1.15 |
| 5.65 | 0.78 | 1.35 | 0.81 | 0.79 | 0.82 | 1.18 |
| 5.75 | 0.81 | 1.31 | 0.83 | 0.87 | 0.78 | 1.18 |
| 5.85 | 0.86 | 1.26 | 0.87 | 0.91 | 0.71 | 1.23 |
| 5.95 | 0.96 | 1.14 | 0.97 | 0.92 | 0.68 | 1.46 |

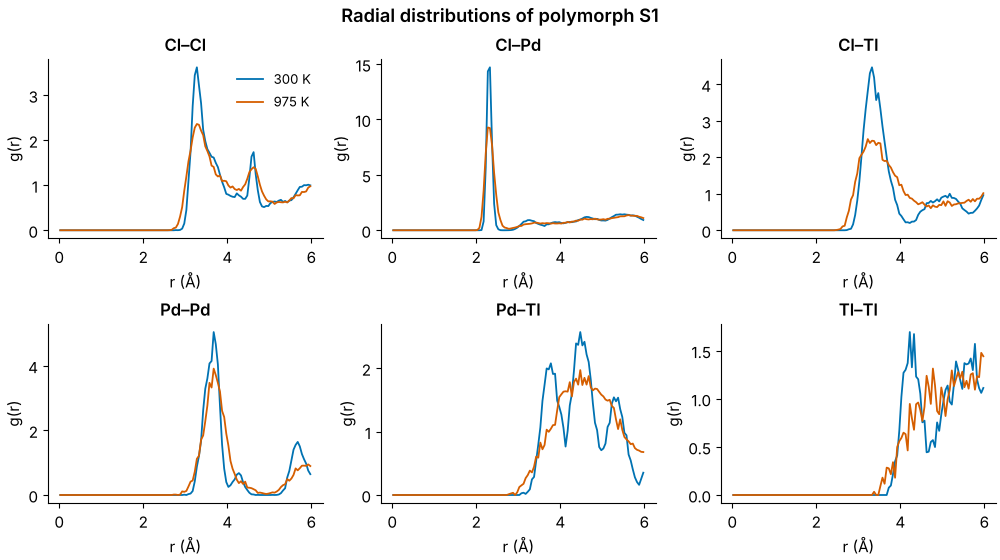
The radial distribution of each pair of elements in polymorph S1, at 300 and 975 K.

The number of neighbours is the integral of 4πr²ρ g(r) out to the minimum after the first peak, on the finer steps. A peak under 0.8 doesn't count, and a pair is left out unless g(r), smoothed, then falls to under 1 and under 0.6 of the peak within the range gathered.

| T (K) | Pair | Peak (Å) | Height | Minimum (Å) | Of the second round the first | Of the first round the second |
| --- | --- | --- | --- | --- | --- | --- |
| 300 | Cl–Cl | 3.28 | 3.6 | 4.40 | 8.88 | 8.88 |
| 475 | Cl–Cl | 3.28 | 3.2 | 4.35 | 8.48 | 8.48 |
| 650 | Cl–Cl | 3.33 | 2.8 | 4.35 | 8.31 | 8.31 |
| 800 | Cl–Cl | 3.33 | 2.6 | 4.35 | 8.19 | 8.19 |
| 975 | Cl–Cl | 3.28 | 2.4 | 4.30 | 7.50 | 7.50 |
| 300 | Cl–Pd | 2.33 | 14.7 | 2.70 | 1.60 | 4.00 |
| 475 | Cl–Pd | 2.33 | 12.7 | 2.75 | 1.60 | 4.00 |
| 650 | Cl–Pd | 2.33 | 11.0 | 2.75 | 1.60 | 4.00 |
| 800 | Cl–Pd | 2.33 | 10.1 | 2.80 | 1.61 | 4.02 |
| 975 | Cl–Pd | 2.27 | 9.3 | 2.80 | 1.61 | 4.02 |
| 300 | Cl–Tl | 3.33 | 4.5 | 4.25 | 2.01 | 10.05 |
| 475 | Cl–Tl | 3.28 | 3.6 | 4.35 | 2.04 | 10.21 |
| 650 | Cl–Tl | 3.43 | 3.1 | 4.40 | 2.07 | 10.35 |
| 800 | Cl–Tl | 3.33 | 2.9 | 4.45 | 2.07 | 10.34 |
| 975 | Cl–Tl | 3.23 | 2.5 | 4.75 | 2.27 | 11.37 |
| 300 | Pd–Pd | 3.68 | 5.0 | 4.90 | 4.00 | 4.00 |
| 475 | Pd–Pd | 3.68 | 4.7 | 5.00 | 4.00 | 4.00 |
| 650 | Pd–Pd | 3.68 | 4.2 | 4.95 | 4.00 | 4.00 |
| 800 | Pd–Pd | 3.68 | 4.1 | 4.90 | 4.00 | 4.00 |
| 975 | Pd–Pd | 3.68 | 3.9 | 4.95 | 4.00 | 4.00 |
| 800 | Pd–Tl | 4.33 | 1.9 | 5.85 | 4.34 | 8.69 |
| 300 | Tl–Tl | 4.23 | 1.7 | 4.75 | 1.06 | 1.06 |
| 475 | Tl–Tl | 4.28 | 1.6 | 4.75 | 1.02 | 1.02 |

### Vibrational spectra

Each element's spectrum is the power of the Fourier transform of its velocities, in overlapping windows of 4 ps, with the frequencies corrected for the time step. For comparison the 864 harmonic modes of the same box were found at 0 K by finite displacements, up to 10.9 THz, and none is imaginary beyond 0.3i THz. The difference between the two is from expansion and anharmonic motion.

The spectrum of Cl in 1/THz, smoothed by a Gaussian of σ = 0.15 THz, up to 12.4 THz and without the empty rows:

| THz | Harmonic | 300 K | 475 K | 650 K | 800 K | 975 K |
| --- | --- | --- | --- | --- | --- | --- |
| 0.12 | 0.003 | 0.002 | 0.002 | 0.003 | 0.004 | 0.005 |
| 0.38 | 0.004 | 0.011 | 0.011 | 0.013 | 0.018 | 0.020 |
| 0.62 | 0.020 | 0.025 | 0.025 | 0.029 | 0.038 | 0.041 |
| 0.88 | 0.036 | 0.035 | 0.039 | 0.043 | 0.053 | 0.061 |
| 1.12 | 0.040 | 0.047 | 0.058 | 0.062 | 0.073 | 0.080 |
| 1.38 | 0.056 | 0.068 | 0.083 | 0.082 | 0.089 | 0.091 |
| 1.62 | 0.081 | 0.087 | 0.094 | 0.090 | 0.094 | 0.100 |
| 1.88 | 0.086 | 0.097 | 0.101 | 0.099 | 0.103 | 0.114 |
| 2.12 | 0.092 | 0.114 | 0.119 | 0.112 | 0.116 | 0.120 |
| 2.38 | 0.131 | 0.127 | 0.126 | 0.117 | 0.117 | 0.112 |
| 2.62 | 0.125 | 0.119 | 0.112 | 0.113 | 0.109 | 0.101 |
| 2.88 | 0.107 | 0.102 | 0.095 | 0.102 | 0.098 | 0.093 |
| 3.12 | 0.088 | 0.091 | 0.091 | 0.094 | 0.094 | 0.094 |
| 3.38 | 0.105 | 0.095 | 0.099 | 0.103 | 0.105 | 0.105 |
| 3.62 | 0.121 | 0.111 | 0.116 | 0.116 | 0.119 | 0.115 |
| 3.88 | 0.120 | 0.126 | 0.131 | 0.120 | 0.121 | 0.110 |
| 4.12 | 0.144 | 0.125 | 0.125 | 0.113 | 0.114 | 0.102 |
| 4.38 | 0.124 | 0.105 | 0.100 | 0.101 | 0.102 | 0.102 |
| 4.62 | 0.074 | 0.090 | 0.086 | 0.104 | 0.105 | 0.122 |
| 4.88 | 0.064 | 0.126 | 0.119 | 0.137 | 0.127 | 0.142 |
| 5.12 | 0.170 | 0.169 | 0.147 | 0.147 | 0.130 | 0.136 |
| 5.38 | 0.177 | 0.138 | 0.127 | 0.119 | 0.114 | 0.120 |
| 5.62 | 0.076 | 0.105 | 0.115 | 0.107 | 0.100 | 0.095 |
| 5.88 | 0.116 | 0.097 | 0.098 | 0.087 | 0.071 | 0.062 |
| 6.12 | 0.121 | 0.055 | 0.050 | 0.046 | 0.040 | 0.039 |
| 6.38 | 0.011 | 0.017 | 0.019 | 0.023 | 0.027 | 0.032 |
| 6.62 | 0.000 | 0.008 | 0.012 | 0.017 | 0.026 | 0.034 |
| 6.88 | 0.000 | 0.007 | 0.011 | 0.018 | 0.031 | 0.045 |
| 7.12 | 0.000 | 0.008 | 0.014 | 0.026 | 0.049 | 0.066 |
| 7.38 | 0.000 | 0.013 | 0.031 | 0.051 | 0.081 | 0.094 |
| 7.62 | 0.001 | 0.041 | 0.079 | 0.099 | 0.117 | 0.120 |
| 7.88 | 0.026 | 0.103 | 0.132 | 0.143 | 0.140 | 0.130 |
| 8.12 | 0.145 | 0.151 | 0.153 | 0.157 | 0.140 | 0.125 |
| 8.38 | 0.203 | 0.161 | 0.147 | 0.141 | 0.126 | 0.114 |
| 8.62 | 0.154 | 0.145 | 0.119 | 0.112 | 0.115 | 0.108 |
| 8.88 | 0.157 | 0.103 | 0.098 | 0.106 | 0.120 | 0.118 |
| 9.12 | 0.075 | 0.099 | 0.113 | 0.126 | 0.135 | 0.130 |
| 9.38 | 0.106 | 0.127 | 0.141 | 0.150 | 0.143 | 0.134 |
| 9.62 | 0.127 | 0.161 | 0.167 | 0.161 | 0.134 | 0.126 |
| 9.88 | 0.166 | 0.188 | 0.165 | 0.143 | 0.113 | 0.100 |
| 10.12 | 0.205 | 0.167 | 0.134 | 0.104 | 0.080 | 0.065 |
| 10.38 | 0.155 | 0.115 | 0.087 | 0.058 | 0.046 | 0.038 |
| 10.62 | 0.124 | 0.058 | 0.039 | 0.026 | 0.024 | 0.023 |
| 10.88 | 0.057 | 0.019 | 0.014 | 0.013 | 0.015 | 0.015 |
| 11.12 | 0.005 | 0.006 | 0.007 | 0.009 | 0.010 | 0.011 |
| 11.38 | 0.000 | 0.004 | 0.005 | 0.006 | 0.007 | 0.008 |
| 11.62 | 0.000 | 0.003 | 0.004 | 0.005 | 0.006 | 0.007 |
| 11.88 | 0.000 | 0.002 | 0.003 | 0.004 | 0.005 | 0.006 |
| 12.12 | 0.000 | 0.002 | 0.002 | 0.003 | 0.004 | 0.005 |
| 12.38 | 0.000 | 0.001 | 0.002 | 0.003 | 0.004 | 0.004 |

The spectrum of Pd in 1/THz, smoothed by a Gaussian of σ = 0.15 THz, up to 12.4 THz and without the empty rows:

| THz | Harmonic | 300 K | 475 K | 650 K | 800 K | 975 K |
| --- | --- | --- | --- | --- | --- | --- |
| 0.12 | 0.010 | 0.004 | 0.004 | 0.006 | 0.009 | 0.013 |
| 0.38 | 0.010 | 0.025 | 0.025 | 0.032 | 0.044 | 0.048 |
| 0.62 | 0.049 | 0.060 | 0.060 | 0.070 | 0.087 | 0.092 |
| 0.88 | 0.089 | 0.085 | 0.092 | 0.101 | 0.117 | 0.132 |
| 1.12 | 0.096 | 0.112 | 0.134 | 0.145 | 0.159 | 0.162 |
| 1.38 | 0.149 | 0.163 | 0.182 | 0.183 | 0.179 | 0.164 |
| 1.62 | 0.208 | 0.192 | 0.185 | 0.178 | 0.163 | 0.158 |
| 1.88 | 0.193 | 0.180 | 0.172 | 0.169 | 0.167 | 0.177 |
| 2.12 | 0.161 | 0.192 | 0.200 | 0.184 | 0.189 | 0.190 |
| 2.38 | 0.232 | 0.210 | 0.215 | 0.189 | 0.195 | 0.178 |
| 2.62 | 0.212 | 0.200 | 0.192 | 0.183 | 0.187 | 0.167 |
| 2.88 | 0.213 | 0.164 | 0.157 | 0.163 | 0.169 | 0.174 |
| 3.12 | 0.109 | 0.126 | 0.132 | 0.148 | 0.173 | 0.202 |
| 3.38 | 0.088 | 0.144 | 0.166 | 0.195 | 0.221 | 0.236 |
| 3.62 | 0.168 | 0.214 | 0.238 | 0.244 | 0.237 | 0.219 |
| 3.88 | 0.254 | 0.237 | 0.235 | 0.207 | 0.182 | 0.154 |
| 4.12 | 0.220 | 0.173 | 0.155 | 0.137 | 0.127 | 0.108 |
| 4.38 | 0.129 | 0.115 | 0.095 | 0.100 | 0.092 | 0.083 |
| 4.62 | 0.101 | 0.083 | 0.065 | 0.074 | 0.063 | 0.066 |
| 4.88 | 0.048 | 0.062 | 0.054 | 0.062 | 0.053 | 0.060 |
| 5.12 | 0.055 | 0.062 | 0.055 | 0.056 | 0.046 | 0.051 |
| 5.38 | 0.063 | 0.050 | 0.043 | 0.039 | 0.033 | 0.037 |
| 5.62 | 0.026 | 0.028 | 0.028 | 0.026 | 0.023 | 0.025 |
| 5.88 | 0.017 | 0.018 | 0.019 | 0.018 | 0.015 | 0.017 |
| 6.12 | 0.018 | 0.010 | 0.010 | 0.010 | 0.010 | 0.013 |
| 6.38 | 0.002 | 0.004 | 0.005 | 0.007 | 0.009 | 0.011 |
| 6.62 | 0.000 | 0.003 | 0.004 | 0.006 | 0.009 | 0.012 |
| 6.88 | 0.000 | 0.002 | 0.004 | 0.006 | 0.010 | 0.013 |
| 7.12 | 0.000 | 0.002 | 0.004 | 0.007 | 0.012 | 0.016 |
| 7.38 | 0.000 | 0.003 | 0.006 | 0.010 | 0.017 | 0.022 |
| 7.62 | 0.000 | 0.006 | 0.011 | 0.016 | 0.023 | 0.030 |
| 7.88 | 0.002 | 0.012 | 0.018 | 0.024 | 0.032 | 0.037 |
| 8.12 | 0.012 | 0.020 | 0.027 | 0.033 | 0.041 | 0.045 |
| 8.38 | 0.020 | 0.032 | 0.038 | 0.040 | 0.048 | 0.053 |
| 8.62 | 0.025 | 0.042 | 0.041 | 0.043 | 0.055 | 0.066 |
| 8.88 | 0.049 | 0.035 | 0.040 | 0.053 | 0.073 | 0.087 |
| 9.12 | 0.026 | 0.035 | 0.058 | 0.083 | 0.101 | 0.109 |
| 9.38 | 0.026 | 0.067 | 0.105 | 0.130 | 0.126 | 0.125 |
| 9.62 | 0.049 | 0.140 | 0.159 | 0.163 | 0.134 | 0.127 |
| 9.88 | 0.168 | 0.200 | 0.178 | 0.162 | 0.122 | 0.105 |
| 10.12 | 0.228 | 0.199 | 0.163 | 0.127 | 0.090 | 0.069 |
| 10.38 | 0.202 | 0.150 | 0.112 | 0.071 | 0.051 | 0.038 |
| 10.62 | 0.174 | 0.077 | 0.050 | 0.029 | 0.025 | 0.021 |
| 10.88 | 0.082 | 0.025 | 0.016 | 0.013 | 0.014 | 0.013 |
| 11.12 | 0.008 | 0.007 | 0.007 | 0.008 | 0.009 | 0.009 |
| 11.38 | 0.000 | 0.003 | 0.004 | 0.005 | 0.006 | 0.006 |
| 11.62 | 0.000 | 0.002 | 0.003 | 0.004 | 0.004 | 0.005 |
| 11.88 | 0.000 | 0.002 | 0.002 | 0.003 | 0.003 | 0.004 |
| 12.12 | 0.000 | 0.001 | 0.002 | 0.002 | 0.003 | 0.003 |
| 12.38 | 0.000 | 0.001 | 0.002 | 0.002 | 0.003 | 0.003 |

The spectrum of Tl in 1/THz, smoothed by a Gaussian of σ = 0.15 THz, up to 12.4 THz and without the empty rows:

| THz | Harmonic | 300 K | 475 K | 650 K | 800 K | 975 K |
| --- | --- | --- | --- | --- | --- | --- |
| 0.12 | 0.021 | 0.027 | 0.033 | 0.043 | 0.056 | 0.088 |
| 0.38 | 0.078 | 0.191 | 0.229 | 0.271 | 0.331 | 0.431 |
| 0.62 | 0.579 | 0.661 | 0.703 | 0.754 | 0.839 | 0.935 |
| 0.88 | 1.098 | 1.083 | 1.057 | 1.040 | 1.052 | 1.016 |
| 1.12 | 1.065 | 0.945 | 0.885 | 0.843 | 0.765 | 0.666 |
| 1.38 | 0.562 | 0.522 | 0.502 | 0.485 | 0.408 | 0.345 |
| 1.62 | 0.233 | 0.254 | 0.255 | 0.235 | 0.208 | 0.171 |
| 1.88 | 0.160 | 0.127 | 0.124 | 0.110 | 0.109 | 0.092 |
| 2.12 | 0.067 | 0.058 | 0.060 | 0.058 | 0.060 | 0.059 |
| 2.38 | 0.045 | 0.033 | 0.038 | 0.036 | 0.037 | 0.041 |
| 2.62 | 0.024 | 0.021 | 0.024 | 0.024 | 0.026 | 0.028 |
| 2.88 | 0.012 | 0.013 | 0.016 | 0.017 | 0.019 | 0.021 |
| 3.12 | 0.006 | 0.009 | 0.011 | 0.013 | 0.014 | 0.016 |
| 3.38 | 0.005 | 0.008 | 0.009 | 0.010 | 0.010 | 0.013 |
| 3.62 | 0.006 | 0.007 | 0.008 | 0.009 | 0.009 | 0.010 |
| 3.88 | 0.005 | 0.006 | 0.007 | 0.007 | 0.007 | 0.008 |
| 4.12 | 0.005 | 0.005 | 0.005 | 0.006 | 0.006 | 0.007 |
| 4.38 | 0.003 | 0.004 | 0.004 | 0.005 | 0.005 | 0.005 |
| 4.62 | 0.001 | 0.003 | 0.003 | 0.004 | 0.004 | 0.004 |
| 4.88 | 0.001 | 0.002 | 0.002 | 0.003 | 0.003 | 0.004 |
| 5.12 | 0.001 | 0.002 | 0.002 | 0.003 | 0.003 | 0.003 |
| 5.38 | 0.001 | 0.002 | 0.002 | 0.002 | 0.003 | 0.003 |
| 5.62 | 0.001 | 0.002 | 0.002 | 0.002 | 0.002 | 0.003 |
| 5.88 | 0.001 | 0.002 | 0.002 | 0.002 | 0.002 | 0.002 |
| 6.12 | 0.002 | 0.001 | 0.001 | 0.001 | 0.002 | 0.002 |
| 6.38 | 0.000 | 0.001 | 0.001 | 0.001 | 0.001 | 0.001 |
| 6.62 | 0.000 | 0.000 | 0.001 | 0.001 | 0.001 | 0.001 |
| 6.88 | 0.000 | 0.000 | 0.001 | 0.001 | 0.001 | 0.001 |
| 7.12 | 0.000 | 0.000 | 0.000 | 0.001 | 0.001 | 0.001 |
| 7.38 | 0.000 | 0.000 | 0.000 | 0.000 | 0.001 | 0.001 |
| 7.62 | 0.000 | 0.000 | 0.000 | 0.000 | 0.000 | 0.001 |
| 7.88 | 0.000 | 0.000 | 0.000 | 0.000 | 0.000 | 0.001 |

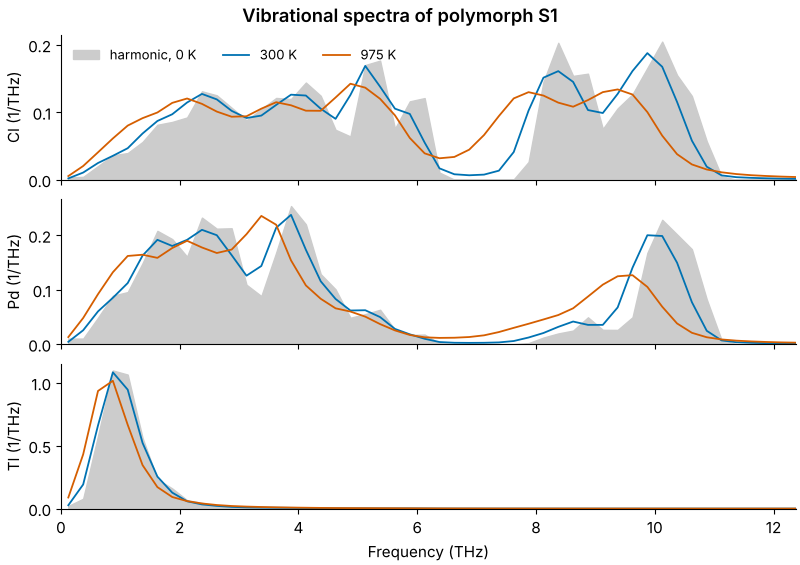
Each element's vibrational spectrum in polymorph S1, from its velocities at 300 and 975 K, over the harmonic spectrum of the same box at 0 K (grey). Each curve has an area of 1.

Each element's mean frequency is the first moment of its spectrum before smoothing, from 0.2 THz to a quarter above the highest harmonic mode. Broad tails count in it, so it can rise while the peaks fall. The table has it in THz, with the error from the scatter between parts of the run, and its change from the harmonic one.

| Element | Harmonic | 300 K | 475 K | 650 K | 800 K | 975 K |
| --- | --- | --- | --- | --- | --- | --- |
| Cl | 6.17 | 6.02 ± 0.03 (−2.4%) | 5.92 ± 0.05 (−4.0%) | 5.86 ± 0.02 (−5.0%) | 5.75 ± 0.03 (−6.9%) | 5.65 ± 0.03 (−8.4%) |
| Pd | 4.84 | 4.75 ± 0.04 (−1.9%) | 4.65 ± 0.07 (−4.0%) | 4.58 ± 0.04 (−5.3%) | 4.43 ± 0.07 (−8.4%) | 4.41 ± 0.04 (−8.8%) |
| Tl | 1.13 | 1.10 ± 0.01 (−2.2%) | 1.10 ± 0.01 (−2.4%) | 1.09 ± 0.01 (−3.6%) | 1.06 ± 0.01 (−6.1%) | 1.02 ± 0.01 (−9.2%) |

## Ion migration in TlPd2Cl5, polymorph S1

Barriers to a vacancy's hops by the climbing-image nudged elastic band, in a learned interatomic potential that is given the cell's charge. It asks whether any ion moves easily enough to conduct. Only single vacancies are followed. Interstitials, the cost of making a vacancy, its trapping by dopants, grain boundaries and electronic conduction are left out, and the nuclei are classical. No run with vacancies was made. No barrier was checked in DFT.

### The cell

The hops below are between the numbered atoms of the cell as the potential relaxed it.

Relaxed again in the learned potential, the cell has 16 atoms, with a = 6.443, b = 6.779 and c = 9.250 Å, α = 108.2°, β = 94.9° and γ = 96.4°. Its volume is 23.649 Å³ per atom, 0.7% less than in r²SCAN+rVV10. This is the smallest cell with its shortest edges, and all directions below refer to it.

(This table is printed above, under “Molecular dynamics of TlPd2Cl5, polymorph S1”.)

### Hops of a Cl vacancy

Taking out one Cl ion leaves a cell of charge +1, by the nominal charges, and that was given to the potential. The box was 2×2×2 cells, with 128 sites and a width of 12.7 Å. All energies are differences at one charge. In P-1 the cell's 10 Cl sites are of 5 kinds, with 89 distinct hops of up to 6.5 Å. The shortest, and any others needed to join the sites, were calculated, 25 in all. A longer hop, or a way through another element's sites, can be easier, so the barriers below are upper bounds in that respect.

For each hop both ends were relaxed, and a band of seven images between them was relaxed with its highest image climbing to the saddle, until no nudged force was over 0.03 eV/Å. Each band follows, with the moving ion's fractional coordinates. Energies are measured from the lowest point of all the bands, which is the vacancy's lowest form and can lie between two sites. A band can settle on a ridge or fail to converge, so those that failed, and those within 0.25 eV of the highest crossing, were tried twice more from other starts. The lowest is kept.

Hop 1 takes the ion from the site of atom 6 in cell [1 0 0] to that of atom 2. At the highest image its neighbours are Pd at 2.27, Cl at 3.10, Pd at 3.24, Cl at 3.36, Tl at 3.49, Pd at 3.60 Å.

| Path (Å) | x | y | z | Energy (eV) |
| --- | --- | --- | --- | --- |
| 0.00 | 1.328 | 0.870 | 0.548 | 0.692 |
| 1.59 | 1.307 | 0.868 | 0.548 | 0.695 |
| 3.16 | 1.192 | 0.850 | 0.575 | 0.768 |
| 4.70 | 1.192 | 0.865 | 0.570 | 0.543 |
| 6.25 | 1.112 | 0.808 | 0.545 | 0.708 |
| 7.80 | 0.937 | 0.774 | 0.460 | 1.430 |
| 8.85 | 0.865 | 0.700 | 0.417 | 1.029 |
| 9.88 | 0.840 | 0.675 | 0.418 | 1.095 |
| 10.91 | 0.818 | 0.653 | 0.432 | 1.065 |

Hop 2 takes the ion from the site of atom 7 in cell [0 0 0] to that of atom 4. At the highest image its neighbours are Pd at 2.25, Tl at 3.17, Cl at 3.30, Cl at 3.32, Cl at 3.39, Cl at 3.50 Å.

| Path (Å) | x | y | z | Energy (eV) |
| --- | --- | --- | --- | --- |
| 0.00 | 0.345 | 0.052 | 0.196 | 1.069 |
| 0.82 | 0.395 | 0.071 | 0.231 | 1.109 |
| 1.65 | 0.448 | 0.089 | 0.285 | 1.148 |
| 2.67 | 0.533 | 0.114 | 0.366 | 0.995 |
| 3.71 | 0.631 | 0.145 | 0.451 | 0.325 |
| 4.76 | 0.664 | 0.146 | 0.489 | 0.222 |
| 5.82 | 0.674 | 0.141 | 0.496 | 0.282 |
| 6.86 | 0.711 | 0.161 | 0.501 | 0.263 |
| 7.88 | 0.703 | 0.178 | 0.480 | 0.046 |

Hop 3 takes the ion from the site of atom 10 in cell [−1 0 0] to that of atom 5. At the highest image its neighbours are Pd at 2.28, Tl at 3.00, Tl at 3.11, Cl at 3.50, Cl at 3.58, Cl at 3.62 Å. The tries that converged had saddles at 1.182 and 1.183 eV.

| Path (Å) | x | y | z | Energy (eV) |
| --- | --- | --- | --- | --- |
| 0.00 | -0.392 | 0.471 | 0.815 | 0.037 |
| 1.32 | -0.341 | 0.519 | 0.818 | 0.375 |
| 2.64 | -0.273 | 0.561 | 0.819 | 0.914 |
| 3.96 | -0.165 | 0.684 | 0.824 | 0.928 |
| 5.27 | -0.024 | 0.719 | 0.894 | 1.182 |
| 5.77 | 0.020 | 0.714 | 0.896 | 0.964 |
| 6.27 | 0.060 | 0.697 | 0.891 | 0.685 |
| 6.75 | 0.072 | 0.685 | 0.889 | 0.599 |
| 7.23 | 0.077 | 0.686 | 0.889 | 0.594 |

Hop 4 takes the ion from the site of atom 7 in cell [0 0 0] to that of atom 3. At the highest image its neighbours are Pd at 2.28, Tl at 3.07, Tl at 3.15, Cl at 3.19, Cl at 3.36, Cl at 3.45 Å. The tries that converged had saddles at 0.626, 0.592 and 0.593 eV.

| Path (Å) | x | y | z | Energy (eV) |
| --- | --- | --- | --- | --- |
| 0.00 | 0.436 | 0.061 | 0.162 | 0.592 |
| 1.52 | 0.350 | 0.202 | 0.200 | 0.386 |
| 3.06 | 0.372 | 0.255 | 0.187 | 0.312 |
| 4.63 | 0.372 | 0.324 | 0.182 | 0.307 |
| 6.19 | 0.389 | 0.453 | 0.172 | 0.088 |
| 7.78 | 0.391 | 0.440 | 0.168 | 0.085 |
| 9.37 | 0.405 | 0.427 | 0.158 | 0.378 |
| 10.96 | 0.394 | 0.499 | 0.183 | 0.045 |
| 12.55 | 0.391 | 0.522 | 0.188 | 0.049 |

Hop 5 takes the ion from the site of atom 3 in cell [0 0 0] to that of atom 2. At the highest image its neighbours are Pd at 2.33, Pd at 2.47, Cl at 3.09, Pd at 3.19, Cl at 3.34, Cl at 3.39 Å.

| Path (Å) | x | y | z | Energy (eV) |
| --- | --- | --- | --- | --- |
| 0.00 | 0.386 | 0.500 | 0.165 | 0.693 |
| 0.96 | 0.409 | 0.529 | 0.191 | 0.833 |
| 1.93 | 0.436 | 0.551 | 0.216 | 1.054 |
| 2.91 | 0.464 | 0.572 | 0.247 | 1.461 |
| 3.91 | 0.518 | 0.603 | 0.305 | 1.613 |
| 4.92 | 0.578 | 0.644 | 0.359 | 1.733 |
| 5.99 | 0.720 | 0.653 | 0.397 | 1.112 |
| 7.06 | 0.788 | 0.658 | 0.432 | 0.702 |
| 8.14 | 0.834 | 0.675 | 0.459 | 0.593 |

Hop 6 takes the ion from the site of atom 7 in cell [0 1 1] to that of atom 5. At the highest image its neighbours are Tl at 2.87, Tl at 3.02, Cl at 3.30, Tl at 3.49, Pd at 3.54, Pd at 3.75 Å. The tries that converged had saddles at 1.299, 1.297 and 1.298 eV.

| Path (Å) | x | y | z | Energy (eV) |
| --- | --- | --- | --- | --- |
| 0.00 | 0.330 | 1.050 | 1.191 | 0.038 |
| 0.53 | 0.325 | 1.027 | 1.166 | 0.089 |
| 1.07 | 0.305 | 0.981 | 1.120 | 0.482 |
| 1.61 | 0.268 | 0.922 | 1.075 | 1.134 |
| 2.15 | 0.230 | 0.860 | 1.029 | 1.297 |
| 2.68 | 0.190 | 0.802 | 0.985 | 1.101 |
| 3.20 | 0.148 | 0.743 | 0.942 | 0.404 |
| 3.74 | 0.112 | 0.699 | 0.911 | 0.079 |
| 4.27 | 0.102 | 0.677 | 0.901 | 0.048 |

Hop 7 takes the ion from the site of atom 2 in cell [0 0 0] to that of atom 1. At the highest image its neighbours are Pd at 2.25, Pd at 2.29, Cl at 2.99, Tl at 3.19, Cl at 3.51, Cl at 3.76 Å. The tries that converged had saddles at 1.017, 1.022 and 1.018 eV.

| Path (Å) | x | y | z | Energy (eV) |
| --- | --- | --- | --- | --- |
| 0.00 | 0.810 | 0.663 | 0.432 | 0.039 |
| 0.51 | 0.804 | 0.664 | 0.418 | 0.073 |
| 1.02 | 0.789 | 0.665 | 0.404 | 0.250 |
| 1.54 | 0.775 | 0.657 | 0.376 | 0.633 |
| 2.05 | 0.774 | 0.633 | 0.345 | 0.961 |
| 2.56 | 0.786 | 0.608 | 0.309 | 1.017 |
| 3.37 | 0.826 | 0.530 | 0.242 | 0.901 |
| 4.17 | 0.852 | 0.454 | 0.201 | 0.743 |
| 4.97 | 0.865 | 0.394 | 0.178 | 0.693 |

Hop 8 takes the ion from the site of atom 6 in cell [0 0 0] to that of atom 3. At the highest image its neighbours are Pd at 2.23, Pd at 2.40, Pd at 2.61, Cl at 2.96, Cl at 3.41, Cl at 3.42 Å.

| Path (Å) | x | y | z | Energy (eV) |
| --- | --- | --- | --- | --- |
| 0.00 | 0.301 | 0.818 | 0.521 | 0.593 |
| 0.79 | 0.332 | 0.830 | 0.526 | 0.775 |
| 1.59 | 0.384 | 0.803 | 0.499 | 1.423 |
| 2.38 | 0.400 | 0.751 | 0.457 | 1.412 |
| 3.17 | 0.405 | 0.704 | 0.419 | 1.507 |
| 3.98 | 0.406 | 0.680 | 0.398 | 1.680 |
| 4.97 | 0.413 | 0.639 | 0.317 | 1.507 |
| 5.97 | 0.406 | 0.576 | 0.236 | 1.159 |
| 6.96 | 0.397 | 0.527 | 0.185 | 1.066 |

Hop 9 takes the ion from the site of atom 4 in cell [0 0 0] to that of atom 2. At the highest image its neighbours are Pd at 2.31, Pd at 2.35, Pd at 2.36, Cl at 3.09, Cl at 3.17, Pd at 3.44 Å.

| Path (Å) | x | y | z | Energy (eV) |
| --- | --- | --- | --- | --- |
| 0.00 | 0.716 | 0.159 | 0.453 | 0.693 |
| 1.14 | 0.718 | 0.182 | 0.458 | 0.865 |
| 2.27 | 0.742 | 0.224 | 0.455 | 1.129 |
| 3.41 | 0.809 | 0.323 | 0.433 | 1.050 |
| 4.53 | 0.819 | 0.415 | 0.448 | 1.480 |
| 5.31 | 0.808 | 0.496 | 0.453 | 1.117 |
| 6.09 | 0.801 | 0.548 | 0.454 | 0.920 |
| 6.86 | 0.808 | 0.596 | 0.457 | 0.970 |
| 7.62 | 0.813 | 0.639 | 0.447 | 1.065 |

Hop 10 takes the ion from the site of atom 6 in cell [0 −1 0] to that of atom 4. At the highest image its neighbours are Pd at 2.38, Pd at 2.38, Cl at 3.03, Cl at 3.13, Cl at 3.18, Pd at 3.37 Å.

| Path (Å) | x | y | z | Energy (eV) |
| --- | --- | --- | --- | --- |
| 0.00 | 0.305 | -0.170 | 0.520 | 1.067 |
| 1.58 | 0.302 | -0.143 | 0.498 | 1.057 |
| 3.16 | 0.331 | -0.133 | 0.482 | 1.075 |
| 4.74 | 0.382 | -0.093 | 0.475 | 1.520 |
| 6.31 | 0.492 | 0.027 | 0.527 | 1.942 |
| 7.85 | 0.620 | 0.105 | 0.536 | 1.454 |
| 9.37 | 0.669 | 0.133 | 0.520 | 1.061 |
| 10.86 | 0.697 | 0.145 | 0.500 | 1.065 |
| 12.36 | 0.694 | 0.169 | 0.480 | 1.065 |

Hop 11 takes the ion from the site of atom 10 in cell [0 0 −1] to that of atom 1. At the highest image its neighbours are Pd at 2.35, Cl at 3.09, Tl at 3.15, Pd at 3.22, Cl at 3.30, Cl at 3.30 Å. The tries that converged had saddles at 1.164, 1.166 and 1.166 eV.

| Path (Å) | x | y | z | Energy (eV) |
| --- | --- | --- | --- | --- |
| 0.00 | 0.599 | 0.465 | -0.182 | 0.037 |
| 0.97 | 0.608 | 0.469 | -0.166 | 0.086 |
| 1.94 | 0.628 | 0.470 | -0.141 | 0.612 |
| 2.92 | 0.682 | 0.443 | -0.100 | 0.990 |
| 3.92 | 0.768 | 0.426 | -0.038 | 1.164 |
| 4.82 | 0.844 | 0.411 | 0.018 | 0.906 |
| 5.72 | 0.872 | 0.378 | 0.057 | 0.814 |
| 6.64 | 0.887 | 0.353 | 0.082 | 0.635 |
| 7.58 | 0.896 | 0.349 | 0.097 | 0.592 |

Hop 12 takes the ion from the site of atom 5 in cell [1 0 −1] to that of atom 1. At the highest image its neighbours are Pd at 2.31, Pd at 3.02, Cl at 3.14, Cl at 3.18, Tl at 3.23, Tl at 3.39 Å. The tries that converged had saddles at 0.055, 0.056 and 0.056 eV.

| Path (Å) | x | y | z | Energy (eV) |
| --- | --- | --- | --- | --- |
| 0.00 | 1.093 | 0.630 | -0.086 | 0.037 |
| 0.58 | 1.080 | 0.604 | -0.069 | 0.041 |
| 1.18 | 1.065 | 0.579 | -0.043 | 0.051 |
| 1.79 | 1.040 | 0.552 | -0.015 | 0.000 |
| 2.41 | 0.991 | 0.489 | 0.004 | 0.037 |
| 3.03 | 0.949 | 0.437 | 0.020 | 0.001 |
| 3.64 | 0.934 | 0.422 | 0.048 | 0.055 |
| 4.23 | 0.919 | 0.393 | 0.073 | 0.038 |
| 4.82 | 0.905 | 0.367 | 0.088 | 0.041 |

Hop 13 takes the ion from the site of atom 10 in cell [0 1 0] to that of atom 8. At the highest image its neighbours are Pd at 2.31, Tl at 3.11, Cl at 3.19, Cl at 3.32, Pd at 3.33, Cl at 3.39 Å. The tries that converged had saddles at 1.197, 1.196 and 1.197 eV.

| Path (Å) | x | y | z | Energy (eV) |
| --- | --- | --- | --- | --- |
| 0.00 | 0.609 | 1.467 | 0.816 | 0.048 |
| 0.87 | 0.602 | 1.438 | 0.803 | 0.113 |
| 1.74 | 0.598 | 1.394 | 0.794 | 0.674 |
| 2.60 | 0.616 | 1.324 | 0.797 | 1.054 |
| 3.46 | 0.628 | 1.220 | 0.783 | 1.196 |
| 4.35 | 0.647 | 1.108 | 0.775 | 0.825 |
| 5.24 | 0.663 | 1.030 | 0.783 | 0.773 |
| 6.11 | 0.671 | 0.983 | 0.794 | 0.643 |
| 6.97 | 0.669 | 0.952 | 0.800 | 0.593 |

Hop 14 takes the ion from the site of atom 9 in cell [0 1 0] to that of atom 6. At the highest image its neighbours are Pd at 2.28, Cl at 3.19, Cl at 3.25, Cl at 3.35, Tl at 3.37, Pd at 3.57 Å.

| Path (Å) | x | y | z | Energy (eV) |
| --- | --- | --- | --- | --- |
| 0.00 | 0.191 | 1.346 | 0.565 | 1.068 |
| 1.20 | 0.184 | 1.269 | 0.550 | 1.562 |
| 2.41 | 0.136 | 1.150 | 0.518 | 1.988 |
| 3.29 | 0.139 | 1.073 | 0.509 | 1.890 |
| 4.17 | 0.156 | 1.026 | 0.514 | 1.651 |
| 5.04 | 0.208 | 0.946 | 0.537 | 1.573 |
| 5.91 | 0.259 | 0.873 | 0.539 | 0.883 |
| 6.75 | 0.285 | 0.842 | 0.528 | 0.720 |
| 7.59 | 0.294 | 0.828 | 0.521 | 0.693 |

Hop 15 takes the ion from the site of atom 9 in cell [0 0 0] to that of atom 7. At the highest image its neighbours are Pd at 2.29, Cl at 3.19, Pd at 3.22, Tl at 3.29, Cl at 3.30, Cl at 3.31 Å. The tries that converged had saddles at 0.812, 0.812 and 0.812 eV.

| Path (Å) | x | y | z | Energy (eV) |
| --- | --- | --- | --- | --- |
| 0.00 | 0.196 | 0.343 | 0.558 | 0.049 |
| 0.76 | 0.212 | 0.331 | 0.545 | 0.155 |
| 1.51 | 0.208 | 0.291 | 0.511 | 0.562 |
| 2.25 | 0.185 | 0.246 | 0.469 | 0.464 |
| 3.01 | 0.169 | 0.214 | 0.430 | 0.352 |
| 3.74 | 0.189 | 0.190 | 0.389 | 0.634 |
| 4.47 | 0.225 | 0.144 | 0.331 | 0.812 |
| 5.24 | 0.270 | 0.096 | 0.267 | 0.747 |
| 6.01 | 0.319 | 0.064 | 0.214 | 0.693 |

Hop 16 takes the ion from the site of atom 3 in cell [0 0 0] to that of atom 1. At the highest image its neighbours are Pd at 2.25, Cl at 3.09, Cl at 3.10, Tl at 3.15, Pd at 3.19, Cl at 3.23 Å. The tries that converged had saddles at 1.217, 1.215 and 1.215 eV.

| Path (Å) | x | y | z | Energy (eV) |
| --- | --- | --- | --- | --- |
| 0.00 | 0.397 | 0.529 | 0.179 | 0.041 |
| 0.45 | 0.415 | 0.522 | 0.179 | 0.064 |
| 0.92 | 0.440 | 0.515 | 0.177 | 0.180 |
| 1.39 | 0.494 | 0.501 | 0.160 | 0.665 |
| 1.88 | 0.553 | 0.485 | 0.142 | 1.095 |
| 2.36 | 0.616 | 0.468 | 0.132 | 1.215 |
| 3.03 | 0.710 | 0.458 | 0.135 | 0.916 |
| 3.69 | 0.788 | 0.431 | 0.127 | 0.649 |
| 4.35 | 0.834 | 0.411 | 0.115 | 0.593 |

Hop 17 takes the ion from the site of atom 9 in cell [0 0 0] to that of atom 4. At the highest image its neighbours are Pd at 2.30, Pd at 2.32, Pd at 3.09, Cl at 3.11, Cl at 3.13, Cl at 3.37 Å.

| Path (Å) | x | y | z | Energy (eV) |
| --- | --- | --- | --- | --- |
| 0.00 | 0.192 | 0.348 | 0.557 | 1.065 |
| 0.99 | 0.229 | 0.350 | 0.540 | 1.187 |
| 1.98 | 0.322 | 0.333 | 0.494 | 1.490 |
| 2.96 | 0.376 | 0.326 | 0.485 | 1.504 |
| 3.96 | 0.450 | 0.316 | 0.498 | 1.546 |
| 4.99 | 0.551 | 0.297 | 0.525 | 1.471 |
| 6.01 | 0.634 | 0.226 | 0.506 | 1.134 |
| 7.04 | 0.671 | 0.198 | 0.494 | 0.858 |
| 8.08 | 0.690 | 0.188 | 0.493 | 0.692 |

Hop 18 takes the ion from the site of atom 10 in cell [0 0 −1] to that of atom 3. At the highest image its neighbours are Pd at 2.66, Pd at 2.66, Tl at 3.28, Tl at 3.29, Cl at 3.33, Cl at 3.34 Å.

| Path (Å) | x | y | z | Energy (eV) |
| --- | --- | --- | --- | --- |
| 0.00 | 0.601 | 0.476 | -0.190 | 0.593 |
| 1.23 | 0.596 | 0.484 | -0.172 | 0.652 |
| 2.46 | 0.592 | 0.487 | -0.142 | 0.981 |
| 3.67 | 0.575 | 0.487 | -0.094 | 1.751 |
| 4.87 | 0.500 | 0.500 | -0.001 | 2.724 |
| 6.09 | 0.426 | 0.513 | 0.094 | 1.741 |
| 7.31 | 0.407 | 0.514 | 0.143 | 0.955 |
| 8.53 | 0.404 | 0.517 | 0.173 | 0.645 |
| 9.73 | 0.400 | 0.525 | 0.191 | 0.594 |

Hop 19 takes the ion from the site of atom 9 in cell [1 0 0] to that of atom 2. At the highest image its neighbours are Pd at 2.26, Pd at 2.30, Pd at 2.84, Cl at 2.97, Cl at 3.09, Cl at 3.35 Å.

| Path (Å) | x | y | z | Energy (eV) |
| --- | --- | --- | --- | --- |
| 0.00 | 1.195 | 0.381 | 0.552 | 0.693 |
| 0.84 | 1.169 | 0.414 | 0.549 | 0.726 |
| 1.67 | 1.139 | 0.476 | 0.554 | 0.907 |
| 2.52 | 1.096 | 0.579 | 0.570 | 1.289 |
| 3.37 | 1.027 | 0.660 | 0.564 | 1.478 |
| 4.47 | 0.946 | 0.695 | 0.532 | 1.293 |
| 5.58 | 0.879 | 0.641 | 0.480 | 1.141 |
| 6.69 | 0.838 | 0.617 | 0.456 | 0.852 |
| 7.80 | 0.804 | 0.619 | 0.449 | 0.693 |

Hop 20 takes the ion from the site of atom 8 in cell [−1 0 0] to that of atom 5. At the highest image its neighbours are Pd at 2.31, Cl at 3.09, Tl at 3.12, Tl at 3.12, Pd at 3.14, Cl at 3.50 Å. The tries that converged had saddles at 0.409, 0.409 and 0.409 eV.

| Path (Å) | x | y | z | Energy (eV) |
| --- | --- | --- | --- | --- |
| 0.00 | -0.323 | 0.942 | 0.801 | 0.043 |
| 0.62 | -0.297 | 0.907 | 0.799 | 0.071 |
| 1.23 | -0.257 | 0.859 | 0.791 | 0.159 |
| 1.84 | -0.220 | 0.812 | 0.789 | 0.150 |
| 2.43 | -0.163 | 0.786 | 0.803 | 0.231 |
| 3.03 | -0.087 | 0.774 | 0.828 | 0.409 |
| 3.70 | -0.009 | 0.747 | 0.856 | 0.280 |
| 4.39 | 0.054 | 0.709 | 0.882 | 0.102 |
| 5.09 | 0.096 | 0.674 | 0.897 | 0.046 |

Hop 21 takes the ion from the site of atom 7 in cell [0 1 0] to that of atom 6. At the highest image its neighbours are Pd at 2.35, Pd at 2.51, Cl at 3.02, Cl at 3.15, Cl at 3.29, Cl at 3.33 Å. The tries that converged had saddles at 1.249, 1.248 and 1.246 eV.

| Path (Å) | x | y | z | Energy (eV) |
| --- | --- | --- | --- | --- |
| 0.00 | 0.328 | 1.049 | 0.200 | 1.067 |
| 1.16 | 0.299 | 1.016 | 0.239 | 1.094 |
| 2.31 | 0.259 | 0.982 | 0.278 | 1.006 |
| 3.45 | 0.267 | 0.964 | 0.342 | 1.152 |
| 4.58 | 0.316 | 0.919 | 0.415 | 1.246 |
| 5.54 | 0.319 | 0.853 | 0.473 | 0.819 |
| 6.48 | 0.306 | 0.829 | 0.498 | 0.341 |
| 7.43 | 0.298 | 0.822 | 0.511 | 0.101 |
| 8.38 | 0.296 | 0.825 | 0.524 | 0.047 |

Hop 22 takes the ion from the site of atom 7 in cell [0 0 0] to that of atom 1. At the highest image its neighbours are Pd at 2.27, Tl at 3.06, Cl at 3.10, Cl at 3.13, Cl at 3.29, Tl at 3.32 Å. The tries that converged had saddles at 1.065, 1.079 and 1.075 eV.

| Path (Å) | x | y | z | Energy (eV) |
| --- | --- | --- | --- | --- |
| 0.00 | 0.350 | 0.055 | 0.191 | 0.042 |
| 0.83 | 0.395 | 0.071 | 0.166 | 0.102 |
| 1.67 | 0.468 | 0.100 | 0.133 | 0.364 |
| 2.52 | 0.567 | 0.151 | 0.107 | 0.743 |
| 3.39 | 0.673 | 0.221 | 0.110 | 1.065 |
| 4.06 | 0.750 | 0.284 | 0.139 | 0.651 |
| 4.74 | 0.815 | 0.340 | 0.165 | 0.126 |
| 5.44 | 0.859 | 0.339 | 0.135 | 0.071 |
| 6.13 | 0.887 | 0.338 | 0.112 | 0.048 |

Hop 23 takes the ion from the site of atom 4 in cell [0 0 0] to that of atom 1. At the highest image its neighbours are Pd at 2.29, Pd at 2.39, Tl at 3.07, Cl at 3.10, Cl at 3.15, Pd at 3.22 Å. The tries that converged had saddles at 1.150, 1.149 and 1.150 eV.

| Path (Å) | x | y | z | Energy (eV) |
| --- | --- | --- | --- | --- |
| 0.00 | 0.709 | 0.178 | 0.472 | 0.042 |
| 0.82 | 0.737 | 0.186 | 0.449 | 0.083 |
| 1.63 | 0.783 | 0.204 | 0.418 | 0.312 |
| 2.42 | 0.843 | 0.231 | 0.374 | 0.767 |
| 3.21 | 0.882 | 0.237 | 0.309 | 1.149 |
| 4.14 | 0.913 | 0.244 | 0.236 | 1.039 |
| 5.06 | 0.927 | 0.265 | 0.175 | 0.983 |
| 5.97 | 0.905 | 0.302 | 0.133 | 1.072 |
| 6.88 | 0.891 | 0.334 | 0.111 | 1.065 |

Hop 24 takes the ion from the site of atom 8 in cell [0 −1 −1] to that of atom 7. At the highest image its neighbours are Pd at 2.72, Pd at 2.73, Tl at 3.06, Tl at 3.07, Cl at 3.25, Cl at 3.25 Å. The tries that converged had saddles at 1.096, 1.091 and 1.090 eV.

| Path (Å) | x | y | z | Energy (eV) |
| --- | --- | --- | --- | --- |
| 0.00 | 0.662 | -0.050 | -0.191 | 0.049 |
| 0.71 | 0.625 | -0.040 | -0.158 | 0.113 |
| 1.41 | 0.579 | -0.031 | -0.115 | 0.345 |
| 2.12 | 0.533 | -0.024 | -0.064 | 0.733 |
| 2.84 | 0.499 | -0.002 | 0.000 | 1.090 |
| 3.54 | 0.466 | 0.021 | 0.063 | 0.742 |
| 4.25 | 0.421 | 0.029 | 0.113 | 0.352 |
| 4.95 | 0.374 | 0.038 | 0.157 | 0.116 |
| 5.64 | 0.336 | 0.048 | 0.190 | 0.046 |

Hop 25 takes the ion from the site of atom 9 in cell [0 0 0] to that of atom 3. At the highest image its neighbours are Pd at 2.20, Pd at 2.65, Cl at 3.12, Cl at 3.13, Cl at 3.15, Cl at 3.38 Å.

| Path (Å) | x | y | z | Energy (eV) |
| --- | --- | --- | --- | --- |
| 0.00 | 0.190 | 0.352 | 0.569 | 0.595 |
| 1.54 | 0.236 | 0.346 | 0.533 | 0.905 |
| 3.08 | 0.351 | 0.349 | 0.458 | 1.206 |
| 4.62 | 0.349 | 0.334 | 0.442 | 1.361 |
| 6.16 | 0.355 | 0.395 | 0.426 | 1.587 |
| 7.69 | 0.363 | 0.469 | 0.357 | 2.051 |
| 8.98 | 0.380 | 0.533 | 0.267 | 1.758 |
| 10.27 | 0.398 | 0.539 | 0.229 | 1.039 |
| 11.56 | 0.393 | 0.543 | 0.199 | 0.693 |

A hop's forward barrier is its saddle less its start, and its backward one the saddle less its end. The last column is the furthest that any other atom ends from where it began, which is large when the hop rearranges its surroundings.

| Hop | Length (Å) | Start (eV) | Saddle (eV) | End (eV) | Forward (eV) | Back (eV) | Steps | Others move (Å) |
| --- | --- | --- | --- | --- | --- | --- | --- | --- |
| 1 | 3.19 | 0.692 | 1.430 | 1.065 | 0.738 | 0.365 | 205 | 0.78 |
| 2 | 3.19 | 1.069 | 1.148 | 0.046 | 0.079 | 1.102 | 256 | 0.27 |
| 3 | 3.24 | 0.037 | 1.182 | 0.594 | 1.145 | 0.588 | 242 | 0.81 |
| 4 | 3.24 | 0.592 | 0.592 | 0.049 | 0.000 | 0.543 | 340 | 0.86 |
| 5 | 3.25 | 0.693 | 1.733 | 0.593 | 1.040 | 1.140 | 99 | 1.26 |
| 6 | 3.28 | 0.038 | 1.297 | 0.048 | 1.259 | 1.249 | 66 | 0.35 |
| 7 | 3.29 | 0.039 | 1.017 | 0.693 | 0.979 | 0.324 | 90 | 0.66 |
| 8 | 3.31 | 0.593 | 1.680 | 1.066 | 1.086 | 0.614 | 102 | 0.77 |
| 9 | 3.37 | 0.693 | 1.480 | 1.065 | 0.787 | 0.415 | 107 | 0.67 |
| 10 | 3.46 | 1.067 | 1.942 | 1.065 | 0.875 | 0.877 | 235 | 0.16 |
| 11 | 3.50 | 0.037 | 1.164 | 0.592 | 1.127 | 0.572 | 88 | 0.76 |
| 12 | 3.52 | 0.037 | 0.055 | 0.041 | 0.018 | 0.014 | 46 | 0.23 |
| 13 | 3.58 | 0.048 | 1.196 | 0.593 | 1.149 | 0.603 | 74 | 0.78 |
| 14 | 3.61 | 1.068 | 1.988 | 0.693 | 0.920 | 1.294 | 99 | 0.74 |
| 15 | 3.63 | 0.049 | 0.812 | 0.693 | 0.763 | 0.119 | 77 | 0.69 |
| 16 | 3.67 | 0.041 | 1.215 | 0.593 | 1.174 | 0.622 | 63 | 0.70 |
| 17 | 3.68 | 1.065 | 1.546 | 0.692 | 0.481 | 0.854 | 104 | 0.71 |
| 18 | 3.70 | 0.593 | 2.724 | 0.594 | 2.131 | 2.131 | 97 | 0.76 |
| 19 | 3.71 | 0.693 | 1.478 | 0.693 | 0.785 | 0.785 | 97 | 0.66 |
| 20 | 3.79 | 0.043 | 0.409 | 0.046 | 0.366 | 0.362 | 71 | 0.35 |
| 21 | 3.81 | 1.067 | 1.246 | 0.047 | 0.179 | 1.199 | 110 | 0.29 |
| 22 | 4.21 | 0.042 | 1.065 | 0.048 | 1.023 | 1.017 | 68 | 0.27 |
| 23 | 4.21 | 0.042 | 1.149 | 1.065 | 1.108 | 0.084 | 63 | 0.23 |
| 24 | 4.28 | 0.049 | 1.090 | 0.046 | 1.041 | 1.044 | 59 | 0.33 |
| 25 | 4.32 | 0.595 | 2.051 | 0.693 | 1.457 | 1.358 | 117 | 0.89 |

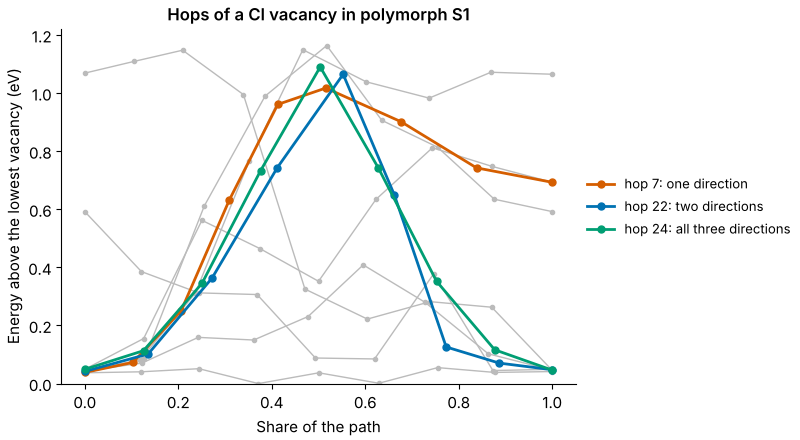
The energy along the ten lowest hops of a Cl vacancy in polymorph S1, with a point for each image of the band. The coloured ones are those that first open a way across the crystal.

The ends also give a vacancy's energy on each kind of site. Where the lowest and highest differ, the vacancy can relax in more than one way.

| Atoms | Lowest end (eV) | Highest end (eV) |
| --- | --- | --- |
| 1 and 5 | 0.037 | 0.043 |
| 7 and 8 | 0.046 | 0.049 |
| 3 and 10 | 0.592 | 0.595 |
| 2 and 9 | 0.692 | 0.693 |
| 4 and 6 | 1.065 | 1.069 |

An easy hop may only rattle a vacancy between two sites. So the hops and their copies under the symmetry were added in order of their saddles, until they joined a site to its own image in another cell. That saddle, measured from the lowest vacancy, is the barrier to crossing the crystal.

| Crosses | Barrier (eV) | Set by hop |
| --- | --- | --- |
| along [0 0 1] | 1.017 | 7 |
| within the (0 1 0) planes | 1.065 | 22 |
| in all three directions | 1.090 | 24 |

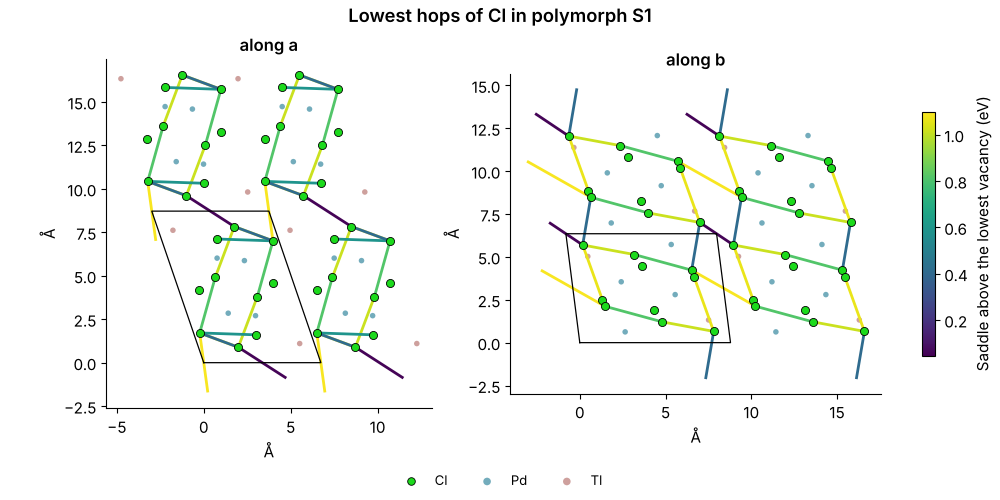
The Cl sites of polymorph S1 (outlined) and the hops between them whose saddles lie at most 1.09 eV above the lowest vacancy, drawn as straight lines and coloured by that height. They cross the crystal in all three directions. The black outline is the smallest cell (a, b, c = 6.44, 6.78, 9.25 Å; α, β, γ = 108°, 95°, 96°), whose axes needn't be the conventional cell's. Hops that overlap in projection may lie at different depths.

A vacancy's strain and charge reach its images, so the limiting hops were found again in 3×3×2 cells (288 sites, 17.4 Å wide). The largest of the changes in a hop's forward barrier, its backward barrier and its saddle's height above the band's lowest point is taken as the error, or 0.01 eV if it's less.

| Hop | The band's energies in the larger box (eV) | Forward and back there (eV) | In the first box (eV) |
| --- | --- | --- | --- |
| 7 | 0.000, 0.133, 0.394, 0.503, 0.911, 0.824, 0.677, 0.627, 0.622 | 0.911, 0.289 | 0.979, 0.324 |
| 22 | 0.000, 0.071, 0.346, 0.708, 1.022, 0.574, 0.080, 0.000, 0.008 | 1.022, 1.014 | 1.023, 1.017 |
| 24 | 0.000, 0.067, 0.299, 0.692, 1.016, 0.691, 0.303, 0.068, 0.000 | 1.016, 1.016 | 1.041, 1.044 |

A Cl vacancy crosses the crystal along [0 0 1] over 1.02 ± 0.07 eV, within the (0 1 0) planes over 1.06 ± 0.01 eV and in all three directions over 1.09 ± 0.03 eV. The error is the change in the limiting hop's own barrier in a larger box,
  though a way in more directions may need an earlier row's hop too, and share its error. It leaves out any change in that hop's height above the lowest vacancy, and the potential's own error.

With no vacancies put in, no diffusion of Cl through the framework was resolved in 40 ps at up to 975 K.

### Hops of a Tl vacancy

Taking out one Tl ion leaves a cell of charge -1, by the nominal charges, and that was given to the potential. The box was 2×2×2 cells, with 128 sites and a width of 12.7 Å. All energies are differences at one charge. In P-1 the cell's 2 Tl sites are of 1 kind, with 5 distinct hops of up to 6.5 Å. All were calculated. A longer hop, or a way through another element's sites, can be easier, so the barriers below are upper bounds in that respect.

For each hop both ends were relaxed, and a band of seven images between them was relaxed with its highest image climbing to the saddle, until no nudged force was over 0.03 eV/Å. Each band follows, with the moving ion's fractional coordinates. Energies are measured from the lowest point of all the bands, which is the vacancy's lowest form and can lie between two sites. A band can settle on a ridge or fail to converge, so those that failed, and those within 0.25 eV of the highest crossing, were tried twice more from other starts. The lowest is kept.

Hop 1 takes the ion from the site of atom 16 in cell [1 1 −1] to that of atom 15. At the highest image its neighbours are Cl at 2.87, Cl at 2.87, Cl at 2.91, Cl at 2.91, Cl at 3.73, Cl at 3.74 Å. The tries that converged had saddles at 0.884, 0.881 and 0.883 eV.

| Path (Å) | x | y | z | Energy (eV) |
| --- | --- | --- | --- | --- |
| 0.00 | 1.175 | 1.103 | -0.118 | 0.001 |
| 0.63 | 1.150 | 1.079 | -0.108 | 0.038 |
| 1.25 | 1.108 | 1.051 | -0.082 | 0.243 |
| 1.87 | 1.057 | 1.026 | -0.044 | 0.638 |
| 2.49 | 1.002 | 1.000 | -0.002 | 0.881 |
| 3.11 | 0.946 | 0.974 | 0.039 | 0.674 |
| 3.74 | 0.894 | 0.948 | 0.078 | 0.267 |
| 4.35 | 0.852 | 0.921 | 0.105 | 0.045 |
| 4.96 | 0.828 | 0.900 | 0.118 | 0.000 |

Hop 2 takes the ion from the site of atom 16 in cell [0 1 −1] to that of atom 15. At the highest image its neighbours are Cl at 2.91, Cl at 2.91, Cl at 3.07, Cl at 3.08, Pd at 3.30, Pd at 3.30 Å. The tries that converged had saddles at 0.775, 0.775 and 0.775 eV.

| Path (Å) | x | y | z | Energy (eV) |
| --- | --- | --- | --- | --- |
| 0.00 | 0.228 | 1.116 | -0.119 | 0.000 |
| 0.73 | 0.293 | 1.105 | -0.095 | 0.084 |
| 1.47 | 0.372 | 1.086 | -0.065 | 0.337 |
| 2.19 | 0.443 | 1.050 | -0.032 | 0.657 |
| 2.90 | 0.502 | 0.997 | 0.002 | 0.775 |
| 3.62 | 0.562 | 0.945 | 0.035 | 0.627 |
| 4.34 | 0.635 | 0.912 | 0.068 | 0.310 |
| 5.06 | 0.711 | 0.894 | 0.097 | 0.073 |
| 5.77 | 0.774 | 0.883 | 0.120 | 0.000 |

Hop 3 takes the ion from the site of atom 16 in cell [0 0 −1] to that of atom 15. At the highest image its neighbours are Cl at 2.81, Cl at 2.83, Cl at 2.89, Cl at 3.07, Cl at 3.29, Pd at 3.32 Å. The tries that converged had saddles at 1.798, 1.798 and 1.758 eV.

| Path (Å) | x | y | z | Energy (eV) |
| --- | --- | --- | --- | --- |
| 0.00 | 0.217 | 0.134 | -0.125 | 0.000 |
| 1.20 | 0.274 | 0.170 | -0.097 | 0.106 |
| 2.39 | 0.387 | 0.221 | -0.055 | 0.591 |
| 3.58 | 0.527 | 0.297 | -0.013 | 1.362 |
| 4.76 | 0.654 | 0.408 | 0.018 | 1.758 |
| 5.94 | 0.712 | 0.570 | 0.052 | 1.341 |
| 7.11 | 0.737 | 0.714 | 0.082 | 0.507 |
| 8.28 | 0.762 | 0.818 | 0.108 | 0.070 |
| 9.44 | 0.785 | 0.869 | 0.126 | 0.000 |

Hop 4 takes the ion from the site of atom 16 in cell [1 0 −1] to that of atom 15. At the highest image its neighbours are Cl at 2.75, Cl at 2.93, Cl at 2.96, Cl at 3.03, Pd at 3.16, Pd at 3.31 Å.

| Path (Å) | x | y | z | Energy (eV) |
| --- | --- | --- | --- | --- |
| 0.00 | 1.197 | 0.127 | -0.128 | 0.001 |
| 1.12 | 1.169 | 0.150 | -0.122 | 0.095 |
| 2.24 | 1.097 | 0.204 | -0.117 | 0.620 |
| 3.39 | 1.007 | 0.289 | -0.073 | 1.544 |
| 4.55 | 0.898 | 0.385 | -0.011 | 2.055 |
| 5.81 | 0.842 | 0.535 | 0.060 | 1.707 |
| 7.08 | 0.831 | 0.691 | 0.104 | 0.786 |
| 8.37 | 0.815 | 0.817 | 0.121 | 0.125 |
| 9.67 | 0.804 | 0.872 | 0.128 | 0.000 |

Hop 5 takes the ion from the site of atom 15 in cell [−1 0 0] to that of atom 15. At the highest image its neighbours are Cl at 2.75, Cl at 2.85, Cl at 2.98, Cl at 3.07, Pd at 3.16, Pd at 3.40 Å.

| Path (Å) | x | y | z | Energy (eV) |
| --- | --- | --- | --- | --- |
| 0.00 | -0.200 | 0.885 | 0.129 | 0.001 |
| 1.48 | -0.132 | 0.861 | 0.133 | 0.314 |
| 2.96 | -0.027 | 0.769 | 0.095 | 1.389 |
| 4.42 | 0.120 | 0.663 | 0.022 | 2.205 |
| 5.68 | 0.260 | 0.672 | -0.005 | 2.118 |
| 6.95 | 0.404 | 0.760 | 0.019 | 1.775 |
| 8.21 | 0.551 | 0.828 | 0.057 | 0.909 |
| 9.47 | 0.694 | 0.865 | 0.097 | 0.212 |
| 10.72 | 0.798 | 0.884 | 0.128 | 0.002 |

A hop's forward barrier is its saddle less its start, and its backward one the saddle less its end. The last column is the furthest that any other atom ends from where it began, which is large when the hop rearranges its surroundings.

| Hop | Length (Å) | Start (eV) | Saddle (eV) | End (eV) | Forward (eV) | Back (eV) | Steps | Others move (Å) |
| --- | --- | --- | --- | --- | --- | --- | --- | --- |
| 1 | 4.25 | 0.001 | 0.881 | 0.000 | 0.880 | 0.881 | 70 | 0.20 |
| 2 | 4.98 | 0.000 | 0.775 | 0.000 | 0.775 | 0.775 | 43 | 0.25 |
| 3 | 5.68 | 0.000 | 1.758 | 0.000 | 1.757 | 1.757 | 80 | 0.28 |
| 4 | 5.94 | 0.001 | 2.055 | 0.000 | 2.054 | 2.055 | 130 | 0.31 |
| 5 | 6.44 | 0.001 | 2.205 | 0.002 | 2.204 | 2.203 | 155 | 0.36 |

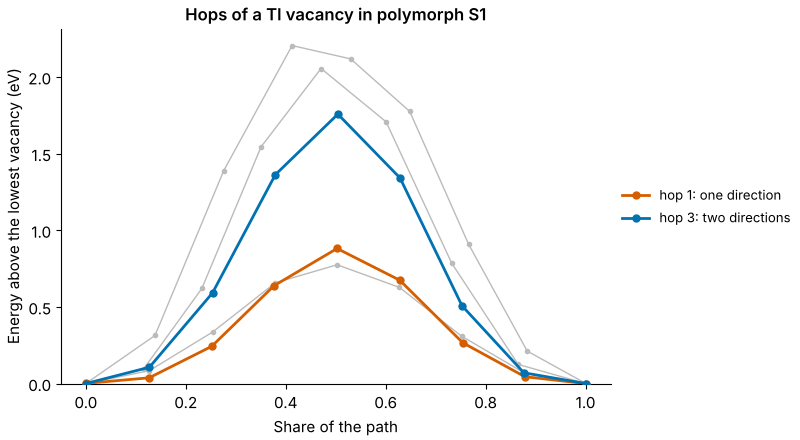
The energy along 5 hops of a Tl vacancy in polymorph S1, with a point for each image of the band. The coloured ones are those that first open a way across the crystal.

The ends also give a vacancy's energy on each kind of site. Where the lowest and highest differ, the vacancy can relax in more than one way.

| Atoms | Lowest end (eV) | Highest end (eV) |
| --- | --- | --- |
| 15 and 16 | 0.000 | 0.002 |

An easy hop may only rattle a vacancy between two sites. So the hops and their copies under the symmetry were added in order of their saddles, until they joined a site to its own image in another cell. That saddle, measured from the lowest vacancy, is the barrier to crossing the crystal.

| Crosses | Barrier (eV) | Set by hop |
| --- | --- | --- |
| along [1 0 0] | 0.881 | 1 |
| within the (0 0 1) planes | 1.758 | 3 |

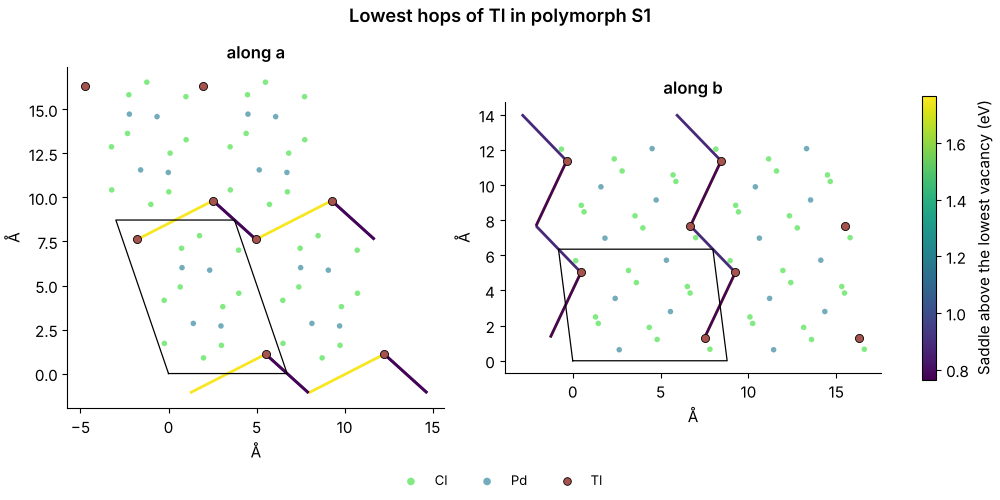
The Tl sites of polymorph S1 (outlined) and the hops between them whose saddles lie at most 1.76 eV above the lowest vacancy, drawn as straight lines and coloured by that height. They cross the crystal within the (0 0 1) planes. The black outline is the smallest cell (a, b, c = 6.44, 6.78, 9.25 Å; α, β, γ = 108°, 95°, 96°), whose axes needn't be the conventional cell's. Hops that overlap in projection may lie at different depths.

A vacancy's strain and charge reach its images, so the limiting hops were found again in 3×3×2 cells (288 sites, 17.4 Å wide). The largest of the changes in a hop's forward barrier, its backward barrier and its saddle's height above the band's lowest point is taken as the error, or 0.01 eV if it's less.

| Hop | The band's energies in the larger box (eV) | Forward and back there (eV) | In the first box (eV) |
| --- | --- | --- | --- |
| 1 | 0.000, 0.046, 0.320, 0.896, 1.124, 0.913, 0.343, 0.053, 0.000 | 1.124, 1.124 | 0.880, 0.881 |
| 3 | 0.000, 0.156, 0.804, 1.646, 2.076, 1.627, 0.697, 0.115, 0.002 | 2.076, 2.074 | 1.757, 1.757 |

A Tl vacancy crosses the crystal along [1 0 0] over 0.88 ± 0.24 eV and within the (0 0 1) planes over 1.76 ± 0.32 eV. The error is the change in the limiting hop's own barrier in a larger box,
  though a way in more directions may need an earlier row's hop too, and share its error. It leaves out any change in that hop's height above the lowest vacancy, and the potential's own error. No chain of the hops tried crosses it in the third direction.

With no vacancies put in, no diffusion of Tl through the framework was resolved in 40 ps at up to 975 K.

### Hops of a Pd vacancy

Taking out one Pd ion leaves a cell of charge -2, by the nominal charges, and that was given to the potential. The box was 2×2×2 cells, with 128 sites and a width of 12.7 Å. All energies are differences at one charge. In P-1 the cell's 4 Pd sites are of 2 kinds, with 14 distinct hops of up to 6.5 Å. All were calculated. A longer hop, or a way through another element's sites, can be easier, so the barriers below are upper bounds in that respect.

For each hop both ends were relaxed, and a band of seven images between them was relaxed with its highest image climbing to the saddle, until no nudged force was over 0.03 eV/Å. Each band follows, with the moving ion's fractional coordinates. Energies are measured from the lowest point of all the bands, which is the vacancy's lowest form and can lie between two sites. A band can settle on a ridge or fail to converge, so those that failed, and those within 0.25 eV of the highest crossing, were tried twice more from other starts. The lowest is kept.

Hop 1 takes the ion from the site of atom 12 in cell [0 0 0] to that of atom 11. At the highest image its neighbours are Cl at 2.27, Cl at 2.31, Cl at 2.38, Cl at 2.52, Cl at 3.03, Cl at 3.26 Å. The tries that converged had saddles at 1.256, 1.255 and 1.255 eV.

| Path (Å) | x | y | z | Energy (eV) |
| --- | --- | --- | --- | --- |
| 0.00 | 0.550 | 0.355 | 0.330 | 0.105 |
| 0.70 | 0.538 | 0.370 | 0.346 | 0.190 |
| 1.41 | 0.510 | 0.409 | 0.391 | 1.002 |
| 2.14 | 0.492 | 0.459 | 0.460 | 0.852 |
| 2.86 | 0.503 | 0.502 | 0.500 | 0.504 |
| 3.57 | 0.515 | 0.511 | 0.514 | 0.680 |
| 4.30 | 0.509 | 0.550 | 0.559 | 1.255 |
| 5.37 | 0.471 | 0.626 | 0.643 | 0.340 |
| 6.46 | 0.450 | 0.643 | 0.669 | 0.106 |

Hop 2 takes the ion from the site of atom 14 in cell [0 0 0] to that of atom 11. At the highest image its neighbours are Cl at 2.37, Cl at 2.44, Cl at 2.47, Cl at 2.54, Cl at 2.63, Pd at 3.26 Å. The tries that converged had saddles at 1.381, 1.380 and 1.316 eV.

| Path (Å) | x | y | z | Energy (eV) |
| --- | --- | --- | --- | --- |
| 0.00 | 0.899 | 0.419 | 0.695 | 0.105 |
| 1.49 | 0.873 | 0.474 | 0.698 | 0.547 |
| 2.98 | 0.720 | 0.570 | 0.661 | 0.749 |
| 4.48 | 0.714 | 0.571 | 0.655 | 0.657 |
| 5.98 | 0.752 | 0.580 | 0.694 | 1.316 |
| 7.62 | 0.711 | 0.572 | 0.655 | 0.657 |
| 9.26 | 0.694 | 0.565 | 0.645 | 0.690 |
| 10.90 | 0.475 | 0.603 | 0.661 | 0.352 |
| 12.54 | 0.443 | 0.637 | 0.678 | 0.000 |

Hop 3 takes the ion from the site of atom 13 in cell [1 0 0] to that of atom 12. At the highest image its neighbours are Cl at 2.25, Cl at 2.25, Cl at 2.32, Tl at 2.84, Cl at 2.96, Cl at 3.26 Å. The tries that converged had saddles at 1.390 and 1.388 eV.

| Path (Å) | x | y | z | Energy (eV) |
| --- | --- | --- | --- | --- |
| 0.00 | 1.109 | 0.594 | 0.316 | 0.107 |
| 1.28 | 1.083 | 0.514 | 0.322 | 0.719 |
| 2.55 | 1.021 | 0.355 | 0.330 | 0.867 |
| 3.81 | 0.869 | 0.274 | 0.303 | 1.388 |
| 4.70 | 0.784 | 0.263 | 0.295 | 1.255 |
| 5.60 | 0.697 | 0.283 | 0.296 | 0.779 |
| 6.49 | 0.606 | 0.329 | 0.316 | 0.411 |
| 7.38 | 0.564 | 0.349 | 0.333 | 0.045 |
| 8.27 | 0.552 | 0.352 | 0.338 | 0.000 |

Hop 4 takes the ion from the site of atom 14 in cell [0 0 0] to that of atom 12. At the highest image its neighbours are Cl at 2.30, Cl at 2.32, Cl at 2.55, Pd at 2.93, Cl at 3.13, Pd at 3.37 Å. The tries that converged had saddles at 1.965 and 2.208 eV.

| Path (Å) | x | y | z | Energy (eV) |
| --- | --- | --- | --- | --- |
| 0.00 | 0.908 | 0.424 | 0.693 | 0.106 |
| 1.27 | 0.898 | 0.434 | 0.662 | 0.508 |
| 2.54 | 0.839 | 0.443 | 0.553 | 1.513 |
| 3.82 | 0.795 | 0.457 | 0.505 | 1.599 |
| 5.12 | 0.678 | 0.451 | 0.423 | 1.965 |
| 5.69 | 0.625 | 0.415 | 0.390 | 1.613 |
| 6.26 | 0.593 | 0.381 | 0.360 | 0.525 |
| 6.83 | 0.578 | 0.362 | 0.338 | 0.068 |
| 7.41 | 0.563 | 0.345 | 0.321 | 0.000 |

Hop 5 takes the ion from the site of atom 14 in cell [−1 0 0] to that of atom 13. At the highest image its neighbours are Cl at 2.24, Cl at 2.29, Cl at 2.33, Cl at 2.50, Cl at 2.86, Pd at 3.19 Å.

| Path (Å) | x | y | z | Energy (eV) |
| --- | --- | --- | --- | --- |
| 0.00 | -0.102 | 0.423 | 0.694 | 0.000 |
| 1.19 | -0.098 | 0.443 | 0.665 | 0.344 |
| 2.38 | -0.042 | 0.489 | 0.583 | 1.154 |
| 3.62 | -0.013 | 0.492 | 0.520 | 0.597 |
| 4.86 | -0.002 | 0.499 | 0.502 | 0.499 |
| 6.09 | 0.023 | 0.502 | 0.461 | 0.666 |
| 7.31 | 0.075 | 0.530 | 0.357 | 0.947 |
| 8.52 | 0.098 | 0.567 | 0.315 | 0.099 |
| 9.74 | 0.103 | 0.577 | 0.306 | 0.000 |

Hop 7 takes the ion from the site of atom 13 in cell [1 0 0] to that of atom 11. At the highest image its neighbours are Cl at 2.29, Cl at 2.32, Cl at 2.60, Pd at 2.64, Pd at 2.85, Cl at 3.29 Å. The tries that converged had saddles at 2.604 and 2.604 eV.

| Path (Å) | x | y | z | Energy (eV) |
| --- | --- | --- | --- | --- |
| 0.00 | 1.087 | 0.585 | 0.314 | 0.105 |
| 1.40 | 1.036 | 0.558 | 0.370 | 1.086 |
| 2.80 | 0.974 | 0.531 | 0.480 | 2.116 |
| 4.19 | 1.020 | 0.674 | 0.560 | 2.604 |
| 5.87 | 0.976 | 0.853 | 0.664 | 1.583 |
| 7.55 | 0.888 | 0.773 | 0.687 | 1.647 |
| 9.23 | 0.670 | 0.651 | 0.661 | 1.791 |
| 10.92 | 0.460 | 0.656 | 0.668 | 0.335 |
| 12.58 | 0.432 | 0.652 | 0.684 | 0.000 |

Hop 9 takes the ion from the site of atom 14 in cell [−1 1 0] to that of atom 13. At the highest image its neighbours are Cl at 2.39, Cl at 2.43, Cl at 2.59, Cl at 2.61, Tl at 2.90, Cl at 3.04 Å. The tries that converged had saddles at 2.201, 2.202 and 2.201 eV.

| Path (Å) | x | y | z | Energy (eV) |
| --- | --- | --- | --- | --- |
| 0.00 | -0.102 | 1.416 | 0.684 | 0.000 |
| 1.63 | -0.084 | 1.311 | 0.669 | 1.015 |
| 3.24 | -0.031 | 1.096 | 0.620 | 2.201 |
| 4.53 | -0.011 | 1.014 | 0.522 | 1.590 |
| 5.82 | 0.002 | 0.996 | 0.494 | 1.420 |
| 7.13 | 0.018 | 0.976 | 0.458 | 1.794 |
| 8.46 | 0.067 | 0.857 | 0.351 | 2.119 |
| 9.79 | 0.097 | 0.679 | 0.325 | 0.797 |
| 11.13 | 0.101 | 0.584 | 0.316 | 0.001 |

Hop 10 takes the ion from the site of atom 12 in cell [−1 0 0] to that of atom 11. At the highest image its neighbours are Cl at 2.30, Cl at 2.58, Pd at 2.59, Cl at 2.79, Pd at 2.89, Cl at 3.13 Å. The tries that converged had saddles at 2.832 and 2.832 eV.

| Path (Å) | x | y | z | Energy (eV) |
| --- | --- | --- | --- | --- |
| 0.00 | -0.450 | 0.357 | 0.326 | 0.107 |
| 1.95 | -0.321 | 0.303 | 0.303 | 0.837 |
| 3.90 | -0.195 | 0.206 | 0.318 | 1.630 |
| 5.85 | -0.013 | 0.202 | 0.331 | 1.513 |
| 7.82 | -0.002 | 0.247 | 0.361 | 1.709 |
| 9.77 | 0.171 | 0.378 | 0.455 | 2.832 |
| 11.30 | 0.281 | 0.497 | 0.558 | 1.894 |
| 12.83 | 0.403 | 0.594 | 0.642 | 0.729 |
| 14.36 | 0.450 | 0.643 | 0.674 | 0.108 |

Hop 12 takes the ion from the site of atom 14 in cell [0 0 0] to that of atom 13. At the highest image its neighbours are Cl at 2.31, Cl at 2.31, Pd at 2.46, Pd at 2.52, Cl at 2.64, Cl at 2.91 Å.

| Path (Å) | x | y | z | Energy (eV) |
| --- | --- | --- | --- | --- |
| 0.00 | 0.893 | 0.423 | 0.692 | 0.000 |
| 1.70 | 0.856 | 0.461 | 0.675 | 0.575 |
| 3.39 | 0.731 | 0.571 | 0.617 | 2.750 |
| 5.10 | 0.530 | 0.541 | 0.516 | 3.346 |
| 6.34 | 0.415 | 0.429 | 0.464 | 3.306 |
| 7.59 | 0.270 | 0.415 | 0.391 | 2.903 |
| 8.84 | 0.170 | 0.497 | 0.344 | 1.605 |
| 10.07 | 0.129 | 0.559 | 0.316 | 0.258 |
| 11.31 | 0.107 | 0.577 | 0.308 | 0.000 |

Hop 13 takes the ion from the site of atom 14 in cell [−1 0 0] to that of atom 14. At the highest image its neighbours are Cl at 2.31, Cl at 2.39, Cl at 2.50, Tl at 2.64, Cl at 3.30, Pd at 3.30 Å.

| Path (Å) | x | y | z | Energy (eV) |
| --- | --- | --- | --- | --- |
| 0.00 | -0.101 | 0.412 | 0.682 | 0.000 |
| 2.03 | 0.021 | 0.316 | 0.677 | 2.009 |
| 4.06 | 0.280 | 0.209 | 0.697 | 3.077 |
| 6.05 | 0.448 | 0.155 | 0.661 | 1.889 |
| 8.03 | 0.453 | 0.156 | 0.664 | 1.761 |
| 10.01 | 0.470 | 0.165 | 0.653 | 1.772 |
| 12.00 | 0.575 | 0.234 | 0.643 | 1.687 |
| 13.97 | 0.823 | 0.368 | 0.670 | 1.032 |
| 15.95 | 0.899 | 0.412 | 0.682 | 0.000 |

A hop's forward barrier is its saddle less its start, and its backward one the saddle less its end. The last column is the furthest that any other atom ends from where it began, which is large when the hop rearranges its surroundings.

| Hop | Length (Å) | Start (eV) | Saddle (eV) | End (eV) | Forward (eV) | Back (eV) | Steps | Others move (Å) |
| --- | --- | --- | --- | --- | --- | --- | --- | --- |
| 1 | 3.40 | 0.105 | 1.255 | 0.106 | 1.150 | 1.150 | 110 | 0.57 |
| 2 | 3.50 | 0.105 | 1.316 | 0.000 | 1.210 | 1.315 | 214 | 1.72 |
| 3 | 3.68 | 0.107 | 1.388 | 0.000 | 1.281 | 1.388 | 139 | 1.64 |
| 4 | 3.73 | 0.106 | 1.965 | 0.000 | 1.860 | 1.965 | 340 | 1.64 |
| 5 | 4.24 | 0.000 | 1.154 | 0.000 | 1.153 | 1.153 | 191 | 1.67 |
| 6 | 5.50 | did not converge |  |  |  |  |  |  |
| 7 | 5.60 | 0.105 | 2.604 | 0.000 | 2.499 | 2.604 | 199 | 1.76 |
| 8 | 5.69 | did not converge |  |  |  |  |  |  |
| 9 | 6.02 | 0.000 | 2.201 | 0.001 | 2.200 | 2.200 | 150 | 1.71 |
| 10 | 6.08 | 0.107 | 2.832 | 0.108 | 2.724 | 2.723 | 303 | 0.58 |
| 11 | 6.36 | did not converge |  |  |  |  |  |  |
| 12 | 6.38 | 0.000 | 3.346 | 0.000 | 3.345 | 3.346 | 144 | 1.76 |
| 13 | 6.44 | 0.000 | 3.077 | 0.000 | 3.076 | 3.076 | 235 | 1.72 |
| 14 | 6.44 | did not converge |  |  |  |  |  |  |

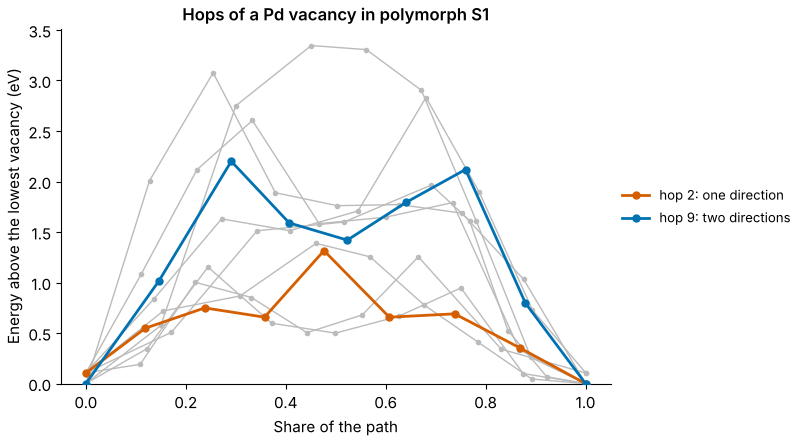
The energy along 10 hops of a Pd vacancy in polymorph S1, with a point for each image of the band. The coloured ones are those that first open a way across the crystal.

The ends also give a vacancy's energy on each kind of site. Where the lowest and highest differ, the vacancy can relax in more than one way.

| Atoms | Lowest end (eV) | Highest end (eV) |
| --- | --- | --- |
| 13 and 14 | 0.000 | 0.001 |
| 11 and 12 | 0.105 | 0.108 |

An easy hop may only rattle a vacancy between two sites. So the hops and their copies under the symmetry were added in order of their saddles, until they joined a site to its own image in another cell. That saddle, measured from the lowest vacancy, is the barrier to crossing the crystal.

| Crosses | Barrier (eV) | Set by hop |
| --- | --- | --- |
| along [1 0 0] | 1.316 | 2 |
| within the (0 0 1) planes | 2.201 | 9 |

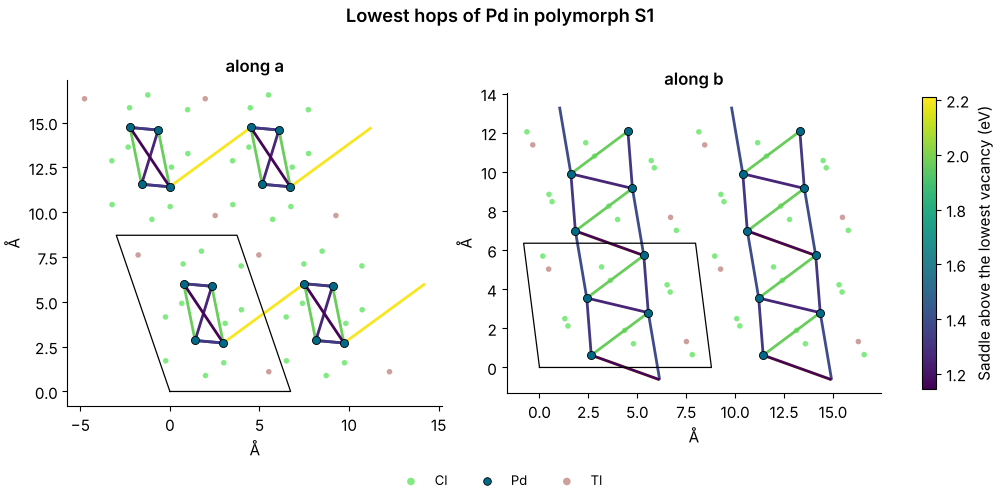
The Pd sites of polymorph S1 (outlined) and the hops between them whose saddles lie at most 2.20 eV above the lowest vacancy, drawn as straight lines and coloured by that height. They cross the crystal within the (0 0 1) planes. The black outline is the smallest cell (a, b, c = 6.44, 6.78, 9.25 Å; α, β, γ = 108°, 95°, 96°), whose axes needn't be the conventional cell's. Hops that overlap in projection may lie at different depths.

A vacancy's strain and charge reach its images, so the limiting hops were found again in 3×3×2 cells (288 sites, 17.4 Å wide). The largest of the changes in a hop's forward barrier, its backward barrier and its saddle's height above the band's lowest point is taken as the error, or 0.01 eV if it's less.

| Hop | The band's energies in the larger box (eV) | Forward and back there (eV) | In the first box (eV) |
| --- | --- | --- | --- |
| 2 | 0.000, 0.110, 0.817, 1.309, 0.597, 0.647, 0.929, -0.040, -0.144 | 1.309, 1.453 | 1.210, 1.315 |
| 9 | 0.000, 0.544, 1.989, 2.085, 1.727, 1.794, 2.162, 1.040, 0.000 | 2.162, 2.162 | 2.200, 2.200 |

A Pd vacancy crosses the crystal along [1 0 0] over 1.32 ± 0.14 eV and within the (0 0 1) planes over 2.20 ± 0.04 eV. The error is the change in the limiting hop's own barrier in a larger box,
  though a way in more directions may need an earlier row's hop too, and share its error. It leaves out any change in that hop's height above the lowest vacancy, and the potential's own error. The barrier in the third direction isn't known, as the bands that would join the sites that way did not converge. Of the 14 bands, 4 did not converge and are left out, so an easier way may exist.

With no vacancies put in, no diffusion of Pd through the framework was resolved in 40 ps at up to 975 K.

No run with vacancies was made.

Further known sources of error: forms, sites, paths or phases that the search missed.

## NMR shieldings of TlPd2Cl5, polymorph S1

A magnetic field drives currents in the electrons, whose own field at a nucleus is −σB. The shielding tensor σ has principal values σ₁₁ ≤ σ₂₂ ≤ σ₃₃. Their mean is the isotropic shielding, which places a line under fast spinning. The span σ₃₃ − σ₁₁ and the skew, 3(mean − σ₂₂)/span, give the shape of a powder's line at rest. A spectrum shows shifts and not shieldings, δ = σ(reference) − σ, so each reference here is calculated too.

VASP finds the currents by linear response with gauge-including projectors (GIPAW), at a cutoff of 600 eV and with scalar relativity. It has that response neither for hybrids nor with the kinetic-energy density, so the functional is r²SCAN-L, the form of r²SCAN that takes the density's Laplacian in its place, on the structures as r²SCAN+rVV10 relaxed them. Its gaps are too narrow, which tends to stretch the differences between sites. The k-meshes are moved off Γ, which makes them converge faster, and each crystal is run on two. Their difference is the error bar, which leaves out the functional's error, vibrations and spin–orbit coupling. That last omission matters at and beside Tl.

VASP lists each atom's tensor without and with the field of the sample's own magnetisation. The first is used here, and that field is added for a sphere from the valence electrons' susceptibility, since spherical cores add nothing to another nucleus's isotropic shielding. VASP has two approximations to that susceptibility, and this is the one called vGv, whereas its own second column takes pGv. The tensors are then averaged over the crystal's symmetry, of which VASP may use only a part.

Polymorph S1 has the space group P-1 and 16 atoms in its cell.

For reference, PdCl2 and Tl2PdCl4 are relaxed in the same way and put through the same calculation. They made up the lowest mixture of competing phases at 0 K in the learned potential of the structure search. DFT may favour another mixture, so a sample that split could hold other phases, with other spectra.

### TlPd2Cl5, polymorph S1

Within 0.02 Å its space group is P-1, and its cell of 16 atoms has these vectors in Å, which fix x, y and z: a₁ = (6.4358, 0.0000, 0.0000); a₂ = (-0.6743, 6.7618, 0.0000); a₃ = (-0.8739, -2.9649, 8.7338). Each atom's number in VASP's tables for this cell (a supercell has its own), its site and its fractional coordinates are:

```
  1 Cl1   0.88783 0.83964 0.10111
  2 Cl2   0.80505 0.14902 0.43818
  3 Cl3   0.38842 0.02544 0.18312
  4 Cl4   0.70436 0.67323 0.47986
  5 Cl1   0.11217 0.16036 0.89889
  6 Cl4   0.29564 0.32677 0.52014
  7 Cl5   0.33140 0.54998 0.19723
  8 Cl5   0.66860 0.45002 0.80277
  9 Cl2   0.19495 0.85098 0.56182
 10 Cl3   0.61158 0.97456 0.81688
 11 Pd1   0.44560 0.14736 0.67024
 12 Pd1   0.55440 0.85264 0.32976
 13 Pd2   0.09296 0.08164 0.30812
 14 Pd2   0.90704 0.91836 0.69188
 15 Tl1   0.79946 0.37516 0.12959
 16 Tl1   0.20054 0.62484 0.87041
```

| Site | Atoms in the cell | Neighbours (within 1.2 times either atom's nearest, as they are or scaled by covalent radii, with no atom but hydrogen between; a cation among anions lists only those) |
| --- | --- | --- |
| Cl1 | 2 | 1 Pd at 2.30 Å; 2 Tl at 3.20–3.25 Å; 1 Tl at 3.67 Å |
| Cl2 | 2 | 2 Pd at 2.31–2.34 Å; 1 Tl at 3.64 Å |
| Cl3 | 2 | 2 Pd at 2.31–2.32 Å; 2 Tl at 3.33–3.55 Å |
| Cl4 | 2 | 2 Pd at 2.32 Å; 1 Tl at 3.40 Å |
| Cl5 | 2 | 1 Pd at 2.31 Å; 3 Tl at 3.27–3.44 Å |
| Pd1 | 2 | 4 Cl at 2.31–2.34 Å |
| Pd2 | 2 | 4 Cl at 2.30–2.32 Å |
| Tl1 | 2 | 10 Cl at 3.20–3.67 Å |

The main mesh makes the crystal repeat after at least 25.7 Å, with 48 k-points. On it r²SCAN-L's least direct gap is 1.03 eV. VASP's susceptibility, in 10⁻⁶ cm³ per mole of cells, and its tensors, in ppm, are:

```
Approximate magnetic susceptibility, vGv (10^-6 cm^3/mole)
     1       -256.907883         -1.567113         -2.855747
     2         -1.582013       -260.432868         -1.891435
     3         -3.950107         -1.946023       -258.702887

CSA tensor (J. Mason, Solid State Nucl. Magn. Reson. 2, 285 (1993))
  for chemical shielding  (including the isotropic core contribution)
  BDIR labels direction of applied magnetic field (i.e. B0)
  For BDIR==1, B0 along x-axis, etc.
  Induced field listed along cartesian directions for each BDIR
 ------------------------------------------------------------------------------------------
                 EXCLUDING G=0 CONTRIBUTION              INCLUDING G=0 CONTRIBUTION
 ------------------------------------------------------------------------------------------
  ion  BDIR            X           Y           Z                X           Y           Z
          (   iso_shield        span        skew ) (   iso_shield        span        skew )
 ------------------------------------------------------------------------------------------
    1     1     667.6312     37.6982      6.4238         680.0138     37.7355      6.5282
          2      -2.9338    947.7177   -104.6450          -2.8543    960.1795   -104.6008
          3      34.9413    -51.9228    740.3765          35.1152    -51.8495    752.7924
          (     785.2418    317.8933      0.5679 ) (     797.6619    318.0311      0.5664 )
    2     1     885.7007   -120.0395   -105.5070         898.0833   -120.0022   -105.4026
          2       3.5406    937.1848    -13.8127           3.6200    949.6465    -13.7685
          3    -173.9835    -27.3836    937.3044        -173.8096    -27.3103    949.7203
          (     920.0633    306.6312     -0.3044 ) (     932.4834    306.3311     -0.3047 )
    3     1    1068.4832    -81.1287   -136.8720        1080.8658    -81.0914   -136.7675
          2    -157.7889   1071.1738   -153.2563        -157.7095   1083.6355   -153.2121
          3    -145.6097    -94.1893   1011.1130        -145.4358    -94.1161   1023.5289
          (    1050.2566    402.0547     -0.8730 ) (    1062.6767    401.7729     -0.8731 )
    4     1     814.6422    -75.9964    -50.8027         827.0248    -75.9592    -50.6982
          2     -86.1709   1090.1329    -87.8173         -86.0915   1102.5947    -87.7731
          3       1.9169    -66.3015    905.2077           2.0908    -66.2283    917.6236
          (     936.6610    357.0765      0.2990 ) (     949.0811    356.9662      0.3000 )
    5     1     667.6312     37.6982      6.4238         680.0138     37.7355      6.5282
          2      -2.9338    947.7177   -104.6450          -2.8543    960.1795   -104.6008
          3      34.9413    -51.9228    740.3765          35.1152    -51.8495    752.7924
          (     785.2418    317.8933      0.5679 ) (     797.6619    318.0311      0.5664 )
    6     1     814.6422    -75.9964    -50.8027         827.0248    -75.9592    -50.6982
          2     -86.1709   1090.1329    -87.8173         -86.0915   1102.5947    -87.7731
          3       1.9169    -66.3015    905.2077           2.0908    -66.2283    917.6236
          (     936.6610    357.0765      0.2990 ) (     949.0811    356.9662      0.3000 )
    7     1     936.3018     41.0525   -180.3287         948.6845     41.0898   -180.2242
          2      -1.1545    737.2736    108.9656          -1.0750    749.7353    109.0099
          3    -264.6641     89.7321    890.2177        -264.4902     89.8054    902.6336
          (     854.5977    522.6722      0.3200 ) (     867.0178    522.5054      0.3192 )
    8     1     936.3018     41.0525   -180.3287         948.6845     41.0898   -180.2242
          2      -1.1545    737.2736    108.9656          -1.0750    749.7353    109.0099
          3    -264.6641     89.7321    890.2177        -264.4902     89.8054    902.6336
          (     854.5977    522.6722      0.3200 ) (     867.0178    522.5054      0.3192 )
    9     1     885.7007   -120.0395   -105.5070         898.0833   -120.0022   -105.4026
          2       3.5406    937.1848    -13.8127           3.6200    949.6465    -13.7685
          3    -173.9835    -27.3836    937.3044        -173.8096    -27.3103    949.7203
          (     920.0633    306.6312     -0.3044 ) (     932.4834    306.3311     -0.3047 )
   10     1    1068.4832    -81.1287   -136.8720        1080.8658    -81.0914   -136.7675
          2    -157.7889   1071.1738   -153.2563        -157.7095   1083.6355   -153.2121
          3    -145.6097    -94.1893   1011.1130        -145.4358    -94.1161   1023.5289
          (    1050.2566    402.0547     -0.8730 ) (    1062.6767    401.7729     -0.8731 )
   11     1   -3142.4190    483.1248   2787.6012       -3130.0363    483.1621   2787.7056
          2     379.5938    -77.9136   -655.2278         379.6732    -65.4518   -655.1836
          3    2989.8913   -583.6916  -2980.4500        2990.0652   -583.6183  -2968.0341
          (   -2066.9275   6134.6765     -0.8892 ) (   -2054.5074   6134.8233     -0.8893 )
   12     1   -3142.4190    483.1248   2787.6012       -3130.0363    483.1621   2787.7056
          2     379.5938    -77.9136   -655.2278         379.6732    -65.4518   -655.1836
          3    2989.8913   -583.6916  -2980.4500        2990.0652   -583.6183  -2968.0341
          (   -2066.9275   6134.6765     -0.8892 ) (   -2054.5074   6134.8233     -0.8893 )
   13     1     -39.3145   1036.3199   -465.4513         -26.9318   1036.3572   -465.3469
          2    1073.8383  -4711.8021   2156.0653        1073.9177  -4699.3404   2156.1095
          3    -610.2899   1968.6299   -638.9361        -610.1161   1968.7032   -626.5202
          (   -1796.6842   6116.0044     -0.9423 ) (   -1784.2641   6115.8635     -0.9424 )
   14     1     -39.3145   1036.3199   -465.4513         -26.9318   1036.3572   -465.3469
          2    1073.8383  -4711.8021   2156.0653        1073.9177  -4699.3404   2156.1095
          3    -610.2899   1968.6299   -638.9361        -610.1161   1968.7032   -626.5202
          (   -1796.6842   6116.0044     -0.9423 ) (   -1784.2641   6115.8635     -0.9424 )
   15     1    9860.1107    -53.3876    -45.2328        9872.4933    -53.3503    -45.1284
          2     -36.2535   9831.9179    -31.2680         -36.1740   9844.3796    -31.2237
          3     -26.8907    -52.3278   9871.6176         -26.7168    -52.2545   9884.0335
          (    9854.5487    133.3875     -0.8317 ) (    9866.9688    133.0814     -0.8332 )
   16     1    9860.1107    -53.3876    -45.2328        9872.4933    -53.3503    -45.1284
          2     -36.2535   9831.9179    -31.2680         -36.1740   9844.3796    -31.2237
          3     -26.8907    -52.3278   9871.6176         -26.7168    -52.2545   9884.0335
          (    9854.5487    133.3875     -0.8317 ) (    9866.9688    133.0814     -0.8332 )
```

The susceptibility's mean is -258.7. For a cell of 380.1 Å³ that is -1.130×10⁻⁶ by volume, so the sample's own field adds −(8π/3) × (-1.130) = 9.47 ppm. Atom 1's tensor without that term has the diagonal 667.63, 947.72, 740.38, whose mean is 785.24. With the term, and averaged over like atoms, Cl1 has 794.71 ppm. Like atoms differ by at most 0.00 ppm before they are averaged.

| Site | σ₁₁ | σ₂₂ | σ₃₃ | Isotropic |
| --- | --- | --- | --- | --- |
| Cl1 | 665.7 | 734.7 | 983.8 | 794.7 |
| Cl2 | 760.8 | 960.7 | 1067.2 | 929.5 |
| Cl3 | 800.4 | 1176.7 | 1202.1 | 1059.7 |
| Cl4 | 785.5 | 910.5 | 1142.5 | 946.1 |
| Cl5 | 630.6 | 808.5 | 1153.1 | 864.1 |
| Pd1 | -6034.1 | -239.0 | 100.7 | -2057.5 |
| Pd2 | -5805.7 | 133.9 | 310.1 | -1787.2 |
| Tl1 | 9779.0 | 9901.0 | 9912.1 | 9864.0 |

The coarser mesh makes the crystal repeat after at least 18.5 Å, with 18 k-points. On it r²SCAN-L's least direct gap is 1.00 eV. VASP's susceptibility, in 10⁻⁶ cm³ per mole of cells, and its tensors, in ppm, are:

```
Approximate magnetic susceptibility, vGv (10^-6 cm^3/mole)
     1       -263.463860         -1.304156         -0.384634
     2         -1.620951       -261.144846         -6.579042
     3          0.636388         -6.053358       -258.431339

CSA tensor (J. Mason, Solid State Nucl. Magn. Reson. 2, 285 (1993))
  for chemical shielding  (including the isotropic core contribution)
  BDIR labels direction of applied magnetic field (i.e. B0)
  For BDIR==1, B0 along x-axis, etc.
  Induced field listed along cartesian directions for each BDIR
 ------------------------------------------------------------------------------------------
                 EXCLUDING G=0 CONTRIBUTION              INCLUDING G=0 CONTRIBUTION
 ------------------------------------------------------------------------------------------
  ion  BDIR            X           Y           Z                X           Y           Z
          (   iso_shield        span        skew ) (   iso_shield        span        skew )
 ------------------------------------------------------------------------------------------
    1     1     661.4544     37.9034     16.5893         674.0813     37.9324     16.6255
          2     -12.7174    959.8929   -119.3663         -12.6332    972.3924   -119.1448
          3      38.3624    -45.5867    739.1438          38.3608    -45.3741    751.5463
          (     786.8303    339.9452      0.5389 ) (     799.3400    339.7207      0.5387 )
    2     1     888.6534   -118.5593   -107.6147         901.2803   -118.5303   -107.5785
          2       4.8877    929.5613    -13.1379           4.9718    942.0609    -12.9164
          3    -170.9337    -28.0578    932.0180        -170.9352    -27.8453    944.4206
          (     916.7443    303.9773     -0.2660 ) (     929.2539    303.8559     -0.2644 )
    3     1    1063.6114    -83.4394   -140.1121        1076.2383    -83.4104   -140.0760
          2    -155.5127   1067.1508   -155.5110        -155.4286   1079.6504   -155.2895
          3    -143.3207    -93.3485   1007.3098        -143.3222    -93.1359   1019.7123
          (    1046.0240    402.5418     -0.8800 ) (    1058.5337    402.4364     -0.8784 )
    4     1     816.5486    -79.0402    -49.1338         829.1755    -79.0112    -49.0977
          2     -86.8465   1089.8540    -93.5176         -86.7623   1102.3535    -93.2961
          3      -0.8917    -71.0017    904.6250          -0.8933    -70.7891    917.0276
          (     937.0092    361.6965      0.3068 ) (     949.5189    361.3714      0.3072 )
    5     1     661.4544     37.9034     16.5893         674.0813     37.9324     16.6255
          2     -12.7174    959.8929   -119.3663         -12.6332    972.3924   -119.1448
          3      38.3624    -45.5867    739.1438          38.3608    -45.3741    751.5463
          (     786.8303    339.9452      0.5389 ) (     799.3400    339.7207      0.5387 )
    6     1     816.5486    -79.0402    -49.1338         829.1755    -79.0112    -49.0977
          2     -86.8465   1089.8540    -93.5176         -86.7623   1102.3535    -93.2961
          3      -0.8917    -71.0017    904.6250          -0.8933    -70.7891    917.0276
          (     937.0092    361.6965      0.3068 ) (     949.5189    361.3714      0.3072 )
    7     1     930.8414     33.0383   -181.6934         943.4683     33.0673   -181.6572
          2      -4.4927    719.1324    109.0088          -4.4085    731.6319    109.2303
          3    -265.7632     94.2412    888.6119        -265.7647     94.4538    901.0144
          (     846.1952    529.6851      0.3581 ) (     858.7049    529.9223      0.3569 )
    8     1     930.8414     33.0383   -181.6934         943.4683     33.0673   -181.6572
          2      -4.4927    719.1324    109.0088          -4.4085    731.6319    109.2303
          3    -265.7632     94.2412    888.6119        -265.7647     94.4538    901.0144
          (     846.1952    529.6851      0.3581 ) (     858.7049    529.9223      0.3569 )
    9     1     888.6534   -118.5593   -107.6147         901.2803   -118.5303   -107.5785
          2       4.8877    929.5613    -13.1379           4.9718    942.0609    -12.9164
          3    -170.9337    -28.0578    932.0180        -170.9352    -27.8453    944.4206
          (     916.7443    303.9773     -0.2660 ) (     929.2539    303.8559     -0.2644 )
   10     1    1063.6114    -83.4394   -140.1121        1076.2383    -83.4104   -140.0760
          2    -155.5127   1067.1508   -155.5110        -155.4286   1079.6504   -155.2895
          3    -143.3207    -93.3485   1007.3098        -143.3222    -93.1359   1019.7123
          (    1046.0240    402.5418     -0.8800 ) (    1058.5337    402.4364     -0.8784 )
   11     1   -3151.1473    479.5006   2771.5811       -3138.5204    479.5296   2771.6172
          2     364.5596    -86.5855   -665.2638         364.6437    -74.0860   -665.0423
          3    3001.9816   -587.1679  -2979.9943        3001.9801   -586.9553  -2967.5917
          (   -2072.5757   6138.2914     -0.8833 ) (   -2060.0660   6138.0725     -0.8834 )
   12     1   -3151.1473    479.5006   2771.5811       -3138.5204    479.5296   2771.6172
          2     364.5596    -86.5855   -665.2638         364.6437    -74.0860   -665.0423
          3    3001.9816   -587.1679  -2979.9943        3001.9801   -586.9553  -2967.5917
          (   -2072.5757   6138.2914     -0.8833 ) (   -2060.0660   6138.0725     -0.8834 )
   13     1     -60.5635   1030.7991   -455.0982         -47.9366   1030.8281   -455.0621
          2    1068.0794  -4715.7940   2160.0841        1068.1635  -4703.2945   2160.3056
          3    -607.2659   1965.5086   -651.0343        -607.2674   1965.7212   -638.6317
          (   -1809.1306   6098.5588     -0.9444 ) (   -1796.6209   6098.7592     -0.9444 )
   14     1     -60.5635   1030.7991   -455.0982         -47.9366   1030.8281   -455.0621
          2    1068.0794  -4715.7940   2160.0841        1068.1635  -4703.2945   2160.3056
          3    -607.2659   1965.5086   -651.0343        -607.2674   1965.7212   -638.6317
          (   -1809.1306   6098.5588     -0.9444 ) (   -1796.6209   6098.7592     -0.9444 )
   15     1    9857.6761    -53.3557    -43.0983        9870.3030    -53.3267    -43.0621
          2     -35.4284   9831.6852    -33.0389         -35.3443   9844.1847    -32.8174
          3     -25.2454    -49.9634   9870.5623         -25.2469    -49.7508   9882.9648
          (    9853.3079    129.9314     -0.8566 ) (    9865.8175    129.5975     -0.8573 )
   16     1    9857.6761    -53.3557    -43.0983        9870.3030    -53.3267    -43.0621
          2     -35.4284   9831.6852    -33.0389         -35.3443   9844.1847    -32.8174
          3     -25.2454    -49.9634   9870.5623         -25.2469    -49.7508   9882.9648
          (    9853.3079    129.9314     -0.8566 ) (    9865.8175    129.5975     -0.8573 )
```

The susceptibility's mean is -261.0. For a cell of 380.1 Å³ that is -1.140×10⁻⁶ by volume, so the sample's own field adds −(8π/3) × (-1.140) = 9.55 ppm. Atom 1's tensor without that term has the diagonal 661.45, 959.89, 739.14, whose mean is 786.83. With the term, and averaged over like atoms, Cl1 has 796.38 ppm. Like atoms differ by at most 0.00 ppm before they are averaged.

| Site | σ₁₁ | σ₂₂ | σ₃₃ | Isotropic |
| --- | --- | --- | --- | --- |
| Cl1 | 657.0 | 735.4 | 996.7 | 796.4 |
| Cl2 | 761.0 | 953.1 | 1064.9 | 926.3 |
| Cl3 | 795.4 | 1173.4 | 1197.9 | 1055.6 |
| Cl4 | 784.3 | 909.6 | 1145.8 | 946.6 |
| Cl5 | 622.3 | 792.7 | 1152.2 | 855.7 |
| Pd1 | -6035.7 | -255.6 | 102.3 | -2063.0 |
| Pd2 | -5808.9 | 120.4 | 289.8 | -1799.6 |
| Tl1 | 9779.5 | 9899.9 | 9909.2 | 9862.9 |

| Site | Atoms | Isotropic shielding (ppm) | Span (ppm) | Skew |
| --- | --- | --- | --- | --- |
| Cl1 | 2 | 794.7 ± 1.7 | 318.1 ± 21.7 | +0.57 |
| Cl2 | 2 | 929.5 ± 3.2 | 306.4 ± 2.5 | -0.30 |
| Cl3 | 2 | 1059.7 ± 4.1 | 401.8 ± 0.7 | -0.87 |
| Cl4 | 2 | 946.1 ± 0.4 | 357.0 ± 4.4 | +0.30 |
| Cl5 | 2 | 864.1 ± 8.3 | 522.5 ± 7.4 | +0.32 |
| Pd1 | 2 | -2057.5 ± 5.6 | 6134.8 ± 3.2 | -0.89 |
| Pd2 | 2 | -1787.2 ± 12.4 | 6115.9 ± 17.1 | -0.94 |
| Tl1 | 2 | 9864.0 ± 1.2 | 133.1 ± 3.5 | -0.83 |

### PdCl2, a competing phase

Within 0.02 Å its space group is P21/c, and its cell of 6 atoms has these vectors in Å, which fix x, y and z: a₁ = (0.0000, -3.8362, 0.0000); a₂ = (-5.5138, 0.0000, 0.0000); a₃ = (1.9769, 0.0000, -6.1424). Each atom's number in VASP's tables for this cell (a supercell has its own), its site and its fractional coordinates are:

```
  1 Cl1   0.75812 0.24234 0.18519
  2 Cl1   0.25812 0.75766 0.31481
  3 Cl1   0.24188 0.75766 0.81481
  4 Cl1   0.74188 0.24234 0.68519
  5 Pd1   0.00000 0.50000 0.00000
  6 Pd1   0.50000 0.50000 0.50000
```

| Site | Atoms in the cell | Neighbours (within 1.2 times either atom's nearest, as they are or scaled by covalent radii, with no atom but hydrogen between; a cation among anions lists only those) |
| --- | --- | --- |
| Cl1 | 4 | 2 Pd at 2.31 Å |
| Pd1 | 2 | 4 Cl at 2.31 Å |

The main mesh makes the crystal repeat after at least 44.1 Å, with 672 k-points. On it r²SCAN-L's least direct gap is 1.07 eV. VASP's susceptibility, in 10⁻⁶ cm³ per mole of cells, and its tensors, in ppm, are:

```
Approximate magnetic susceptibility, vGv (10^-6 cm^3/mole)
     1        -94.717668          0.000000         -0.645820
     2          0.000000        -89.675121          0.000000
     3         -0.661622          0.000000        -91.907520

CSA tensor (J. Mason, Solid State Nucl. Magn. Reson. 2, 285 (1993))
  for chemical shielding  (including the isotropic core contribution)
  BDIR labels direction of applied magnetic field (i.e. B0)
  For BDIR==1, B0 along x-axis, etc.
  Induced field listed along cartesian directions for each BDIR
 ------------------------------------------------------------------------------------------
                 EXCLUDING G=0 CONTRIBUTION              INCLUDING G=0 CONTRIBUTION
 ------------------------------------------------------------------------------------------
  ion  BDIR            X           Y           Z                X           Y           Z
          (   iso_shield        span        skew ) (   iso_shield        span        skew )
 ------------------------------------------------------------------------------------------
    1     1    1005.5020    -23.4069    115.2057        1018.0082    -23.4069    115.2611
          2      71.4182    960.5356   -159.7156          71.4182    972.3870   -159.7156
          3     119.8428     87.4070    673.8685         119.9128     87.4070    686.3782
          (     879.9687    413.5499     -0.6100 ) (     892.2578    413.6134     -0.6069 )
    2     1    1005.5020     23.4069    115.2057        1018.0082     23.4069    115.2611
          2     -71.4182    960.5356    159.7156         -71.4182    972.3870    159.7156
          3     119.8428    -87.4070    673.8685         119.9128    -87.4070    686.3782
          (     879.9687    413.5499     -0.6100 ) (     892.2578    413.6134     -0.6069 )
    3     1    1005.5020    -23.4069    115.2057        1018.0082    -23.4069    115.2611
          2      71.4182    960.5356   -159.7156          71.4182    972.3870   -159.7156
          3     119.8428     87.4070    673.8685         119.9128     87.4070    686.3782
          (     879.9687    413.5499     -0.6100 ) (     892.2578    413.6134     -0.6069 )
    4     1    1005.5020     23.4069    115.2057        1018.0082     23.4069    115.2611
          2     -71.4182    960.5356    159.7156         -71.4182    972.3870    159.7156
          3     119.8428    -87.4070    673.8685         119.9128    -87.4070    686.3782
          (     879.9687    413.5499     -0.6100 ) (     892.2578    413.6134     -0.6069 )
    5     1   -1758.2027   2932.1445   -684.9499       -1745.6965   2932.1445   -684.8945
          2    2815.4208  -3486.2664    892.8459        2815.4208  -3474.4149    892.8459
          3    -690.9967    977.1423   -162.8374        -690.9267    977.1423   -150.3277
          (   -1802.4355   6238.3670     -0.9022 ) (   -1790.1464   6238.5238     -0.9022 )
    6     1   -1758.2027  -2932.1445   -684.9499       -1745.6965  -2932.1445   -684.8945
          2   -2815.4208  -3486.2664   -892.8459       -2815.4208  -3474.4149   -892.8459
          3    -690.9967   -977.1423   -162.8374        -690.9267   -977.1423   -150.3277
          (   -1802.4355   6238.3670     -0.9022 ) (   -1790.1464   6238.5238     -0.9022 )
```

The susceptibility's mean is -92.1. For a cell of 129.9 Å³ that is -1.177×10⁻⁶ by volume, so the sample's own field adds −(8π/3) × (-1.177) = 9.86 ppm. Atom 1's tensor without that term has the diagonal 1005.50, 960.54, 673.87, whose mean is 879.97. With the term, and averaged over like atoms, Cl1 has 889.83 ppm. Like atoms differ by at most 0.00 ppm before they are averaged.

| Site | σ₁₁ | σ₂₂ | σ₃₃ | Isotropic |
| --- | --- | --- | --- | --- |
| Cl1 | 641.0 | 973.7 | 1054.8 | 889.8 |
| Pd1 | -5849.8 | 83.4 | 388.7 | -1792.6 |

The coarser mesh makes the crystal repeat after at least 32.3 Å, with 270 k-points. On it r²SCAN-L's least direct gap is 1.07 eV. VASP's susceptibility, in 10⁻⁶ cm³ per mole of cells, and its tensors, in ppm, are:

```
Approximate magnetic susceptibility, vGv (10^-6 cm^3/mole)
     1        -94.805970          0.000000         -0.495671
     2          0.000000        -89.700389          0.000000
     3         -0.493129          0.000000        -92.070205

CSA tensor (J. Mason, Solid State Nucl. Magn. Reson. 2, 285 (1993))
  for chemical shielding  (including the isotropic core contribution)
  BDIR labels direction of applied magnetic field (i.e. B0)
  For BDIR==1, B0 along x-axis, etc.
  Induced field listed along cartesian directions for each BDIR
 ------------------------------------------------------------------------------------------
                 EXCLUDING G=0 CONTRIBUTION              INCLUDING G=0 CONTRIBUTION
 ------------------------------------------------------------------------------------------
  ion  BDIR            X           Y           Z                X           Y           Z
          (   iso_shield        span        skew ) (   iso_shield        span        skew )
 ------------------------------------------------------------------------------------------
    1     1    1004.9976    -23.3388    115.2334        1017.5253    -23.3388    115.2708
          2      71.2752    960.7747   -159.2144          71.2752    972.6271   -159.2144
          3     119.7244     87.3434    673.6874         119.7783     87.3434    686.2193
          (     879.8199    413.1954     -0.6127 ) (     892.1239    413.2387     -0.6096 )
    2     1    1004.9976     23.3388    115.2334        1017.5253     23.3388    115.2708
          2     -71.2752    960.7747    159.2144         -71.2752    972.6271    159.2144
          3     119.7244    -87.3434    673.6874         119.7783    -87.3434    686.2193
          (     879.8199    413.1954     -0.6127 ) (     892.1239    413.2387     -0.6096 )
    3     1    1004.9976    -23.3388    115.2334        1017.5253    -23.3388    115.2708
          2      71.2752    960.7747   -159.2144          71.2752    972.6271   -159.2144
          3     119.7244     87.3434    673.6874         119.7783     87.3434    686.2193
          (     879.8199    413.1954     -0.6127 ) (     892.1239    413.2387     -0.6096 )
    4     1    1004.9976     23.3388    115.2334        1017.5253     23.3388    115.2708
          2     -71.2752    960.7747    159.2144         -71.2752    972.6271    159.2144
          3     119.7244    -87.3434    673.6874         119.7783    -87.3434    686.2193
          (     879.8199    413.1954     -0.6127 ) (     892.1239    413.2387     -0.6096 )
    5     1   -1759.9458   2930.7656   -685.8458       -1747.4181   2930.7656   -685.8084
          2    2815.3499  -3487.7076    892.8050        2815.3499  -3475.8552    892.8050
          3    -691.4256    976.8425   -163.2046        -691.3717    976.8425   -150.6727
          (   -1803.6193   6236.9516     -0.9028 ) (   -1791.3153   6237.1172     -0.9029 )
    6     1   -1759.9458  -2930.7656   -685.8458       -1747.4181  -2930.7656   -685.8084
          2   -2815.3499  -3487.7076   -892.8050       -2815.3499  -3475.8552   -892.8050
          3    -691.4256   -976.8425   -163.2046        -691.3717   -976.8425   -150.6727
          (   -1803.6193   6236.9516     -0.9028 ) (   -1791.3153   6237.1172     -0.9029 )
```

The susceptibility's mean is -92.2. For a cell of 129.9 Å³ that is -1.178×10⁻⁶ by volume, so the sample's own field adds −(8π/3) × (-1.178) = 9.87 ppm. Atom 1's tensor without that term has the diagonal 1005.00, 960.77, 673.69, whose mean is 879.82. With the term, and averaged over like atoms, Cl1 has 889.69 ppm. Like atoms differ by at most 0.00 ppm before they are averaged.

| Site | σ₁₁ | σ₂₂ | σ₃₃ | Isotropic |
| --- | --- | --- | --- | --- |
| Cl1 | 640.9 | 973.8 | 1054.4 | 889.7 |
| Pd1 | -5850.8 | 83.2 | 386.3 | -1793.7 |

| Site | Atoms | Isotropic shielding (ppm) | Span (ppm) | Skew |
| --- | --- | --- | --- | --- |
| Cl1 | 4 | 889.8 ± 0.1 | 413.9 ± 0.4 | -0.61 |
| Pd1 | 2 | -1792.6 ± 1.2 | 6238.5 ± 1.4 | -0.90 |

### Tl2PdCl4, a competing phase

Within 0.02 Å its space group is P4/mmm, and its cell of 7 atoms has these vectors in Å, which fix x, y and z: a₁ = (0.0000, 0.0000, 4.1454); a₂ = (7.0760, 0.0000, 0.0000); a₃ = (0.0000, 7.0760, 0.0000). Each atom's number in VASP's tables for this cell (a supercell has its own), its site and its fractional coordinates are:

```
  1 Cl1   0.00000 0.26870 0.26870
  2 Cl1   0.00000 0.73130 0.26870
  3 Cl1   0.00000 0.26870 0.73130
  4 Cl1   0.00000 0.73130 0.73130
  5 Pd1   0.00000 0.50000 0.50000
  6 Tl1   0.50000 0.00000 0.50000
  7 Tl1   0.50000 0.50000 0.00000
```

| Site | Atoms in the cell | Neighbours (within 1.2 times either atom's nearest, as they are or scaled by covalent radii, with no atom but hydrogen between; a cation among anions lists only those) |
| --- | --- | --- |
| Cl1 | 4 | 1 Pd at 2.31 Å; 4 Tl at 3.25 Å |
| Pd1 | 1 | 4 Cl at 2.31 Å |
| Tl1 | 2 | 8 Cl at 3.25 Å |

The main mesh makes the crystal repeat after at least 49.5 Å, with 588 k-points. On it r²SCAN-L's least direct gap is 1.54 eV. VASP's susceptibility, in 10⁻⁶ cm³ per mole of cells, and its tensors, in ppm, are:

```
Approximate magnetic susceptibility, vGv (10^-6 cm^3/mole)
     1       -123.628934          0.000000          0.000000
     2          0.000000       -123.628934         -0.000000
     3          0.000000          0.000000       -116.482250

CSA tensor (J. Mason, Solid State Nucl. Magn. Reson. 2, 285 (1993))
  for chemical shielding  (including the isotropic core contribution)
  BDIR labels direction of applied magnetic field (i.e. B0)
  For BDIR==1, B0 along x-axis, etc.
  Induced field listed along cartesian directions for each BDIR
 ------------------------------------------------------------------------------------------
                 EXCLUDING G=0 CONTRIBUTION              INCLUDING G=0 CONTRIBUTION
 ------------------------------------------------------------------------------------------
  ion  BDIR            X           Y           Z                X           Y           Z
          (   iso_shield        span        skew ) (   iso_shield        span        skew )
 ------------------------------------------------------------------------------------------
    1     1     831.4755    -25.3251      0.0000         842.8899    -25.3251      0.0000
          2     -25.3251    831.4755      0.0000         -25.3251    842.8899      0.0000
          3      -0.0000      0.0000   1230.1954          -0.0000      0.0000   1240.9107
          (     964.3822    424.0450      0.7611 ) (     975.5635    423.3458      0.7607 )
    2     1     831.4755     25.3251      0.0000         842.8899     25.3251      0.0000
          2      25.3251    831.4755      0.0000          25.3251    842.8899     -0.0000
          3      -0.0000      0.0000   1230.1954          -0.0000     -0.0000   1240.9107
          (     964.3822    424.0450      0.7611 ) (     975.5635    423.3458      0.7607 )
    3     1     831.4755     25.3251      0.0000         842.8899     25.3251      0.0000
          2      25.3251    831.4755      0.0000          25.3251    842.8899     -0.0000
          3      -0.0000      0.0000   1230.1954          -0.0000     -0.0000   1240.9107
          (     964.3822    424.0450      0.7611 ) (     975.5635    423.3458      0.7607 )
    4     1     831.4755    -25.3251      0.0000         842.8899    -25.3251      0.0000
          2     -25.3251    831.4755      0.0000         -25.3251    842.8899      0.0000
          3       0.0000      0.0000   1230.1954           0.0000      0.0000   1240.9107
          (     964.3822    424.0450      0.7611 ) (     975.5635    423.3458      0.7607 )
    5     1     556.3249      0.0000      0.0000         567.7393      0.0000      0.0000
          2       0.0000    556.3249      0.0000           0.0000    567.7393      0.0000
          3       0.0000     -0.0000  -6759.6352           0.0000     -0.0000  -6748.9200
          (   -1882.3285   7315.9600     -1.0000 ) (   -1871.1471   7316.6592     -1.0000 )
    6     1    9810.2505     -0.0000      0.0000        9821.6649     -0.0000      0.0000
          2       0.0000   9771.9185     -0.0000           0.0000   9783.3329     -0.0000
          3       0.0000     -0.0000   9964.3699           0.0000     -0.0000   9975.0851
          (    9848.8463    192.4514      0.6016 ) (    9860.0276    191.7522      0.6002 )
    7     1    9771.9185     -0.0000     -0.0000        9783.3329     -0.0000     -0.0000
          2      -0.0000   9810.2505     -0.0000          -0.0000   9821.6649     -0.0000
          3      -0.0000      0.0000   9964.3699          -0.0000      0.0000   9975.0851
          (    9848.8463    192.4514      0.6016 ) (    9860.0276    191.7522      0.6002 )
```

The susceptibility's mean is -121.2. For a cell of 207.6 Å³ that is -0.970×10⁻⁶ by volume, so the sample's own field adds −(8π/3) × (-0.970) = 8.13 ppm. Atom 1's tensor without that term has the diagonal 831.48, 831.48, 1230.20, whose mean is 964.38. With the term, and averaged over like atoms, Cl1 has 972.51 ppm. Like atoms differ by at most 0.00 ppm before they are averaged.

| Site | σ₁₁ | σ₂₂ | σ₃₃ | Isotropic |
| --- | --- | --- | --- | --- |
| Cl1 | 814.4 | 865.1 | 1238.0 | 972.5 |
| Pd1 | -6751.8 | 564.6 | 564.6 | -1874.2 |
| Tl1 | 9780.2 | 9818.5 | 9972.2 | 9857.0 |

The coarser mesh makes the crystal repeat after at least 35.4 Å, with 225 k-points. On it r²SCAN-L's least direct gap is 1.53 eV. VASP's susceptibility, in 10⁻⁶ cm³ per mole of cells, and its tensors, in ppm, are:

```
Approximate magnetic susceptibility, vGv (10^-6 cm^3/mole)
     1       -123.305082          0.000000         -0.000000
     2          0.000000       -123.305082          0.000000
     3          0.000000          0.000000       -118.341823

CSA tensor (J. Mason, Solid State Nucl. Magn. Reson. 2, 285 (1993))
  for chemical shielding  (including the isotropic core contribution)
  BDIR labels direction of applied magnetic field (i.e. B0)
  For BDIR==1, B0 along x-axis, etc.
  Induced field listed along cartesian directions for each BDIR
 ------------------------------------------------------------------------------------------
                 EXCLUDING G=0 CONTRIBUTION              INCLUDING G=0 CONTRIBUTION
 ------------------------------------------------------------------------------------------
  ion  BDIR            X           Y           Z                X           Y           Z
          (   iso_shield        span        skew ) (   iso_shield        span        skew )
 ------------------------------------------------------------------------------------------
    1     1     831.6698    -25.3787      0.0000         843.0847    -25.3787      0.0000
          2     -25.3787    831.6698      0.0000         -25.3787    843.0847      0.0000
          3      -0.0000     -0.0000   1230.8249          -0.0000     -0.0000   1241.6810
          (     964.7215    424.5339      0.7609 ) (     975.9501    423.9750      0.7606 )
    2     1     831.6698     25.3787     -0.0000         843.0847     25.3787     -0.0000
          2      25.3787    831.6698     -0.0000          25.3787    843.0847     -0.0000
          3      -0.0000     -0.0000   1230.8249          -0.0000     -0.0000   1241.6810
          (     964.7215    424.5339      0.7609 ) (     975.9501    423.9750      0.7606 )
    3     1     831.6698     25.3787      0.0000         843.0847     25.3787      0.0000
          2      25.3787    831.6698      0.0000          25.3787    843.0847      0.0000
          3      -0.0000     -0.0000   1230.8249          -0.0000     -0.0000   1241.6810
          (     964.7215    424.5339      0.7609 ) (     975.9501    423.9750      0.7606 )
    4     1     831.6698    -25.3787      0.0000         843.0847    -25.3787      0.0000
          2     -25.3787    831.6698     -0.0000         -25.3787    843.0847     -0.0000
          3      -0.0000     -0.0000   1230.8249          -0.0000     -0.0000   1241.6810
          (     964.7215    424.5339      0.7609 ) (     975.9501    423.9750      0.7606 )
    5     1     556.0393      0.0000      0.0000         567.4542      0.0000      0.0000
          2       0.0000    556.0393     -0.0000           0.0000    567.4542     -0.0000
          3      -0.0000     -0.0000  -6766.6236          -0.0000     -0.0000  -6755.7675
          (   -1884.8483   7322.6628     -1.0000 ) (   -1873.6197   7323.2217     -1.0000 )
    6     1    9810.2657      0.0000      0.0000        9821.6807     -0.0000      0.0000
          2       0.0000   9771.9069      0.0000           0.0000   9783.3218      0.0000
          3       0.0000      0.0000   9964.2976           0.0000     -0.0000   9975.1537
          (    9848.8234    192.3907      0.6012 ) (    9860.0520    191.8319      0.6001 )
    7     1    9771.9069     -0.0000      0.0000        9783.3218     -0.0000      0.0000
          2       0.0000   9810.2657      0.0000           0.0000   9821.6807     -0.0000
          3       0.0000      0.0000   9964.2976           0.0000      0.0000   9975.1537
          (    9848.8234    192.3907      0.6012 ) (    9860.0520    191.8319      0.6001 )
```

The susceptibility's mean is -121.7. For a cell of 207.6 Å³ that is -0.973×10⁻⁶ by volume, so the sample's own field adds −(8π/3) × (-0.973) = 8.15 ppm. Atom 1's tensor without that term has the diagonal 831.67, 831.67, 1230.82, whose mean is 964.72. With the term, and averaged over like atoms, Cl1 has 972.87 ppm. Like atoms differ by at most 0.00 ppm before they are averaged.

| Site | σ₁₁ | σ₂₂ | σ₃₃ | Isotropic |
| --- | --- | --- | --- | --- |
| Cl1 | 814.6 | 865.3 | 1238.8 | 972.9 |
| Pd1 | -6758.7 | 564.3 | 564.3 | -1876.7 |
| Tl1 | 9780.2 | 9818.5 | 9972.2 | 9857.0 |

| Site | Atoms | Isotropic shielding (ppm) | Span (ppm) | Skew |
| --- | --- | --- | --- | --- |
| Cl1 | 4 | 972.5 ± 0.4 | 423.6 ± 0.6 | +0.76 |
| Pd1 | 1 | -1874.2 ± 2.5 | 7316.4 ± 6.6 | -1.00 |
| Tl1 | 2 | 9857.0 ± <0.1 | 192.0 ± 0.1 | +0.60 |

### Shifts

Cl's mean shielding in PdCl2 is 889.8 ppm, so Cl1 has a shift of 889.8 − (794.7) = +95.1 ppm. The others follow in the same way.

| Element | Reference | Its mean shielding (ppm) |
| --- | --- | --- |
| Cl | PdCl2 | 889.8 |
| Pd | PdCl2 | -1792.6 |
| Tl | Tl2PdCl4 | 9857.0 |

| Phase | Site | Reference | Shift (ppm) |
| --- | --- | --- | --- |
| S1 | Cl1 | PdCl2 | +95.1 ± 1.8 |
| S1 | Cl2 | PdCl2 | -39.7 ± 3.1 |
| S1 | Cl3 | PdCl2 | -169.9 ± 4.0 |
| S1 | Cl4 | PdCl2 | -56.3 ± 0.6 |
| S1 | Cl5 | PdCl2 | +25.8 ± 8.2 |
| Tl2PdCl4 | Cl1 | PdCl2 | -82.7 ± 0.5 |
| S1 | Pd1 | PdCl2 | +264.9 ± 4.4 |
| S1 | Pd2 | PdCl2 | -5.4 ± 11.2 |
| Tl2PdCl4 | Pd1 | PdCl2 | +81.6 ± 1.3 |
| S1 | Tl1 | Tl2PdCl4 | -7.0 ± 1.2 |

### Pictures

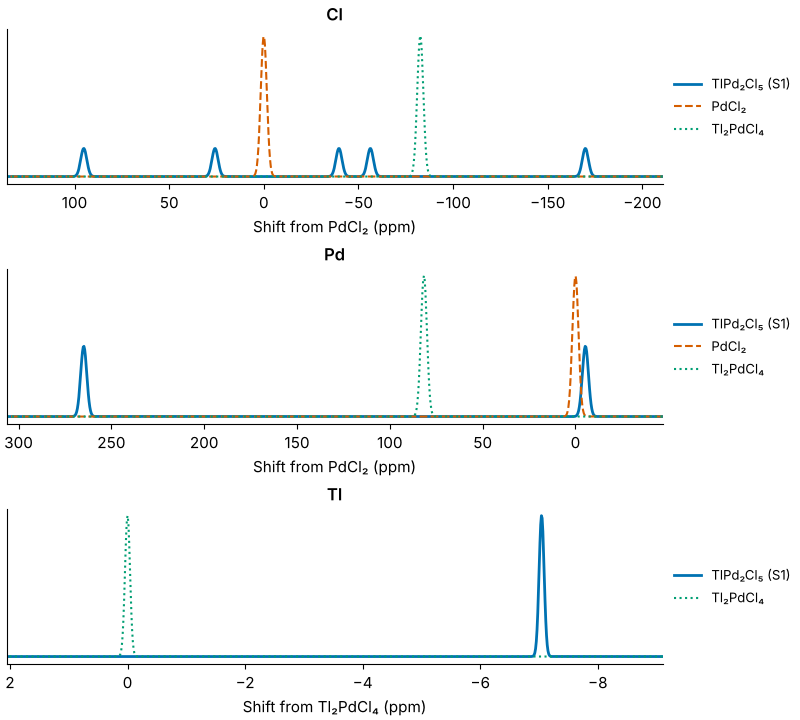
The isotropic NMR lines of TlPd2Cl5 (S1) and of its competing phases, as fast spinning would leave them, in r²SCAN-L. Areas follow the numbers of atoms. The widths are only for drawing, and quadrupolar shifts and broadening are left out.

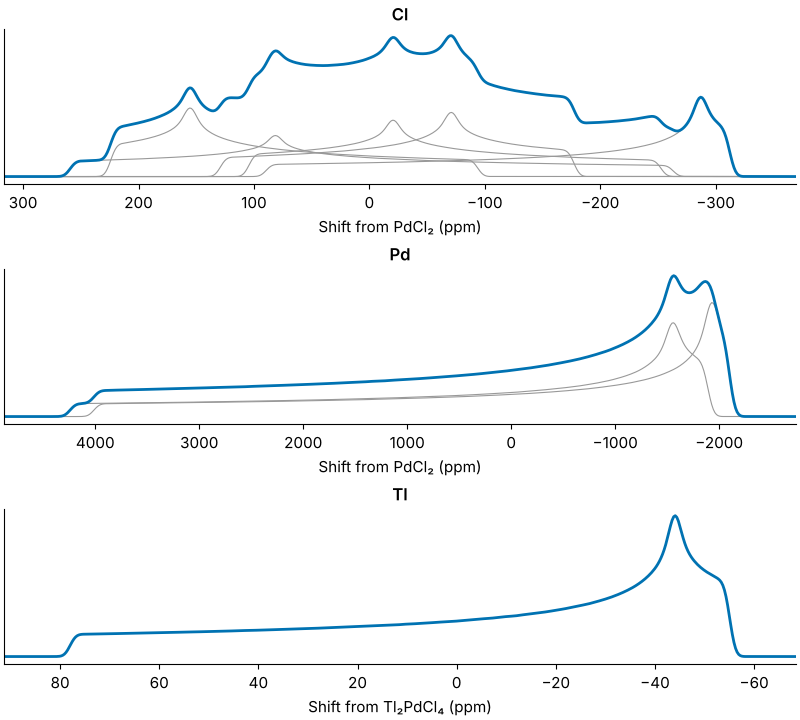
The lines of a powder of TlPd2Cl5 (S1) at rest, from the shieldings' anisotropy alone. Thick lines are the sums, and thin ones single sites. Quadrupolar and dipolar broadening are left out.

Each is the whole time from the start to the converged result. Like runs can differ several times over from one machine to another.

```
```

## X-ray absorption at the K edges of TlPd2Cl5, polymorph S1

At a K edge an X-ray lifts a 1s electron into the empty states that have p character at the same atom. The edge's place follows the atom's charge, and its shape the neighbours' arrangement, so it is a fingerprint of the site that needs no long-range order. An electron-loss spectrum at small angles has the same shape.

The hole pulls those states down, so it is put in. For each absorbing site a supercell is converged in r²SCAN at a cutoff of 450 eV, with the atoms held and one electron taken from that atom's 1s shell. With that density held, many more bands are found on a mesh at least as fine, and VASP sums the dipole transitions into the imaginary permittivity ε₂. It prints that multiplied by the factor CH_AMPLIFICATION, and the cross-section is σ = ωε₂V/c, with V the supercell's volume.

A transition's energy is the cost of making the hole, plus the empty level's own energy, which in a metal is counted from the Fermi level. That holds a constant of the absorber's PAW file, so only differences between crystals have meaning. The absorbing atom can have a fuller PAW file than the others, with its hole or without, so one supercell's energy and count of electrons can differ from one absorbing element to the next. The holes are made on sites that are picked to differ in the ground state's core levels and in neighbours, and each stands for the sites that are most like it in both. Quadrupole transitions, spin–orbit coupling, vibrations, multiplets and the hole's lifetime are left out.

Polymorph S1 has the space group P-1 and 16 atoms in its cell.

For reference, PdCl2 and Tl2PdCl4 are relaxed in the same way and put through the same calculation. They made up the lowest mixture of competing phases at 0 K in the learned potential of the structure search. DFT may favour another mixture, so a sample that split could hold other phases, with other spectra.

### TlPd2Cl5, polymorph S1

Within 0.02 Å its space group is P-1, and its cell of 16 atoms has these vectors in Å, which fix x, y and z: a₁ = (6.4357, 0.0366, -0.0180); a₂ = (-0.7127, 6.7578, 0.0215); a₃ = (-0.8326, -2.9950, 8.7275). Each atom's number in VASP's tables for this cell (a supercell has its own), its site and its fractional coordinates are:

```
  1 Cl1   0.88783 0.83964 0.10111
  2 Cl2   0.80505 0.14902 0.43818
  3 Cl3   0.38842 0.02544 0.18313
  4 Cl4   0.70436 0.67323 0.47986
  5 Cl1   0.11217 0.16036 0.89889
  6 Cl4   0.29564 0.32677 0.52014
  7 Cl5   0.33140 0.54998 0.19723
  8 Cl5   0.66860 0.45002 0.80277
  9 Cl2   0.19495 0.85098 0.56182
 10 Cl3   0.61158 0.97456 0.81688
 11 Pd1   0.44560 0.14736 0.67024
 12 Pd1   0.55440 0.85264 0.32976
 13 Pd2   0.09296 0.08164 0.30812
 14 Pd2   0.90704 0.91836 0.69188
 15 Tl1   0.79946 0.37516 0.12959
 16 Tl1   0.20054 0.62484 0.87041
```

(This table is printed above, under “NMR shieldings of TlPd2Cl5, polymorph S1”.)

Its holes are made in a supercell of 48 atoms, in which a hole's images lie at least 9.8 Å away. The electron leaves the cell, whose charge a uniform background cancels.

With this electronic permittivity, from r²SCAN for independent particles, the images' energy is 0.319 eV.

```
  frequency dependent      REAL DIELECTRIC FUNCTION (independent particle, no local field effects) density-density
     E(ev)        X           Y           Z          XY          YZ          ZX
  --------------------------------------------------------------------------------------------------------------
    0.000000    6.759658    5.453543    6.292694    0.208458    0.310814    0.391778
```

A hole in Cl3's 1s shell, on a 3×2×2 mesh. The settings with the hole are below, and then the last cycles without it and with it.

```
ENCUT = 450
LREAL = Auto
NBANDS = 182
ISMEAR = 0
SIGMA = 0.03
METAGGA = R2SCAN
ICORELEVEL = 2
CLNT = 1
CLN = 1
CLL = 0
CLZ = 1
NELECT = 348.0

       N       E                     dE             d eps       ncg     rms          rms(c)
DAV:   8    -0.814276464146E+03    0.66379E-04   -0.81596E-04  3744   0.745E-02    0.451E-02
DAV:   9    -0.814276472694E+03   -0.85474E-05   -0.86567E-05  1816   0.301E-02
   1 F= -.81427647E+03 E0= -.81427647E+03  d E =-.101831E-13
the core state eigenenergies are
   1-  1s  -2776.1514  2s   -254.1080  2p   -193.0043

       N       E                     dE             d eps       ncg     rms          rms(c)
DAV:  13    -0.789624252363E+03   -0.10366E-03   -0.29012E-04  2904   0.489E-02    0.492E-02
DAV:  14    -0.789624285654E+03   -0.33291E-04   -0.11841E-04  1864   0.284E-02
   1 F= -.78962429E+03 E0= -.78962429E+03  d E =-.288546E-13
```

The transitions use 816 bands on a 3×3×3 mesh, and are amplified 300000 times. These are VASP's rows round the strongest, with the energy in eV on its own scale and ε₂ along xx, yy and zz, cut of the off-diagonal columns, which aren't used:

```
   2754.179632388750      0.517831121223      1.795426557297      1.337714578361
   2754.202416833335      0.563115360620      1.602990979030      1.262219815353
   2754.225201277921      0.720312398900      1.232436874511      1.085273040604
   2754.247985722506      1.314314286118      0.918308297715      0.945368917612
   2754.270770167092      2.502141302962      0.688267527089      0.869061648342
   2754.293554611677      3.807886950837      0.539400050996      0.812500091148
   2754.316339056263      4.209805590750      0.441980165100      0.672039110000
   2754.339123500848      3.284704730028      0.325349941542      0.425640938514
   2754.361907945434      1.794061193186      0.184504976953      0.190846333857
   2754.384692390020      0.683908330252      0.074973297432      0.058745870018
   2754.407476834605      0.181385613807      0.021237952166      0.012290638878
   2754.430261279191      0.033308120185      0.004140139578      0.001743537457
   2754.453045723777      0.004208410040      0.000550515054      0.000167761933
```

In the strongest row the mean of xx, yy and zz is 1.77, so before any further broadening σ = 2754.3 eV × (1.77/300000) × 1140 Å³/(ħc = 1973.3 eV Å) = 0.941 Mb, as 1 Å² is 100 Mb. The table's scale differs from the bands' by a constant, and on theirs that row is at 3.10 eV.

With the PAW file's arbitrary constant, the hole changes the energy by (-789.624) − (-814.276) = 24.652 eV, and the lowest empty level is at 2.933 eV. So on the scale with that constant, which isn't the photon's energy, the transitions begin at 27.585 eV. This site stands for Cl3.

A hole in Cl4's 1s shell, on a 3×2×2 mesh. The settings with the hole are below, and then the last cycles without it and with it.

```
ENCUT = 450
LREAL = Auto
NBANDS = 182
ISMEAR = 0
SIGMA = 0.03
METAGGA = R2SCAN
ICORELEVEL = 2
CLNT = 1
CLN = 1
CLL = 0
CLZ = 1
NELECT = 348.0

       N       E                     dE             d eps       ncg     rms          rms(c)
DAV:   8    -0.814276645175E+03    0.62669E-04   -0.85396E-04  3728   0.747E-02    0.454E-02
DAV:   9    -0.814276653017E+03   -0.78417E-05   -0.85525E-05  1808   0.303E-02
   1 F= -.81427665E+03 E0= -.81427665E+03  d E =-.662238E-13
the core state eigenenergies are
   1-  1s  -2775.9803  2s   -253.9386  2p   -192.8348

       N       E                     dE             d eps       ncg     rms          rms(c)
DAV:  13    -0.789753529517E+03   -0.14493E-03   -0.29719E-04  2904   0.443E-02    0.379E-02
DAV:  14    -0.789753550845E+03   -0.21329E-04   -0.56230E-05  1848   0.208E-02
   1 F= -.78975355E+03 E0= -.78975355E+03  d E =-.120411E-17
```

The transitions use 816 bands on a 3×3×3 mesh, and are amplified 300000 times. These are VASP's rows round the strongest, with the energy in eV on its own scale and ε₂ along xx, yy and zz, cut of the off-diagonal columns, which aren't used:

```
   2754.333005979101      0.016804349613      0.811987690651      0.146764235358
   2754.355780598054      0.032125848719      1.064595246004      0.220340905821
   2754.378555217008      0.087228171070      0.956792239213      0.367922536925
   2754.401329835961      0.255042475643      0.638278891697      0.823556193094
   2754.424104454915      0.574098471286      0.424094736520      1.738226058178
   2754.446879073869      0.894987491508      0.381842097690      2.679493822358
   2754.469653692823      0.944884217838      0.352823443941      2.824269251927
   2754.492428311776      0.671619579029      0.244593024161      2.007189907753
   2754.515202930730      0.320474180912      0.116085340135      0.957749628469
   2754.537977549684      0.102430599382      0.037018298725      0.306091051504
   2754.560752168637      0.021902248665      0.007906852968      0.065413160962
   2754.583526787591      0.003262178498      0.001235620338      0.009487069343
   2754.606301406545      0.001196856926      0.000794343122      0.001942874752
```

In the strongest row the mean of xx, yy and zz is 1.37, so before any further broadening σ = 2754.5 eV × (1.37/300000) × 1140 Å³/(ħc = 1973.3 eV Å) = 0.729 Mb, as 1 Å² is 100 Mb. The table's scale differs from the bands' by a constant, and on theirs that row is at 3.25 eV.

With the PAW file's arbitrary constant, the hole changes the energy by (-789.754) − (-814.277) = 24.523 eV, and the lowest empty level is at 2.896 eV. So on the scale with that constant, which isn't the photon's energy, the transitions begin at 27.419 eV. This site stands for Cl2, Cl4.

A hole in Cl5's 1s shell, on a 3×2×2 mesh. The settings with the hole are below, and then the last cycles without it and with it.

```
ENCUT = 450
LREAL = Auto
NBANDS = 182
ISMEAR = 0
SIGMA = 0.03
METAGGA = R2SCAN
ICORELEVEL = 2
CLNT = 1
CLN = 1
CLL = 0
CLZ = 1
NELECT = 348.0

       N       E                     dE             d eps       ncg     rms          rms(c)
DAV:   8    -0.814280591217E+03    0.71714E-04   -0.90294E-04  3736   0.774E-02    0.452E-02
DAV:   9    -0.814280600151E+03   -0.89339E-05   -0.88778E-05  1824   0.304E-02
   1 F= -.81428060E+03 E0= -.81428060E+03  d E =-.900560E-13
the core state eigenenergies are
   1-  1s  -2774.9911  2s   -252.9773  2p   -191.8710

       N       E                     dE             d eps       ncg     rms          rms(c)
DAV:  11    -0.790674211349E+03   -0.65812E-03   -0.47689E-03  3288   0.157E-01    0.159E-01
DAV:  12    -0.790674255190E+03   -0.43842E-04   -0.42933E-04  3192   0.584E-02
   1 F= -.79067426E+03 E0= -.79067426E+03  d E =-.134043E-14
```

The transitions use 816 bands on a 3×3×3 mesh, and are amplified 300000 times. These are VASP's rows round the strongest, with the energy in eV on its own scale and ε₂ along xx, yy and zz, cut of the off-diagonal columns, which aren't used:

```
   2754.042546672902      0.000790029391      0.002417840099      0.001240511612
   2754.065269617673      0.006831055688      0.020825144089      0.010723124895
   2754.087992562446      0.039717862845      0.120550886489      0.062364468413
   2754.110715507218      0.155738315572      0.470311034744      0.244766298792
   2754.133438451990      0.413224685547      1.240687163440      0.650526649804
   2754.156161396762      0.744699249351      2.221295468701      1.175175055604
   2754.178884341534      0.915011886936      2.709465907207      1.448339002322
   2754.201607286306      0.769122071355      2.259614975971      1.221651579269
   2754.224330231078      0.443345474418      1.291911263116      0.706729306565
   2754.247053175850      0.175426975752      0.507058784293      0.280581765343
   2754.269776120622      0.047616283779      0.136572240467      0.076369925587
   2754.292499065394      0.008845761380      0.025193182853      0.014215447788
   2754.315222010166      0.001120853472      0.003172522802      0.001803221175
```

In the strongest row the mean of xx, yy and zz is 1.69, so before any further broadening σ = 2754.2 eV × (1.69/300000) × 1140 Å³/(ħc = 1973.3 eV Å) = 0.897 Mb, as 1 Å² is 100 Mb. The table's scale differs from the bands' by a constant, and on theirs that row is at 2.96 eV.

With the PAW file's arbitrary constant, the hole changes the energy by (-790.674) − (-814.281) = 23.606 eV, and the lowest empty level is at 2.947 eV. So on the scale with that constant, which isn't the photon's energy, the transitions begin at 26.554 eV. This site stands for Cl1, Cl5.

A hole in Pd2's 1s shell, on a 3×2×2 mesh. The hole pulls an empty level down to the valence top or below it, and the gap, which is negative if an empty level of one spin lies under a filled one of the other, goes from 1.07 to 0.06 eV. Electrons flow into that level, and the charge may spread. The settings with the hole are below, and then the last cycles without it and with it.

```
ENCUT = 450
LREAL = Auto
NBANDS = 186
ISMEAR = 0
SIGMA = 0.03
NELECT = 356.0
METAGGA = R2SCAN
ICORELEVEL = 2
CLNT = 2
CLN = 1
CLL = 0
CLZ = 1

       N       E                     dE             d eps       ncg     rms          rms(c)
DAV:   9    -0.812809552233E+03    0.52081E-04   -0.71671E-04  3928   0.101E-01    0.120E-01
DAV:  10    -0.812809522089E+03    0.30144E-04   -0.11806E-04  1736   0.758E-02
   1 F= -.81280952E+03 E0= -.81280952E+03  d E =-.358058E-12
the core state eigenenergies are
  31-  1s -24265.3172  2s  -3563.0838  2p  -3199.9837  3s   -649.9918  3p   -529.3806
       3d   -337.7261

       N       E                     dE             d eps       ncg     rms          rms(c)
DAV:  28    -0.766588531925E+03    0.21136E-03   -0.66090E-04  3272   0.879E-02    0.546E-02
DAV:  29    -0.766588544865E+03   -0.12940E-04   -0.80594E-05  1736   0.314E-02
   1 F= -.76658854E+03 E0= -.76658732E+03  d E =-.244628E-02
```

The transitions use 832 bands on a 3×3×3 mesh, and are amplified 2e+07 times. These are VASP's rows round the strongest, with the energy in eV on its own scale and ε₂ along xx, yy and zz, cut of the off-diagonal columns, which aren't used:

```
  24168.059956338820      0.000747141894      0.010431923845      0.001861782768
  24168.085406763395      0.003396615887      0.045845664198      0.008236627667
  24168.110857187970      0.010367267994      0.134630383420      0.024375133850
  24168.136307612549      0.022946264604      0.287949147887      0.052499211139
  24168.161758037124      0.039599647197      0.490001827508      0.089642922282
  24168.187208461699      0.054952717092      0.686003598940      0.125377956066
  24168.212658886277      0.062256982237      0.781854201424      0.142176855793
  24168.238109310852      0.060250576966      0.731878933984      0.131664580896
  24168.263559735427      0.050925343506      0.574662567632      0.102054139810
  24168.289010160006      0.035094207343      0.366182649248      0.065492429831
  24168.314460584581      0.018796096684      0.178447215918      0.035041875088
  24168.339911009156      0.009947543974      0.075047660758      0.020026323906
  24168.365361433735      0.008450204815      0.050434012141      0.016954162293
```

In the strongest row the mean of xx, yy and zz is 0.329, so before any further broadening σ = 24168.2 eV × (0.329/2e+07) × 1140 Å³/(ħc = 1973.3 eV Å) = 0.023 Mb, as 1 Å² is 100 Mb. The table's scale differs from the bands' by a constant, and on theirs that row is at 6.48 eV.

With the PAW file's arbitrary constant, the hole changes the energy by (-766.587) − (-812.810) = 46.222 eV, and the lowest empty level is at 2.304 eV. So on the scale with that constant, which isn't the photon's energy, the transitions begin at 48.527 eV. This site stands for Pd1, Pd2.

### PdCl2, a competing phase

Within 0.02 Å its space group is P21/c, and its cell of 6 atoms has these vectors in Å, which fix x, y and z: a₁ = (0.0000, -3.8362, 0.0000); a₂ = (-5.5138, 0.0000, 0.0070); a₃ = (1.9690, 0.0000, -6.1450). Each atom's number in VASP's tables for this cell (a supercell has its own), its site and its fractional coordinates are:

```
  1 Cl1   0.75812 0.24234 0.18519
  2 Cl1   0.25812 0.75766 0.31481
  3 Cl1   0.24188 0.75766 0.81481
  4 Cl1   0.74188 0.24234 0.68519
  5 Pd1   0.00000 0.50000 0.00000
  6 Pd1   0.50000 0.50000 0.50000
```

| Site | Atoms in the cell | Neighbours (within 1.2 times either atom's nearest, as they are or scaled by covalent radii, with no atom but hydrogen between; a cation among anions lists only those) |
| --- | --- | --- |
| Cl1 | 4 | 2 Pd at 2.31 Å |
| Pd1 | 2 | 4 Cl at 2.31 Å |

Its holes are made in a supercell of 36 atoms, in which a hole's images lie at least 9.4 Å away. The electron leaves the cell, whose charge a uniform background cancels.

With this electronic permittivity, from r²SCAN for independent particles, the images' energy is 0.346 eV.

```
  frequency dependent      REAL DIELECTRIC FUNCTION (independent particle, no local field effects) density-density
     E(ev)        X           Y           Z          XY          YZ          ZX
  --------------------------------------------------------------------------------------------------------------
    0.000000    5.934368    5.493443    8.489874    0.000000    0.000000   -0.993434
```

A hole in Cl1's 1s shell, on a 3×3×2 mesh. The settings with the hole are below, and then the last cycles without it and with it.

```
ENCUT = 450
LREAL = Auto
NBANDS = 152
ISMEAR = 0
SIGMA = 0.03
METAGGA = R2SCAN
ICORELEVEL = 2
CLNT = 1
CLN = 1
CLL = 0
CLZ = 1
NELECT = 288.0

       N       E                     dE             d eps       ncg     rms          rms(c)
DAV:   6    -0.443947526449E+03    0.10471E-03   -0.92941E-04  3488   0.147E-01    0.701E-02
DAV:   7    -0.443947530587E+03   -0.41384E-05   -0.14799E-04  2504   0.461E-02
   1 F= -.44394753E+03 E0= -.44394753E+03  d E =-.653156E-17
the core state eigenenergies are
   1-  1s  -2775.3968  2s   -253.3540  2p   -192.2503

       N       E                     dE             d eps       ncg     rms          rms(c)
DAV:  11    -0.420072246403E+03   -0.11021E-03   -0.17795E-03  3280   0.121E-01    0.116E-01
DAV:  12    -0.420072251601E+03   -0.51974E-05   -0.25933E-04  2960   0.465E-02
   1 F= -.42007225E+03 E0= -.42007225E+03  d E =-.121767E-11
```

The transitions use 592 bands on a 3×3×3 mesh, and are amplified 300000 times. These are VASP's rows round the strongest, with the energy in eV on its own scale and ε₂ along xx, yy and zz, cut of the off-diagonal columns, which aren't used:

```
   2754.773774714468      2.737634132943      0.262585290617      0.739800249295
   2754.796579811726      2.407209396791      0.299036599542      0.789219015355
   2754.819384908984      1.901059717537      0.374393438456      0.976110582968
   2754.842190006242      1.638089612227      0.581612457812      1.601443724335
   2754.864995103500      1.655071703523      0.947933902712      2.691478862035
   2754.887800200758      1.699967517558      1.370881938563      3.861777460772
   2754.910605298016      1.531689445038      1.627837770087      4.492120754936
   2754.933410395274      1.115740168391      1.500253410320      4.074130947269
   2754.956215492532      0.625217048044      1.020159270246      2.747524259040
   2754.979020589790      0.259617377198      0.492773943730      1.322852822372
   2755.001825687048      0.077514950174      0.164986099716      0.442459074787
   2755.024630784306      0.016253171980      0.037714666815      0.101113744104
   2755.047435881564      0.002385028444      0.005837803556      0.015664880760
```

In the strongest row the mean of xx, yy and zz is 2.55, so before any further broadening σ = 2754.9 eV × (2.55/300000) × 780 Å³/(ħc = 1973.3 eV Å) = 0.925 Mb, as 1 Å² is 100 Mb. The table's scale differs from the bands' by a constant, and on theirs that row is at 3.69 eV.

With the PAW file's arbitrary constant, the hole changes the energy by (-420.072) − (-443.948) = 23.875 eV, and the lowest empty level is at 3.423 eV. So on the scale with that constant, which isn't the photon's energy, the transitions begin at 27.298 eV. This site stands for Cl1.

A hole in Pd1's 1s shell, on a 3×3×2 mesh. The hole pulls an empty level down to the valence top or below it, and the gap, which is negative if an empty level of one spin lies under a filled one of the other, goes from 0.83 to 0.08 eV. Electrons flow into that level, and the charge may spread. The settings with the hole are below, and then the last cycles without it and with it.

```
ENCUT = 450
LREAL = Auto
NBANDS = 156
ISMEAR = 0
SIGMA = 0.03
NELECT = 296.0
METAGGA = R2SCAN
ICORELEVEL = 2
CLNT = 2
CLN = 1
CLL = 0
CLZ = 1

       N       E                     dE             d eps       ncg     rms          rms(c)
DAV:   8    -0.442481446985E+03   -0.14146E-04   -0.11168E-03  4512   0.138E-01    0.617E-02
DAV:   9    -0.442481451302E+03   -0.43170E-05   -0.10486E-04  2152   0.504E-02
   1 F= -.44248145E+03 E0= -.44248145E+03  d E =-.953939E-21
the core state eigenenergies are
  25-  1s -24264.7243  2s  -3562.4865  2p  -3199.3867  3s   -649.3939  3p   -528.7827
       3d   -337.1281

       N       E                     dE             d eps       ncg     rms          rms(c)
DAV:  21    -0.396808106911E+03    0.18521E-02   -0.74964E-03  4848   0.415E-01    0.104E+00
DAV:  22    -0.396808082300E+03    0.24611E-04   -0.35089E-04  3448   0.695E-02
   1 F= -.39680808E+03 E0= -.39680591E+03  d E =-.434561E-02
```

The transitions use 592 bands on a 3×3×3 mesh, and are amplified 2e+07 times. These are VASP's rows round the strongest, with the energy in eV on its own scale and ε₂ along xx, yy and zz, cut of the off-diagonal columns, which aren't used:

```
  24170.266245551280      0.132395537577      0.244479665760      0.017069340198
  24170.291696427237      0.195661873381      0.368797063902      0.022956328225
  24170.317147303194      0.380375677270      0.679258081854      0.042846241879
  24170.342598179152      0.606224589824      1.034155668942      0.066932861262
  24170.368049055109      0.774286520989      1.287868887404      0.084534052909
  24170.393499931066      0.868273227549      1.431849980771      0.099530586209
  24170.418950807027      0.887117815500      1.454476251814      0.114620349708
  24170.444401682984      0.788542962939      1.284097308980      0.114564852723
  24170.469852558941      0.602803252681      0.981925264566      0.090521648811
  24170.495303434898      0.478504596469      0.789138568897      0.062581730500
  24170.520754310855      0.465796014489      0.775916873666      0.048960199355
  24170.546205186813      0.446932508373      0.745264476876      0.043189524734
  24170.571656062773      0.408688606724      0.687825177993      0.041306894487
```

In the strongest row the mean of xx, yy and zz is 0.819, so before any further broadening σ = 24170.4 eV × (0.819/2e+07) × 780 Å³/(ħc = 1973.3 eV Å) = 0.0391 Mb, as 1 Å² is 100 Mb. The table's scale differs from the bands' by a constant, and on theirs that row is at 8.68 eV.

With the PAW file's arbitrary constant, the hole changes the energy by (-396.806) − (-442.481) = 45.676 eV, and the lowest empty level is at 2.764 eV. So on the scale with that constant, which isn't the photon's energy, the transitions begin at 48.440 eV. This site stands for Pd1.

### Tl2PdCl4, a competing phase

Within 0.02 Å its space group is P4/mmm, and its cell of 7 atoms has these vectors in Å, which fix x, y and z: a₁ = (0.0000, 0.0000, 4.1454); a₂ = (7.0760, 0.0000, 0.0000); a₃ = (0.0000, 7.0760, 0.0000). Each atom's number in VASP's tables for this cell (a supercell has its own), its site and its fractional coordinates are:

```
  1 Cl1   0.00000 0.26870 0.26870
  2 Cl1   0.00000 0.73130 0.26870
  3 Cl1   0.00000 0.26870 0.73130
  4 Cl1   0.00000 0.73130 0.73130
  5 Pd1   0.00000 0.50000 0.50000
  6 Tl1   0.50000 0.00000 0.50000
  7 Tl1   0.50000 0.50000 0.00000
```

(This table is printed above, under “NMR shieldings of TlPd2Cl5, polymorph S1”.)

Its holes are made in a supercell of 28 atoms, in which a hole's images lie at least 10.0 Å away. The electron leaves the cell, whose charge a uniform background cancels.

With this electronic permittivity, from r²SCAN for independent particles, the images' energy is 0.528 eV.

```
  frequency dependent      REAL DIELECTRIC FUNCTION (independent particle, no local field effects) density-density
     E(ev)        X           Y           Z          XY          YZ          ZX
  --------------------------------------------------------------------------------------------------------------
    0.000000    4.417931    4.417931    3.743625   -0.000000   -0.000000    0.000000
```

A hole in Cl1's 1s shell, on a 3×3×3 mesh. The settings with the hole are below, and then the last cycles without it and with it.

```
ENCUT = 450
LREAL = Auto
NBANDS = 96
ISMEAR = 0
SIGMA = 0.03
METAGGA = R2SCAN
ICORELEVEL = 2
CLNT = 1
CLN = 1
CLL = 0
CLZ = 1
NELECT = 176.0

       N       E                     dE             d eps       ncg     rms          rms(c)
DAV:   6    -0.642443588793E+03    0.52586E-04   -0.57592E-04  1816   0.797E-02    0.478E-02
DAV:   7    -0.642443603530E+03   -0.14737E-04   -0.59545E-05   984   0.346E-02
   1 F= -.64244360E+03 E0= -.64244360E+03  d E =-.453494E-11
the core state eigenenergies are
   1-  1s  -2776.6657  2s   -254.6591  2p   -193.5522

       N       E                     dE             d eps       ncg     rms          rms(c)
DAV:  16    -0.617081074493E+03   -0.56194E-04   -0.40509E-05  1064   0.216E-02    0.856E-03
DAV:  17    -0.617081081258E+03   -0.67654E-05   -0.12393E-05   960   0.112E-02
   1 F= -.61708108E+03 E0= -.61708108E+03  d E =-.110580E-13
```

The transitions use 560 bands on a 3×3×3 mesh, and are amplified 300000 times. These are VASP's rows round the strongest, with the energy in eV on its own scale and ε₂ along xx, yy and zz, cut of the off-diagonal columns, which aren't used:

```
   2752.646426090103      0.218465613375      0.218465613375      0.000007910839
   2752.669228773140      0.434689200011      0.434689200011      0.000013997352
   2752.692031456177      0.752429432067      0.752429432067      0.000019390558
   2752.714834139214      1.314000684095      1.314000684095      0.000025023816
   2752.737636822250      2.177459126124      2.177459126124      0.000031239845
   2752.760439505287      2.983081894697      2.983081894697      0.000032544358
   2752.783242188323      3.164194428365      3.164194428365      0.000025208873
   2752.806044871360      2.525405600473      2.525405600473      0.000014170722
   2752.828847554396      1.470105677263      1.470105677263      0.000005895479
   2752.851650237433      0.603312523213      0.603312523213      0.000001851269
   2752.874452920470      0.169834358004      0.169834358004      0.000000435617
   2752.897255603506      0.032217949810      0.032217949810      0.000000074403
   2752.920058286543      0.004077161836      0.004077161836      0.000000008897
```

In the strongest row the mean of xx, yy and zz is 2.11, so before any further broadening σ = 2752.8 eV × (2.11/300000) × 830 Å³/(ħc = 1973.3 eV Å) = 0.814 Mb, as 1 Å² is 100 Mb. The table's scale differs from the bands' by a constant, and on theirs that row is at 1.57 eV.

With the PAW file's arbitrary constant, the hole changes the energy by (-617.081) − (-642.444) = 25.363 eV, and the lowest empty level is at 1.467 eV. So on the scale with that constant, which isn't the photon's energy, the transitions begin at 26.830 eV. This site stands for Cl1.

A hole in Pd1's 1s shell, on a 3×3×3 mesh. The hole pulls an empty level down to the valence top or below it, and the gap, which is negative if an empty level of one spin lies under a filled one of the other, goes from 1.03 to 0.06 eV. Electrons flow into that level, and the charge may spread. The settings with the hole are below, and then the last cycles without it and with it.

```
ENCUT = 450
LREAL = Auto
NBANDS = 100
ISMEAR = 0
SIGMA = 0.03
NELECT = 184.0
METAGGA = R2SCAN
ICORELEVEL = 2
CLNT = 2
CLN = 1
CLL = 0
CLZ = 1

       N       E                     dE             d eps       ncg     rms          rms(c)
DAV:   7    -0.640972222959E+03    0.76368E-04   -0.13522E-03  1840   0.261E-01    0.829E-02
DAV:   8    -0.640972236202E+03   -0.13243E-04   -0.25258E-04  1456   0.993E-02
   1 F= -.64097224E+03 E0= -.64097224E+03  d E =-.117483E-17
the core state eigenenergies are
  17-  1s -24266.6145  2s  -3564.3847  2p  -3201.2847  3s   -651.2876  3p   -530.6764
       3d   -339.0226

       N       E                     dE             d eps       ncg     rms          rms(c)
DAV:  35    -0.593119688465E+03    0.23625E-03   -0.70281E-05   880   0.537E-02    0.126E+00
DAV:  36    -0.593119710519E+03   -0.22054E-04   -0.15214E-05   688   0.287E-02
   1 F= -.59311971E+03 E0= -.59311427E+03  d E =-.108782E-01
```

The transitions use 560 bands on a 3×3×3 mesh, and are amplified 2e+07 times. These are VASP's rows round the strongest, with the energy in eV on its own scale and ε₂ along xx, yy and zz, cut of the off-diagonal columns, which aren't used:

```
  24174.923074519720      0.238420730164      0.238420730164      0.039560086201
  24174.948528855235      0.143895798762      0.143895798762      0.015621817278
  24174.973983190746      0.247072018222      0.247072018222      0.014633281050
  24174.999437526261      0.469107499701      0.469107499701      0.026447921442
  24175.024891861776      0.707106020039      0.707106020039      0.041973171951
  24175.050346197291      0.926832971294      0.926832971294      0.068901473197
  24175.075800532803      1.081556558427      1.081556558427      0.116986626617
  24175.101254868317      1.013295889412      1.013295889412      0.164143915772
  24175.126709203832      0.707406185379      0.707406185379      0.178812808069
  24175.152163539347      0.408997673739      0.408997673739      0.151492210580
  24175.177617874859      0.273638236491      0.273638236491      0.096768390927
  24175.203072210374      0.213564783326      0.213564783326      0.053114711864
  24175.228526545889      0.154110051300      0.154110051300      0.040920998611
```

In the strongest row the mean of xx, yy and zz is 0.76, so before any further broadening σ = 24175.1 eV × (0.76/2e+07) × 830 Å³/(ħc = 1973.3 eV Å) = 0.0387 Mb, as 1 Å² is 100 Mb. The table's scale differs from the bands' by a constant, and on theirs that row is at 13.34 eV.

With the PAW file's arbitrary constant, the hole changes the energy by (-593.114) − (-640.972) = 47.858 eV, and the lowest empty level is at 0.693 eV. So on the scale with that constant, which isn't the photon's energy, the transitions begin at 48.551 eV. This site stands for Pd1.

### The spectra

Each is the mean over directions and sites, broadened by a Gaussian of 0.7 eV and a Lorentzian of 0.4 eV. Energies are counted from where the reference's curve first reaches half its greatest height. Two crystals' maxima need not be the same features. So the reference's whole curve is moved, in steps of 0.01 eV up to 4 either way, and scaled, until it fits the other best by least squares, leaving out the last 4 eV. The misfit is the root mean square of what is left, as a share of the curve's own, and the shift is given only where that is under 15%. Transitions are kept up to 20 eV above the lowest empty level, or until bands run out, so an edge with weak low states ends soon after its main peak. A charged cell's images would raise a tightly bound final state by their energy and lower a free one by as much, so they aren't corrected for. The error bar is the largest of the difference between two crystals' image energies, the fit's own uncertainty, taken as half the range of shifts whose misfit is within a tenth of the best, and the spectra's step of 0.05 eV. Tl's edge in TlPd2Cl5 wasn't calculated. In S1 these sites' edges stand in for their element's other sites: Cl3, Cl4 and Cl5 (of 5 sites); Pd2 (of 2 sites). A hole on Pd closes or all but closes the gap in TlPd2Cl5, PdCl2, Tl2PdCl4, so its charge may spread there.

#### Cl

The curves' zero, the half height of PdCl2's, lies at 27.13 eV on the scale with the file's constant. The cross-sections are in Mb per atom.

| Energy (eV) | TlPd2Cl5 (S1) | PdCl2 | Tl2PdCl4 |
| --- | --- | --- | --- |
| -3.60 | 0.000693 | 0.000763 | 0.000574 |
| -3.35 | 0.000802 | 0.000869 | 0.000672 |
| -3.10 | 0.000948 | 0.000998 | 0.000799 |
| -2.85 | 0.00114 | 0.00116 | 0.000968 |
| -2.60 | 0.00142 | 0.00136 | 0.0012 |
| -2.35 | 0.00177 | 0.00163 | 0.00163 |
| -2.10 | 0.00229 | 0.00198 | 0.00221 |
| -1.85 | 0.00313 | 0.00246 | 0.00307 |
| -1.60 | 0.00471 | 0.00316 | 0.0045 |
| -1.35 | 0.00814 | 0.00422 | 0.00723 |
| -1.10 | 0.0155 | 0.006 | 0.0133 |
| -0.85 | 0.0272 | 0.00931 | 0.0272 |
| -0.60 | 0.0375 | 0.0165 | 0.0524 |
| -0.35 | 0.0425 | 0.0336 | 0.0773 |
| -0.10 | 0.0509 | 0.0693 | 0.078 |
| +0.15 | 0.0707 | 0.117 | 0.0542 |
| +0.40 | 0.0895 | 0.143 | 0.03 |
| +0.65 | 0.0866 | 0.124 | 0.0179 |
| +0.90 | 0.0626 | 0.0834 | 0.0133 |
| +1.15 | 0.0375 | 0.0511 | 0.0105 |
| +1.40 | 0.0223 | 0.032 | 0.00826 |
| +1.65 | 0.0146 | 0.0207 | 0.00721 |
| +1.90 | 0.011 | 0.0135 | 0.00758 |
| +2.15 | 0.0107 | 0.00895 | 0.00945 |
| +2.40 | 0.0144 | 0.00634 | 0.0138 |
| +2.65 | 0.0223 | 0.00503 | 0.0232 |
| +2.90 | 0.0326 | 0.00447 | 0.043 |
| +3.15 | 0.0402 | 0.00433 | 0.0777 |
| +3.40 | 0.0422 | 0.00451 | 0.119 |
| +3.65 | 0.0427 | 0.005 | 0.144 |
| +3.90 | 0.0464 | 0.00591 | 0.14 |
| +4.15 | 0.0523 | 0.00754 | 0.12 |
| +4.40 | 0.0559 | 0.0107 | 0.0983 |
| +4.65 | 0.056 | 0.0172 | 0.0813 |
| +4.90 | 0.0559 | 0.0301 | 0.0703 |
| +5.15 | 0.0595 | 0.0516 | 0.0631 |
| +5.40 | 0.066 | 0.0799 | 0.058 |
| +5.65 | 0.0702 | 0.109 | 0.0543 |
| +5.90 | 0.0699 | 0.134 | 0.0504 |
| +6.15 | 0.0682 | 0.147 | 0.0462 |
| +6.40 | 0.0677 | 0.143 | 0.0444 |
| +6.65 | 0.0681 | 0.124 | 0.047 |
| +6.90 | 0.0684 | 0.101 | 0.0505 |
| +7.15 | 0.0685 | 0.0806 | 0.0506 |
| +7.40 | 0.069 | 0.0655 | 0.0497 |
| +7.65 | 0.0705 | 0.0534 | 0.0528 |
| +7.90 | 0.0738 | 0.0439 | 0.0594 |
| +8.15 | 0.0796 | 0.0394 | 0.0655 |
| +8.40 | 0.0881 | 0.0427 | 0.0702 |
| +8.65 | 0.0981 | 0.0552 | 0.0751 |
| +8.90 | 0.108 | 0.0754 | 0.0813 |
| +9.15 | 0.116 | 0.0994 | 0.0883 |
| +9.40 | 0.121 | 0.122 | 0.0947 |
| +9.65 | 0.123 | 0.138 | 0.1 |
| +9.90 | 0.122 | 0.147 | 0.107 |
| +10.15 | 0.12 | 0.154 | 0.116 |
| +10.40 | 0.12 | 0.158 | 0.124 |
| +10.65 | 0.119 | 0.156 | 0.124 |
| +10.90 | 0.118 | 0.148 | 0.117 |
| +11.15 | 0.115 | 0.136 | 0.107 |
| +11.40 | 0.111 | 0.124 | 0.0956 |
| +11.65 | 0.105 | 0.113 | 0.0835 |
| +11.90 | 0.0998 | 0.108 | 0.0728 |
| +12.15 | 0.0945 | 0.107 | 0.0651 |
| +12.40 | 0.0903 | 0.108 | 0.0592 |
| +12.65 | 0.0869 | 0.108 | 0.0543 |
| +12.90 | 0.0839 | 0.105 | 0.0514 |
| +13.15 | 0.0808 | 0.0988 | 0.0511 |
| +13.40 | 0.0773 | 0.092 | 0.0529 |
| +13.65 | 0.0742 | 0.0843 | 0.0557 |
| +13.90 | 0.0722 | 0.0756 | 0.0584 |
| +14.15 | 0.0711 | 0.067 | 0.0612 |
| +14.40 | 0.071 | 0.0603 | 0.0656 |
| +14.65 | 0.0719 | 0.057 | 0.0702 |
| +14.90 | 0.0735 | 0.0569 | 0.0733 |
| +15.15 | 0.075 | 0.059 | 0.0761 |
| +15.40 | 0.0765 | 0.0628 | 0.0797 |
| +15.65 | 0.0784 | 0.0667 | 0.084 |
| +15.90 | 0.0807 | 0.0692 | 0.0894 |
| +16.15 | 0.0828 | 0.0695 | 0.0962 |
| +16.40 | 0.0842 | 0.0685 | 0.102 |
| +16.65 | 0.0851 | 0.0669 | 0.106 |
| +16.90 | 0.0862 | 0.0662 | 0.11 |
| +17.15 | 0.0886 | 0.0677 | 0.118 |
| +17.40 | 0.0924 | 0.0711 | 0.124 |
| +17.65 | 0.0962 | 0.0761 | 0.122 |
| +17.90 | 0.0989 | 0.0831 | 0.115 |
| +18.15 | 0.101 | 0.0904 | 0.114 |
| +18.40 |  | 0.0949 | 0.12 |
| +18.65 |  | 0.0952 |  |
| +18.90 |  | 0.0919 |  |

#### Pd

The curves' zero, the half height of PdCl2's, lies at 53.95 eV on the scale with the file's constant. The cross-sections are in Mb per atom.

| Energy (eV) | TlPd2Cl5 (S1) | PdCl2 | Tl2PdCl4 |
| --- | --- | --- | --- |
| -8.50 | 0 | 0 | 0 |
| -8.25 | 0 | 0 | 0 |
| -8.00 | 0 | 0 | 0 |
| -7.75 | 0 | 0 | 0 |
| -7.50 | 0 | 0 | 0 |
| -7.25 | 0 | 0 | 0 |
| -7.00 | 0 | 0 | 0 |
| -6.75 | 0 | 0 | 0 |
| -6.50 | 0.0000188 | 0 | 0 |
| -6.25 | 0.0000251 | 0 | 0.0000167 |
| -6.00 | 0.000037 | 0 | 0.0000215 |
| -5.75 | 0.0000556 | 0.0000222 | 0.0000258 |
| -5.50 | 0.0000747 | 0.0000398 | 0.00003 |
| -5.25 | 0.0000872 | 0.0000647 | 0.0000343 |
| -5.00 | 0.000107 | 0.000104 | 0.0000392 |
| -4.75 | 0.000162 | 0.000177 | 0.0000459 |
| -4.50 | 0.000264 | 0.000278 | 0.0000554 |
| -4.25 | 0.000372 | 0.000369 | 0.0000729 |
| -4.00 | 0.000405 | 0.000401 | 0.000096 |
| -3.75 | 0.000347 | 0.00036 | 0.000122 |
| -3.50 | 0.000264 | 0.000286 | 0.000141 |
| -3.25 | 0.000216 | 0.00022 | 0.000151 |
| -3.00 | 0.000213 | 0.000184 | 0.000165 |
| -2.75 | 0.000248 | 0.000175 | 0.000192 |
| -2.50 | 0.000324 | 0.000185 | 0.000242 |
| -2.25 | 0.000482 | 0.000212 | 0.000328 |
| -2.00 | 0.000851 | 0.000256 | 0.00048 |
| -1.75 | 0.00165 | 0.000317 | 0.000776 |
| -1.50 | 0.0029 | 0.000401 | 0.00142 |
| -1.25 | 0.00394 | 0.000525 | 0.00276 |
| -1.00 | 0.00405 | 0.000727 | 0.0049 |
| -0.75 | 0.0035 | 0.00111 | 0.00694 |
| -0.50 | 0.00299 | 0.00197 | 0.00744 |
| -0.25 | 0.00282 | 0.00383 | 0.0062 |
| +0.00 | 0.003 | 0.00706 | 0.0045 |
| +0.25 | 0.00356 | 0.0107 | 0.00345 |
| +0.50 | 0.00476 | 0.0127 | 0.00323 |
| +0.75 | 0.00656 | 0.0122 | 0.00353 |
| +1.00 | 0.00824 | 0.0106 | 0.00414 |
| +1.25 | 0.00925 | 0.00938 | 0.00491 |
| +1.50 | 0.00957 | 0.00853 | 0.00545 |
| +1.75 | 0.00911 | 0.00779 | 0.00528 |
| +2.00 | 0.00801 | 0.00708 | 0.00469 |
| +2.25 | 0.00685 | 0.00644 | 0.00443 |
| +2.50 | 0.00608 | 0.00584 | 0.00473 |
| +2.75 | 0.00583 | 0.00532 | 0.00535 |
| +3.00 | 0.00604 | 0.00521 | 0.00643 |
| +3.25 | 0.00669 | 0.00612 | 0.00866 |
| +3.50 | 0.00782 | 0.00834 | 0.012 |
| +3.75 | 0.00936 | 0.0112 | 0.015 |
| +4.00 | 0.011 | 0.0131 | 0.016 |
| +4.25 | 0.0124 | 0.0134 | 0.015 |
| +4.50 | 0.0134 | 0.0124 | 0.0129 |
| +4.75 | 0.0141 | 0.0113 | 0.0112 |
| +5.00 | 0.0143 | 0.0108 | 0.0108 |
| +5.25 | 0.0145 | 0.0112 | 0.0114 |
| +5.50 | 0.0149 | 0.0123 | 0.0124 |
| +5.75 | 0.0152 | 0.0134 | 0.0135 |
| +6.00 | 0.0153 | 0.0137 | 0.0146 |
| +6.25 | 0.015 | 0.0131 | 0.0155 |
| +6.50 | 0.0143 | 0.012 | 0.0159 |
| +6.75 | 0.0134 | 0.0108 | 0.016 |
| +7.00 | 0.0124 | 0.0101 | 0.0159 |
| +7.25 | 0.0116 | 0.01 | 0.015 |
| +7.50 | 0.0108 | 0.0105 | 0.0131 |
| +7.75 | 0.0101 | 0.0108 | 0.0108 |
| +8.00 | 0.0095 | 0.0107 | 0.00915 |
| +8.25 | 0.00902 | 0.0103 | 0.00796 |
| +8.50 | 0.00864 | 0.00996 | 0.00694 |
| +8.75 | 0.0084 | 0.00955 | 0.00622 |
| +9.00 | 0.00826 | 0.00891 | 0.00601 |
| +9.25 | 0.00815 | 0.00813 | 0.00615 |
| +9.50 | 0.00812 | 0.00758 | 0.00628 |
| +9.75 | 0.00821 | 0.00765 | 0.0064 |
| +10.00 | 0.00841 | 0.0085 | 0.00687 |
| +10.25 | 0.00872 | 0.00993 | 0.00783 |
| +10.50 | 0.00914 | 0.0112 | 0.00903 |
| +10.75 | 0.00963 | 0.0117 | 0.0104 |
| +11.00 | 0.0102 | 0.0115 | 0.0116 |
| +11.25 | 0.0106 | 0.011 | 0.012 |
| +11.50 | 0.0109 | 0.0106 | 0.0113 |
| +11.75 | 0.011 | 0.0102 | 0.00982 |
| +12.00 | 0.0108 | 0.00992 | 0.00831 |
| +12.25 | 0.0105 | 0.00997 | 0.00709 |
| +12.50 | 0.00994 | 0.0101 | 0.00624 |
| +12.75 | 0.00942 | 0.0101 | 0.00589 |
| +13.00 | 0.00885 | 0.0099 | 0.006 |
| +13.25 | 0.00821 | 0.00937 | 0.00629 |

| Element | Phase | Reference | Up to five most prominent maxima, in eV (height in Mb) | Misfit to the reference (%) | Shift that aligns them (eV) |
| --- | --- | --- | --- | --- | --- |
| Cl | TlPd2Cl5 (S1) | PdCl2 | +0.5 (0.0916), +9.6 (0.123) | 32.4 | shapes differ |
| Cl | PdCl2 | PdCl2 | +0.4 (0.143), +6.2 (0.147), +10.4 (0.158), +18.5 (0.0956) | the reference |  |
| Cl | Tl2PdCl4 | PdCl2 | -0.2 (0.0816), +3.7 (0.146), +10.5 (0.125), +17.5 (0.124) | 48.3 | shapes differ |
| Pd | TlPd2Cl5 (S1) | PdCl2 | -1.1 (0.00412), +1.5 (0.00957), +5.9 (0.0153), +11.7 (0.011) | 22.4 | shapes differ |
| Pd | PdCl2 | PdCl2 | +0.5 (0.0128), +4.1 (0.0135), +5.9 (0.0137), +7.8 (0.0108), +10.7 (0.0117) | the reference |  |
| Pd | Tl2PdCl4 | PdCl2 | -0.5 (0.0075), +1.5 (0.00548), +4.0 (0.016), +6.8 (0.016), +11.2 (0.012) | 34.8 | shapes differ |

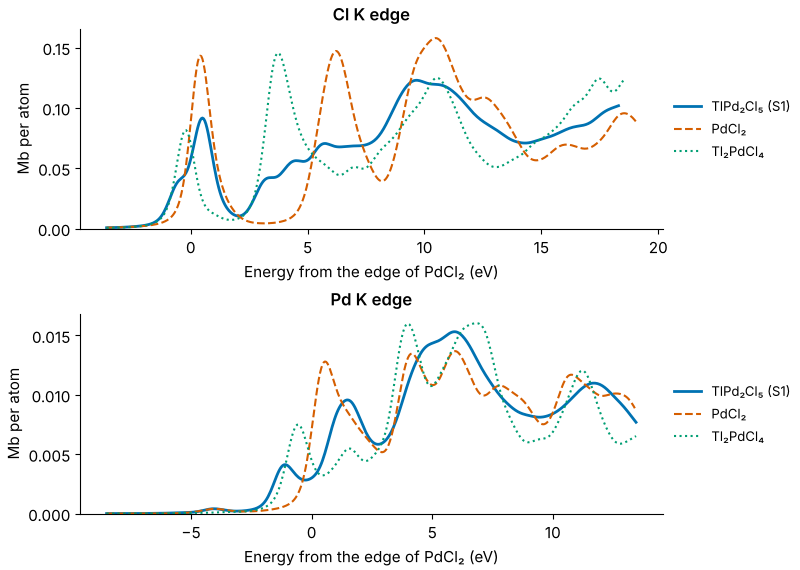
The K edges of a powder of TlPd2Cl5 (S1) and of its competing phases, with a whole core hole, in r²SCAN. Lines are broadened by a Gaussian of 0.7 eV and a Lorentzian of 0.4 eV. The hole's lifetime isn't included, and would blur a heavy element's edge much more.

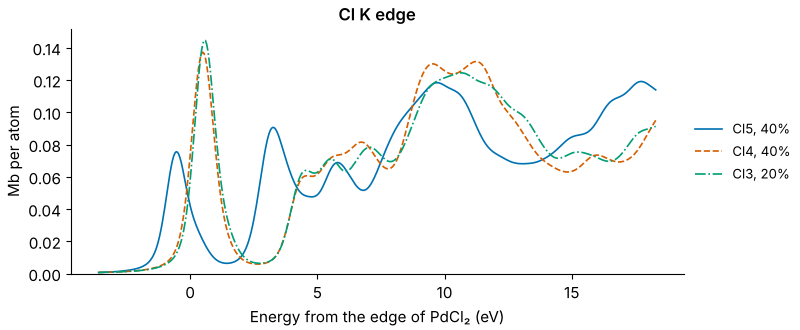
The K edges of single sites of TlPd2Cl5 (S1), each with the share of the element's atoms that it stands for.

Each is the whole time from the start to the converged result. Like runs can differ several times over from one machine to another.

```
```

## Surface energies, cleavage and equilibrium shape of TlPd₂Cl₅, polymorph S1

### Set-up

The slabs are cut from polymorph S1, as DFT relaxed it. Miller indices refer to the conventional P-1 cell with a = 6.436, b = 6.795 and c = 9.265 Å, α = 108.0°, β = 95.4° and γ = 95.7°.

A face's energy γ is what it costs to make a unit of its area, found from a slab with two faces: γ = (E_slab − N e_crystal)/2A, where the slab has N atoms and A is the area of one side. It sets which faces a crystal shows, where it cleaves, and how much small particles or thin films pay for their surface.

The many faces and cuts are ranked first in PET-MAD, an open machine-learned potential trained on r²SCAN, with the D3 dispersion correction added. D3 alone treats Pd as Ag. The faces tried are the lattice's densest planes and those whose planes of atoms lie furthest apart. Each is cut between every two planes of atoms, through a plane whose atoms can be shared between the two sides, and along the path that breaks the weakest bonds, which needn't be flat. Every slab has the crystal's own composition. The lowest cuts are relaxed with their middle held, first in their own symmetry and then after a random shake of 0.1 Å.

### The ranking in PET-MAD

| Face | Spacing of lattice planes (Å) | Widest empty space between planes of atoms (Å) | Faces of its kind, with their opposites |
| --- | --- | --- | --- |
| (001) | 8.73 | 1.77 | 2 |
| (010) | 6.40 | 1.07 | 2 |
| (100) | 6.35 | 1.18 | 2 |
| (0 1 −1) | 6.20 | 1.96 | 2 |
| (1 0 −1) | 5.49 | 1.47 | 2 |
| (1 −1 0) | 4.85 | 0.83 | 2 |
| (101) | 4.84 | 0.76 | 2 |
| (1 −1 1) | 4.52 | 0.77 | 2 |
| (011) | 4.52 | 0.62 | 2 |
| (1 1 −1) | 4.36 | 0.48 | 2 |
| (1 −2 2) | 2.83 | 1.68 | 2 |
| (121) | 2.38 | 1.53 | 2 |

For the cuts that were relaxed the program returned the following, with energies in J/m². Each relaxation has at most 90 steps, and a shake is kept only if it gains over 0.02 J/m² and 4%. A result is rejected if an atom moves over 3 Å, atoms come too close, the slab swells by 2.4 Å or its surface energy falls below −0.03 J/m², which may also drop a real reconstruction. Broken bonds are counted for one surface cell, whose area is given. A bond's cutoff is put in the widest gap among that pair's distances in the crystal, between 1.15 and 1.4 times the shortest, which gives 2.89 Å for Pd–Cl and 4.08 Å for Tl–Cl.

| Face | Atoms | Area (Å²) | Like sides | Broken bonds | Largest move (Å) | As cut | Relaxed | Shaken |
| --- | --- | --- | --- | --- | --- | --- | --- | --- |
| (0 1 −1) | 48 | 61.3 | yes | 6 Tl–Cl | 0.16 | 0.167 | 0.157 | 0.157 |
| (001) | 32 | 43.5 | yes | 6 Tl–Cl | 0.39 | 0.246 | 0.224 | 0.224 |
| (010) | 48 | 59.4 | yes | 8 Tl–Cl | 0.27 | 0.250 | 0.225 | 0.225 |
| (1 −2 2) | 80 | 134.4 | yes | 14 Tl–Cl, 2 Pd–Cl | 1.07 | 0.366 | 0.271 | 0.271 |
| (1 −1 1) | 48 | 84.1 | yes | 8 Tl–Cl, 2 Pd–Cl | 1.14 | 0.466 | 0.313 | 0.313 |
| (1 1 −1) | 64 | 87.3 | yes | 8 Tl–Cl, 2 Pd–Cl | 1.26 | 0.468 | 0.339 | 0.339 |
| (011) | 48 | 84.1 | yes | 14 Tl–Cl | 0.51 | 0.404 | 0.340 | 0.340 |
| (011) | 48 | 84.1 | no | 9 Tl–Cl, 4 Pd–Cl | 2.41 | 0.916 | 0.347 (cut to 40 steps, as more were rejected) | rejected |
| (1 −1 0) | 48 | 78.4 | yes | 10 Tl–Cl, 2 Pd–Cl | 1.28 | 0.533 | 0.350 | 0.350 |
| (1 −1 0) | 48 | 78.4 | yes | 2 Pd–Cl, 6 Tl–Cl | 1.43 | 0.480 | 0.352 | 0.353 |
| (1 −1 0) | 48 | 78.4 | yes | 8 Tl–Cl, 2 Pd–Cl | 2.95 | 0.530 | 0.355 | 0.355 |
| (1 0 −1) | 48 | 69.2 | yes | 8 Tl–Cl, 2 Pd–Cl | 1.26 | 0.550 | 0.370 | 0.370 |
| (1 1 −1) | 64 | 87.3 | yes | 6 Tl–Cl, 2 Pd–Cl | 0.69 | 0.437 | 0.373 | 0.373 |
| (1 −2 2) | 80 | 134.4 | yes | 20 Tl–Cl, 2 Pd–Cl | 2.08 | 0.441 | 0.378 (cut to 40 steps, as more were rejected) | rejected |
| (1 −1 0) | 48 | 78.4 | no | 8 Tl–Cl, 2 Pd–Cl | 1.33 | 0.506 | 0.382 | 0.382 |
| (010) | 48 | 59.4 | no | 7 Tl–Cl, 1 Pd–Cl | 0.36 | 0.439 | 0.390 | 0.390 |
| (1 −2 2) | 80 | 134.4 | no | 13 Tl–Cl, 4 Pd–Cl | 1.61 | 0.541 | 0.392 | 0.392 |
| (1 1 −1) | 64 | 87.3 | yes | 12 Tl–Cl, 8 Pd–Cl | 1.74 | 1.619 | 0.395 | 0.395 |
| (1 0 −1) | 48 | 69.2 | yes | 6 Tl–Cl, 2 Pd–Cl | 0.57 | 0.495 | 0.433 | 0.433 |
| (0 1 −1) | 48 | 61.3 | yes | 4 Pd–Cl, 4 Tl–Cl | 1.78 | 1.172 | 0.434 | 0.434 |
| (121) | 80 | 159.7 | yes | 28 Tl–Cl, 2 Pd–Cl | 1.58 | 0.551 | 0.437 | 0.437 |
| (1 1 −1) | 64 | 87.3 | no | 7 Tl–Cl, 2 Pd–Cl | 0.67 | 0.487 | 0.438 | 0.438 |
| (1 −2 2) | 80 | 134.4 | yes | 4 Pd–Cl, 10 Tl–Cl | 0.91 | 0.514 | 0.440 (cut to 15 steps, as more were rejected) | rejected |
| (100) | 48 | 59.9 | yes | 6 Tl–Cl, 2 Pd–Cl | 1.42 | 0.594 | 0.448 | 0.447 |
| (1 −1 1) | 48 | 84.1 | no | 3 Pd–Cl, 7 Tl–Cl | 1.81 | 0.627 | 0.449 | 0.449 |
| (100) | 48 | 59.9 | no | 5 Tl–Cl, 3 Pd–Cl | 2.45 | 0.798 | 0.451 | 0.451 |
| (0 1 −1) | 48 | 61.3 | no | 2 Pd–Cl, 6 Tl–Cl | 2.91 | 0.697 | 0.463 | 0.462 |
| (121) | 80 | 159.7 | yes | 26 Tl–Cl, 2 Pd–Cl | 0.78 | 0.518 | 0.464 (cut to 15 steps, as more were rejected) | rejected |
| (101) | 48 | 78.5 | yes | 6 Tl–Cl, 4 Pd–Cl | 1.85 | 0.890 | 0.466 | 0.466 |
| (101) | 48 | 78.5 | no | 7 Tl–Cl, 5 Pd–Cl | 2.98 | 0.964 | 0.476 | 0.476 |
| (1 0 −1) | 48 | 69.2 | yes | 4 Tl–Cl, 2 Pd–Cl | 0.29 | 0.528 | 0.477 | 0.477 |
| (1 −1 1) | 48 | 84.1 | yes | 14 Tl–Cl, 2 Pd–Cl | 2.12 | 0.583 | 0.487 (cut to 40 steps, as more were rejected) | rejected |
| (001) | 32 | 43.5 | no | 7 Tl–Cl, 1 Pd–Cl | 2.21 | 0.588 | 0.489 | 0.489 |
| (121) | 80 | 159.7 | no | 6 Pd–Cl, 19 Tl–Cl | 1.65 | 0.732 | 0.494 | 0.494 |
| (1 −1 1) | 48 | 84.1 | no | 6 Tl–Cl, 3 Pd–Cl | 0.95 | 0.592 | 0.506 (cut to 40 steps, as more were rejected) | rejected |
| (1 −1 0) | 48 | 78.4 | yes | 6 Pd–Cl, 4 Tl–Cl | 1.30 | 1.211 | 0.506 | 0.506 |
| (101) | 48 | 78.5 | yes | 12 Tl–Cl, 2 Pd–Cl | 1.95 | 0.652 | 0.508 | 0.507 |
| (0 1 −1) | 48 | 61.3 | no | 6 Tl–Cl, 3 Pd–Cl | 2.29 | 0.771 | 0.509 | 0.508 |
| (1 0 −1) | 48 | 69.2 | no | 7 Tl–Cl, 2 Pd–Cl | 1.27 | 0.574 | 0.510 | 0.510 |
| (1 1 −1) | 64 | 87.3 | no | 8 Tl–Cl, 3 Pd–Cl | 2.04 | 0.748 | 0.514 | 0.514 |
| (010) | 48 | 59.4 | no | 7 Tl–Cl, 1 Pd–Cl | 0.58 | 0.600 | 0.515 | 0.515 |
| (100) | 48 | 59.9 | yes | 4 Pd–Cl, 4 Tl–Cl | 2.15 | 1.106 | 0.520 | 0.520 |
| (1 −2 2) | 80 | 134.4 | yes | 8 Pd–Cl, 14 Tl–Cl | 1.71 | 1.175 | 0.539 | 0.539 |
| (121) | 80 | 159.7 | no | 6 Pd–Cl, 18 Tl–Cl | 2.08 | 0.709 | 0.541 (cut to 40 steps, as more were rejected) | rejected |
| (100) | 48 | 59.9 | yes | 8 Tl–Cl, 2 Pd–Cl | 1.01 | 0.670 | 0.572 (cut to 40 steps, as more were rejected) | rejected |
| (011) | 48 | 84.1 | no | 5 Pd–Cl, 6 Tl–Cl | 2.66 | 0.909 | 0.584 | 0.584 |
| (100) | 48 | 59.9 | no | 5 Tl–Cl, 3 Pd–Cl | 2.69 | 0.834 | 0.588 | 0.588 |
| (121) | 80 | 159.7 | yes | 6 Pd–Cl, 18 Tl–Cl | 0.95 | 0.752 | 0.619 (cut to 15 steps, as more were rejected) | rejected |
| (011) | 48 | 84.1 | no | 7 Tl–Cl, 3 Pd–Cl | 1.99 | 0.756 | 0.632 | 0.632 |
| (011) | 48 | 84.1 | yes | 6 Tl–Cl, 4 Pd–Cl | 1.48 | 0.925 | 0.650 (cut to 15 steps, as more were rejected) | rejected |
| (001) | 32 | 43.5 | yes | 2 Pd–Cl | 0.22 | 0.694 | 0.652 | 0.652 |
| (101) | 48 | 78.5 | yes | 8 Tl–Cl, 6 Pd–Cl | 2.50 | 1.156 | 0.670 (cut to 40 steps, as more were rejected) | rejected |
| (1 −1 1) | 48 | 84.1 | yes | 4 Pd–Cl, 8 Tl–Cl | 0.55 | 0.749 | 0.682 | 0.682 |
| (101) | 48 | 78.5 | yes | 14 Tl–Cl, 2 Pd–Cl | 0.86 | 0.758 | 0.691 (cut to 15 steps, as more were rejected) | rejected |
| (010) | 48 | 59.4 | yes | 4 Tl–Cl, 6 Pd–Cl | 2.12 | 1.404 | 0.742 | 0.742 |
| (001) | 32 | 43.5 | no | 2 Pd–Cl, 1 Tl–Cl | 0.32 | 0.812 | 0.749 | 0.747 |

A face's best cut is its lowest, though a tie within 5% goes to one with like sides, and then to the one with fewest atoms.

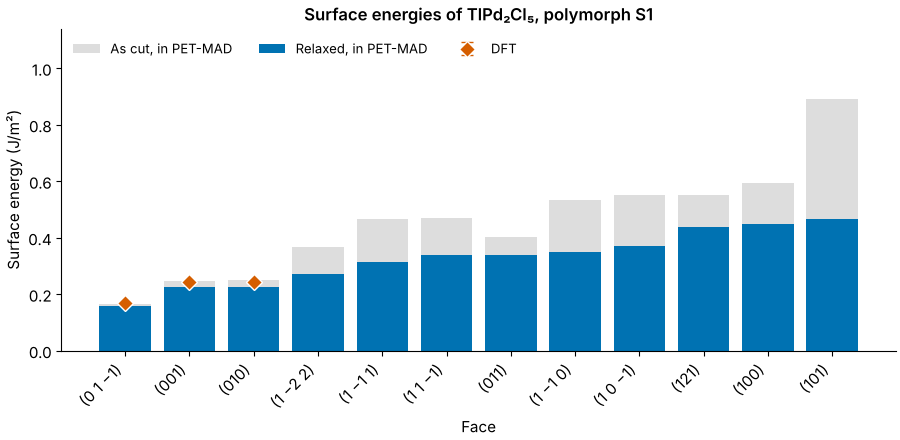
The energy of each face's best cut, before and after relaxing in PET-MAD, and in DFT for the faces that were run there, with their numerical errors where those are larger than the markers.

### The equilibrium shape

By Wulff's construction, the shape of least surface energy for its volume has each face at a distance from the centre in proportion to its γ. A face whose plane lies outside the others' doesn't appear. Where a slab's sides differ, both get their mean energy.

| Face | γ (J/m²) | Share of the area |
| --- | --- | --- |
| (0 1 −1) | 0.157 | 32% |
| (001) | 0.224 | 24% |
| (010) | 0.225 | 14% |
| (1 −2 2) | 0.271 | none |
| (1 −1 1) | 0.313 | 10% |
| (1 1 −1) | 0.339 | 6% |
| (011) | 0.340 | none |
| (1 −1 0) | 0.350 | 4% |
| (1 0 −1) | 0.370 | 8% |
| (121) | 0.437 | none |
| (100) | 0.448 | 1% |
| (101) | 0.466 | none |

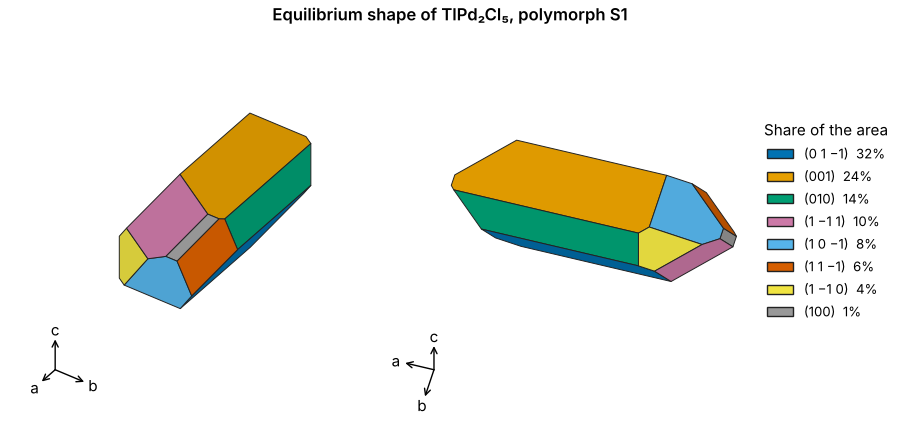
The equilibrium shape by Wulff's construction from PET-MAD's surface energies, seen from two directions. Faces that symmetry makes equal share a colour with their opposites, and the arrows are the cell's edges.

The mean over the area is Σ share × γ = 0.237 J/m², and the faces' spread about it is 32% of that. With the distances in units of γ, the shape has an area of 1.268 and a volume of 0.1003, so its shape factor A/V^(2/3) is 5.87, against (36π)^(1/3) = 4.84 for a sphere. The crystal has 23.75 Å³ an atom, so a particle whose volume is that of a cube of side L has a surface energy per atom of 14.81 meV/Å² × 5.87 × 23.75 Å³/L, which is 41 meV for 5 nm, 10 meV for 20 nm and 2 meV for 100 nm.

### Slabs in DFT

The faces (0 1 −1), (010) and (001) are calculated in r²SCAN+rVV10, in VASP with a 600 eV cutoff. Each run starts from PET-MAD's slab. After each DFT point, the next geometry is the least of PET-MAD's energy with its slope corrected to DFT's forces, within 0.2 Å.

#### The (0 1 −1) face

The slab has 48 atoms in 3 repeats of the crystal, and as cut is 16.6 Å thick between its outermost atoms, with 14.4 Å of vacuum. Its surface cell is 6.436 by 9.648 Å at 80.8°, with an area of 61.29 Å², and its k-mesh is 4×3×1. The cut breaks 6 Tl–Cl bonds in each surface cell. For speed the projectors are applied in real space, here and in the crystal's run. A symmetry turns one side into the other, so the slab has no dipole. The 16 atoms nearest the middle are held.

The crystal itself is calculated first, in a cell with the same surface vectors and a 4×3×4 mesh, so that errors of the mesh cancel. VASP printed:

```
  FREE ENERGIE OF THE ION-ELECTRON SYSTEM (eV)
  ---------------------------------------------------
  free  energy   TOTEN  =      -260.23568483 eV

  energy  without entropy=     -260.23568483  energy(sigma->0) =     -260.23568483

 POSITION                                       TOTAL-FORCE (eV/Angst)
 -----------------------------------------------------------------------------------
      5.93331      3.87365      4.57974         0.014229     -0.006982     -0.001282
      4.89738      0.73825      4.40803         0.005912      0.012145      0.007005
      2.52225      2.81280      5.22328        -0.003368     -0.004292     -0.008662
      4.53372      1.73636      1.19913         0.001125      0.000484     -0.000875
      1.57609      7.08554      1.62137        -0.014229      0.006982      0.001282
      1.42744     -0.30055      5.00198        -0.001125     -0.000484      0.000875
      2.46355      3.99825      2.18740         0.000119     -0.003822     -0.001723
      5.04586      6.96094      4.01371        -0.000119      0.003822      0.001723
      1.06378      0.69756      1.79308        -0.005912     -0.012145     -0.007005
      4.98715      8.14639      0.97783         0.003368      0.004292      0.008662
      2.38234     -0.84167      2.95866        -0.009749      0.009177     -0.008357
      3.57882      2.27748      3.24245         0.009749     -0.009177      0.008357
      0.47356      1.80786      4.79667         0.000641     -0.005101     -0.007208
      5.48759     -0.37206      1.40444        -0.000641      0.005101      0.007208
      5.65291      4.93136      1.52284         0.002626     -0.001583     -0.001781
      1.85649      6.02783      4.67827        -0.002626      0.001583      0.001781
 -----------------------------------------------------------------------------------
    total drift:                                0.000407      0.001209     -0.000545
```

Its 16 atoms have −260.2357 eV, or −16.26473 eV each, and its largest force is 0.016 eV/Å. Those leftover forces are taken off the slab's, and the work that they do is added back to its energy, so that only the face moves the atoms.

The slab's point 1:

```
       N       E                     dE             d eps       ncg     rms          rms(c)
DAV:   1    -0.779359273677E+03   -0.77936E+03   -0.89659E+00  4912   0.120E+01    0.412E+00
DAV:   2    -0.779385791827E+03   -0.26518E-01   -0.85429E-01  8224   0.464E+00    0.409E+00
DAV:   3    -0.779388102689E+03   -0.23109E-02   -0.45538E-02  7152   0.828E-01    0.375E+00
DAV:   4    -0.779391720526E+03   -0.36178E-02   -0.51394E-02  6976   0.991E-01    0.138E+00
DAV:   5    -0.779396289301E+03   -0.45688E-02   -0.21074E-02  7512   0.543E-01    0.318E-01
DAV:   6    -0.779395492240E+03    0.79706E-03   -0.33116E-03  7360   0.249E-01    0.187E-01
DAV:   7    -0.779395360148E+03    0.13209E-03   -0.14102E-03  6224   0.120E-01    0.793E-02
DAV:   8    -0.779395430183E+03   -0.70035E-04   -0.33785E-04  7264   0.725E-02    0.480E-02
DAV:   9    -0.779395457954E+03   -0.27771E-04   -0.19908E-05  2824   0.290E-02    0.302E-02
DAV:  10    -0.779395501404E+03   -0.43449E-04   -0.21941E-05  2880   0.304E-02    0.937E-03
DAV:  11    -0.779395504848E+03   -0.34440E-05   -0.18512E-05  3072   0.249E-02
   1 F= -.77939550E+03 E0= -.77939550E+03  d E =-.256003E-25

  FREE ENERGIE OF THE ION-ELECTRON SYSTEM (eV)
  ---------------------------------------------------
  free  energy   TOTEN  =      -779.39550485 eV

  energy  without entropy=     -779.39550485  energy(sigma->0) =     -779.39550485

 POSITION                                       TOTAL-FORCE (eV/Angst)
 -----------------------------------------------------------------------------------
      4.96450      8.12093      7.06499         0.021838      0.033564      0.067401
      4.48719      1.71097      7.34960         0.013745     -0.016157      0.038480
      1.53642      7.04074      7.69830        -0.028182      0.024901     -0.008772
      1.03522      0.65780      7.90970        -0.013458     -0.032586      0.008660
      2.45626      4.00920      8.37955         0.028936     -0.028118      0.005188
      5.05077      6.95851     10.14610        -0.001121     -0.017136      0.029732
      4.91317      0.74378     10.56609         0.000171      0.018930      0.028016
      5.94953      3.88387     10.80199        -0.002965     -0.021251      0.032658
      2.99583      9.22128     11.11940        -0.006459      0.004736      0.032927
      2.53937      2.81192     11.40838        -0.008550     -0.008713      0.002546
      4.31285      5.45053     13.40111         0.006326      0.011591     -0.017775
      5.40766      8.56388     13.62240        -0.008569      0.010958     -0.032496
      0.90179      4.38968     14.04465        -0.006043      0.001242     -0.008495
      1.93772      7.52508     14.21636        -0.001433     -0.003016     -0.030460
      1.78924      1.30239     14.61068         0.003965      0.000692     -0.016549
      4.37155      4.26508     16.43698        -0.003965     -0.000692      0.016549
      5.77132      7.56577     16.83131         0.001433      0.003016      0.030460
      5.25901      1.17779     17.00301         0.006043     -0.001242      0.008495
      2.30138      6.52697     17.42526         0.008569     -0.010958      0.032496
      1.84795      0.11694     17.64655        -0.006326     -0.011591      0.017775
      3.62143      2.75555     19.63929         0.008550      0.008713     -0.002546
      4.71321      5.86957     19.92827         0.006459     -0.004736     -0.032927
      6.64709      1.68360     20.24567         0.002965      0.021251     -0.032658
      1.24763      4.82369     20.48158        -0.000171     -0.018930     -0.028016
      2.65828      8.13235     20.90156         0.001121      0.017136     -0.029732
      3.70453      1.55827     22.66812        -0.028936      0.028118     -0.005188
      5.12557      4.90967     23.13797         0.013458      0.032586     -0.008660
      6.17262      8.05012     23.34936         0.028182     -0.024901      0.008772
      1.67361      3.85650     23.69806        -0.013745      0.016157     -0.038480
      2.74454      6.96992     23.98267        -0.021838     -0.033564     -0.067401
      7.00335      9.11380      7.53797        -0.031368      0.005904      0.025948
      3.91334      8.65577      9.06233        -0.002221      0.034895     -0.063105
      3.57599      2.27792      9.41603         0.012865     -0.023061     -0.046867
      0.49072      1.81021     10.96196         0.000024     -0.021284     -0.030154
      6.36154      6.45546     13.82772         0.005062      0.002241      0.005249
      3.25628      5.98585     15.38194        -0.011419      0.012851     -0.009523
      4.45276      9.10500     15.66573         0.011419     -0.012851      0.009523
      7.78333      8.63539     17.21995        -0.005062     -0.002241     -0.005249
      5.67008      3.75726     20.08570        -0.000024      0.021284      0.030154
      2.58481      3.28955     21.63163        -0.012865      0.023061      0.046867
      3.79570      6.43509     21.98534         0.002221     -0.034895      0.063105
      7.14152      5.97706     23.50970         0.031368     -0.005904     -0.025948
      5.64597      4.90277      7.85812         0.000013      0.026280      0.020989
      1.86469      6.05123     10.86074         0.008745      0.011385     -0.031598
      4.97861      2.23550     13.94612         0.004944     -0.007428     -0.016627
      1.18219      3.33197     17.10154        -0.004944      0.007428      0.016627
      5.84435      9.03962     20.18692        -0.008745     -0.011385      0.031598
      0.51483      0.66470     23.18954        -0.000013     -0.026280     -0.020989
 -----------------------------------------------------------------------------------
    total drift:                                0.000698     -0.000767     -0.000440
```

The slab's point 2, which is its lowest:

```
       N       E                     dE             d eps       ncg     rms          rms(c)
DAV:   1    -0.775407421118E+03   -0.77541E+03   -0.27028E+02  7312   0.675E+01    0.124E+01
DAV:   2    -0.779072477380E+03   -0.36651E+01   -0.34367E+01  5648   0.154E+01    0.221E+00
DAV:   3    -0.779404131904E+03   -0.33165E+00   -0.30758E+00  7896   0.588E+00    0.237E+00
DAV:   4    -0.779409745076E+03   -0.56132E-02   -0.13166E-01  6960   0.147E+00    0.217E+00
DAV:   5    -0.779401219635E+03    0.85254E-02   -0.25243E-02  7560   0.774E-01    0.139E+00
DAV:   6    -0.779408081621E+03   -0.68620E-02   -0.65750E-02  6928   0.113E+00    0.413E-01
DAV:   7    -0.779406270424E+03    0.18112E-02   -0.21514E-02  6992   0.572E-01    0.339E-01
DAV:   8    -0.779406615718E+03   -0.34529E-03   -0.21532E-03  6368   0.196E-01    0.286E-01
DAV:   9    -0.779406204768E+03    0.41095E-03   -0.61179E-04  6544   0.973E-02    0.211E-01
DAV:  10    -0.779405941966E+03    0.26280E-03   -0.18567E-03  6736   0.172E-01    0.371E-02
DAV:  11    -0.779405978961E+03   -0.36994E-04   -0.43576E-04  6632   0.640E-02    0.338E-02
DAV:  12    -0.779405978141E+03    0.82015E-06   -0.21019E-05  3064   0.246E-02
   1 F= -.77940598E+03 E0= -.77940598E+03  d E =-.245187E-18

  FREE ENERGIE OF THE ION-ELECTRON SYSTEM (eV)
  ---------------------------------------------------
  free  energy   TOTEN  =      -779.40597814 eV

  energy  without entropy=     -779.40597814  energy(sigma->0) =     -779.40597814

 POSITION                                       TOTAL-FORCE (eV/Angst)
 -----------------------------------------------------------------------------------
      4.97207      8.12954      7.11077         0.001997      0.000171      0.009374
      4.50798      1.70939      7.38257         0.002637     -0.001332      0.002834
      1.54227      7.03759      7.70081        -0.011750      0.007180      0.010062
      1.04297      0.65357      7.94320        -0.006954     -0.009252     -0.000953
      2.46012      3.99413      8.38430         0.004383     -0.005020      0.003619
      5.05317      6.96083     10.19262         0.000298      0.003211     -0.004246
      4.89852      0.73664     10.59902         0.009402      0.012358      0.004077
      5.93386      3.87496     10.83312         0.012813     -0.009231     -0.006296
      2.98449      9.21772     11.15375        -0.003703     -0.000126      0.000403
      2.52497      2.80804     11.41892        -0.002803     -0.009214     -0.011761
      4.31285      5.45053     13.40111        -0.002636      0.013082      0.001640
      5.40766      8.56388     13.62240        -0.005582      0.005456     -0.016464
      0.90179      4.38968     14.04465        -0.005250      0.009143      0.001152
      1.93772      7.52508     14.21636        -0.004182     -0.011591     -0.026881
      1.78924      1.30239     14.61068         0.002844     -0.001703     -0.010657
      4.37155      4.26508     16.43698        -0.002844      0.001703      0.010657
      5.77132      7.56577     16.83131         0.004182      0.011591      0.026881
      5.25901      1.17779     17.00301         0.005250     -0.009143     -0.001152
      2.30138      6.52697     17.42526         0.005582     -0.005456      0.016464
      1.84795      0.11694     17.64655         0.002636     -0.013082     -0.001640
      3.63583      2.75943     19.62874         0.002803      0.009214      0.011761
      4.72455      5.87313     19.89392         0.003703      0.000126     -0.000403
      6.66276      1.69251     20.21454        -0.012813      0.009231      0.006296
      1.26228      4.83083     20.44864        -0.009402     -0.012358     -0.004077
      2.65587      8.13002     20.85504        -0.000298     -0.003211      0.004246
      3.70068      1.57334     22.66337        -0.004383      0.005020     -0.003619
      5.11783      4.91390     23.10447         0.006954      0.009252      0.000953
      6.16677      8.05326     23.34685         0.011750     -0.007180     -0.010062
      1.65281      3.85808     23.66510        -0.002637      0.001332     -0.002834
      2.73697      6.96132     23.93690        -0.001997     -0.000171     -0.009374
      7.01215      9.11283      7.57176        -0.000242      0.006338     -0.003064
      3.91745      8.65879      9.10105        -0.013534      0.004902     -0.016465
      3.57177      2.26744      9.43292         0.014123     -0.001913      0.008560
      0.47767      1.80267     10.98148         0.003569      0.001603     -0.009487
      6.36154      6.45546     13.82772         0.008331     -0.000383      0.006801
      3.25628      5.98585     15.38194        -0.012585      0.011993     -0.011850
      4.45276      9.10500     15.66573         0.012585     -0.011993      0.011850
      7.78333      8.63539     17.21995        -0.008331      0.000383     -0.006801
      5.68313      3.76480     20.06619        -0.003569     -0.001603      0.009487
      2.58903      3.30003     21.61474        -0.014123      0.001913     -0.008560
      3.79159      6.43207     21.94661         0.013534     -0.004902      0.016465
      7.13271      5.97802     23.47591         0.000242     -0.006338      0.003064
      5.63213      4.92553      7.89993         0.001347     -0.000938      0.007757
      1.87436      6.04900     10.84341        -0.000527     -0.000082      0.001216
      4.97861      2.23550     13.94612         0.002442     -0.005366     -0.003036
      1.18219      3.33197     17.10154        -0.002442      0.005366      0.003036
      5.83468      9.04185     20.20426         0.000527      0.000082     -0.001216
      0.52866      0.64194     23.14773        -0.001347      0.000938     -0.007757
 -----------------------------------------------------------------------------------
    total drift:                               -0.000875     -0.000454     -0.000514
```

For each point the relaxation's driver returned the following. Its force is the largest on a free atom, after the crystal's are taken off.

| Point | Energy (eV) | Work added back (eV) | Largest force (eV/Å) | Surface energy (J/m²) | Expected further fall (J/m²) | Electronic cycles |
| --- | --- | --- | --- | --- | --- | --- |
| 1 | −779.3955 | −0.0003 | 0.069 | 0.1714 | 0.0013 | 11 |
| 2 | −779.4060 | −0.0005 | 0.010 | 0.1700 | 0.0000 | 12 |

At the lowest point, γ = (E_slab + W − N e_crystal)/2A = (−779.4060 + (−0.0005) − 48 × (−16.26473))/(2 × 61.29) = 0.01061 eV/Å², or 0.170 J/m². PET-MAD gave 0.157. The largest force on a held atom is 0.03 eV/Å. The relaxation ends here, since the forces on free atoms are under 0.04 eV/Å.

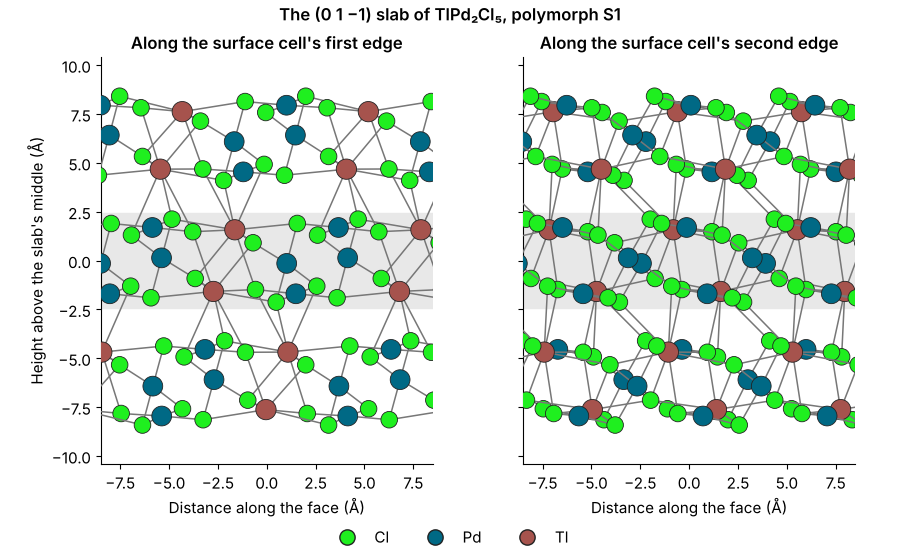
The (0 1 −1) slab at its lowest point in DFT, seen edge on from two directions, with vacuum above and below. The grey band spans the atoms that were held where the crystal has them.

To test the thickness, the same cut is relaxed in PET-MAD with more repeats and a deeper skin of free atoms, in the cut's own symmetry. It returned:

| Atoms | Thickness (Å) | Energy (eV) | Crystal's energy per atom (eV) | γ (J/m²) |
| --- | --- | --- | --- | --- |
| 48 | 16.65 | −165.7705 | −3.478528 | 0.1567 |
| 64 | 22.85 | −221.4273 | −3.478528 | 0.1567 |
| 80 | 29.05 | −277.0858 | −3.478528 | 0.1564 |

Once relaxed it has Cl and Pd outermost. The atom that moved most is Tl 48, by 0.16 Å. The atoms are numbered in the order of VASP's output. In the table x and y lie in the face and z is the height above the slab's middle, all in Å. The move is from the atom's place in the crystal, and a positive outward move is away from the middle. Neighbours are counted out to the bonds' cutoffs.

| Atom | x | y | z | Move | Outward | Neighbours in the crystal, as cut and relaxed |
| --- | --- | --- | --- | --- | --- | --- |
| Cl 1 | 4.972 | 8.130 | −8.413 | 0.092 | +0.089 | 4, 3, 3 |
| Cl 2 | 4.508 | 1.709 | −8.141 | 0.054 | +0.039 | 3, 3, 3 |
| Cl 3 | 1.542 | 7.038 | −7.823 | 0.154 | +0.143 | 4, 3, 3 |
| Cl 4 | 1.043 | 0.654 | −7.581 | 0.087 | +0.072 | 3, 2, 2 |
| Cl 5 | 2.460 | 3.994 | −7.140 | 0.026 | +0.025 | 4, 4, 4 |
| Cl 6 | 5.053 | 6.961 | −5.331 | 0.044 | +0.043 | 4, 4, 4 |
| Cl 7 | 4.899 | 0.737 | −4.925 | 0.031 | +0.031 | 3, 3, 3 |
| Cl 8 | 5.934 | 3.875 | −4.691 | 0.031 | −0.031 | 4, 4, 4 |
| Cl 9 | 2.984 | 9.218 | −4.370 | 0.071 | +0.070 | 3, 3, 3 |
| Cl 10 | 2.525 | 2.808 | −4.105 | 0.027 | +0.027 | 4, 4, 4 |
| Cl 11 | 4.313 | 5.451 | −2.123 | held |  | 4, 4, 4 |
| Cl 12 | 5.408 | 8.564 | −1.901 | held |  | 3, 3, 3 |
| Cl 13 | 0.902 | 4.390 | −1.479 | held |  | 4, 4, 4 |
| Cl 14 | 1.938 | 7.525 | −1.307 | held |  | 3, 3, 3 |
| Cl 15 | 1.789 | 1.302 | −0.913 | held |  | 4, 4, 4 |
| Cl 16 | 4.372 | 4.265 | 0.913 | held |  | 4, 4, 4 |
| Cl 17 | 5.771 | 7.566 | 1.307 | held |  | 3, 3, 3 |
| Cl 18 | 5.259 | 1.178 | 1.479 | held |  | 4, 4, 4 |
| Cl 19 | 2.301 | 6.527 | 1.901 | held |  | 3, 3, 3 |
| Cl 20 | 1.848 | 0.117 | 2.123 | held |  | 4, 4, 4 |
| Cl 21 | 3.636 | 2.759 | 4.105 | 0.027 | +0.027 | 4, 4, 4 |
| Cl 22 | 4.725 | 5.873 | 4.370 | 0.071 | +0.070 | 3, 3, 3 |
| Cl 23 | 6.663 | 1.693 | 4.691 | 0.031 | −0.031 | 4, 4, 4 |
| Cl 24 | 1.262 | 4.831 | 4.925 | 0.031 | +0.031 | 3, 3, 3 |
| Cl 25 | 2.656 | 8.130 | 5.331 | 0.044 | +0.043 | 4, 4, 4 |
| Cl 26 | 3.701 | 1.573 | 7.140 | 0.026 | +0.025 | 4, 4, 4 |
| Cl 27 | 5.118 | 4.914 | 7.581 | 0.087 | +0.072 | 3, 2, 2 |
| Cl 28 | 6.167 | 8.053 | 7.823 | 0.154 | +0.143 | 4, 3, 3 |
| Cl 29 | 1.653 | 3.858 | 8.141 | 0.054 | +0.039 | 3, 3, 3 |
| Cl 30 | 2.737 | 6.961 | 8.413 | 0.092 | +0.089 | 4, 3, 3 |
| Pd 31 | 7.012 | 9.113 | −7.952 | 0.071 | +0.055 | 4, 4, 4 |
| Pd 32 | 3.917 | 8.659 | −6.423 | 0.084 | +0.080 | 4, 4, 4 |
| Pd 33 | 3.572 | 2.267 | −6.091 | 0.034 | +0.032 | 4, 4, 4 |
| Pd 34 | 0.478 | 1.803 | −4.542 | 0.038 | +0.037 | 4, 4, 4 |
| Pd 35 | 6.362 | 6.455 | −1.696 | held |  | 4, 4, 4 |
| Pd 36 | 3.256 | 5.986 | −0.142 | held |  | 4, 4, 4 |
| Pd 37 | 4.453 | 9.105 | 0.142 | held |  | 4, 4, 4 |
| Pd 38 | 7.783 | 8.635 | 1.696 | held |  | 4, 4, 4 |
| Pd 39 | 5.683 | 3.765 | 4.542 | 0.038 | +0.037 | 4, 4, 4 |
| Pd 40 | 2.589 | 3.300 | 6.091 | 0.034 | +0.032 | 4, 4, 4 |
| Pd 41 | 3.792 | 6.432 | 6.423 | 0.084 | +0.080 | 4, 4, 4 |
| Pd 42 | 7.133 | 5.978 | 7.952 | 0.071 | +0.055 | 4, 4, 4 |
| Tl 43 | 5.632 | 4.926 | −7.624 | 0.156 | −0.155 | 10, 7, 7 |
| Tl 44 | 1.874 | 6.049 | −4.680 | 0.063 | +0.057 | 10, 10, 10 |
| Tl 45 | 4.979 | 2.236 | −1.578 | held |  | 10, 10, 10 |
| Tl 46 | 1.182 | 3.332 | 1.578 | held |  | 10, 10, 10 |
| Tl 47 | 5.835 | 9.042 | 4.680 | 0.063 | +0.057 | 10, 10, 10 |
| Tl 48 | 0.529 | 0.642 | 7.624 | 0.156 | −0.155 | 10, 7, 7 |

These are the cut slab's bonds that have an atom within 2 Å of the outermost ones, with the same pairs of atoms after relaxing.

| Bond | Count | Mean and range as cut (Å) | Relaxed (Å) |
| --- | --- | --- | --- |
| Pd–Cl | 20 | 2.315 (2.30 to 2.34) | 2.315 (2.29 to 2.33) |
| Tl–Cl | 18 | 3.310 (3.20 to 3.44) | 3.285 (3.12 to 3.45) |

The surface stress f is the face's pull on the crystal along it. VASP printed these stresses for the slab's lowest point and then for the crystal, where a negative one is tension. x and y are those of the coordinates above, in which the surface cell's edges are (6.436, 0.000) and (1.548, 9.523) Å.

```
  Direction    XX          YY          ZZ          XY          YZ          ZX
  in kB      -1.60766    -1.79039    -1.86223     0.07077    -0.00605     0.05989

  Direction    XX          YY          ZZ          XY          YZ          ZX
  in kB      -1.97538    -1.68416    -1.84044    -0.04086    -0.22974     0.15072
```

With the slab's cell of 1902.9 Å³, and the 1140.2 Å³ that its atoms fill in the crystal, f = −0.01 (σ_slab V_slab − σ_crystal V_crystal)/2A in N/m. So f_xx = −0.01 × (−1.608 × 1902.9 − (−1.975) × 1140.2)/(2 × 61.29) = 0.07 N/m, and likewise f_yy = 0.12 and f_xy = −0.01. Its principal values are 0.06 and 0.12 N/m. A positive value means that the face would shrink, and each is the mean of the slab's two sides.

At point 1, one step from the lowest, the slab's stress was:

```
  Direction    XX          YY          ZZ          XY          YZ          ZX
  in kB      -2.31708    -2.51545    -2.61223     0.23838    -0.13399     0.05682
```

That step changes a principal value by at most 0.13 N/m.

The error bar of this face's principal stresses, in N/m, is 0.130 for the last step and 0.001 for the mesh, as tested on (001), which combine as √(0.130² + 0.001²) = 0.130. It leaves out the thickness and the held atoms.

By Tersoff and Hamann's rule, an STM's current follows the density of the states between the Fermi level and the bias, at the tip. The tip is set to follow the density that those states have on average 2.5 Å above the outermost atom, or 8 times their largest near 5 Å if that is more. From VASP's partial densities the program returned:

| States | Window on the slab's zero (eV) | Levels in it | Density followed (e/Å³) | Lowest and highest tip (Å) | Corrugation (Å) |
| --- | --- | --- | --- | --- | --- |
| filled | −1.74 to −1.23 | 78 | 3.81e−05 | 1.09 and 3.09 | 2.00 |
| empty | −0.09 to 0.42 | 44 | 3.65e−05 | 0.58 and 3.16 | 2.58 |

The tip is kept between −2.0 and 5 Å. An image that rests on few levels depends on the k-mesh. A crystal with a gap would have to be doped, or be a thin film on a conductor, to be imaged.

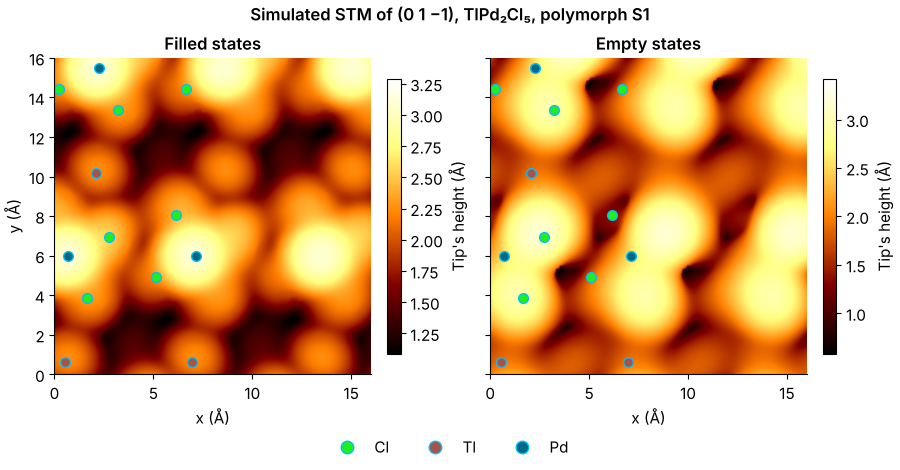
The (0 1 −1) slab's upper side in a simulated constant-current STM, from its filled and empty states within 0.5 eV of the gap. Heights are from the outermost atom, and the atoms within 1.2 Å of that are marked in the left half.

#### The (010) face

The slab has 48 atoms in 3 repeats of the crystal, and as cut is 18.6 Å thick between its outermost atoms, with 14.4 Å of vacuum. Its surface cell is 6.436 by 9.265 Å at 84.6°, with an area of 59.36 Å², and its k-mesh is 4×3×1. The cut breaks 8 Tl–Cl bonds in each surface cell. For speed the projectors are applied in real space, here and in the crystal's run. A symmetry turns one side into the other, so the slab has no dipole. The 18 atoms nearest the middle are held.

The crystal itself is calculated first, in a cell with the same surface vectors and a 4×3×4 mesh, so that errors of the mesh cancel. VASP printed:

```
  FREE ENERGIE OF THE ION-ELECTRON SYSTEM (eV)
  ---------------------------------------------------
  free  energy   TOTEN  =      -260.23558312 eV

  energy  without entropy=     -260.23558312  energy(sigma->0) =     -260.23558312

 POSITION                                       TOTAL-FORCE (eV/Angst)
 -----------------------------------------------------------------------------------
      5.05937      0.89250      0.53276         0.011466     -0.005479      0.003753
      4.89738      7.67936      2.51368         0.005607      0.012656     -0.002280
      2.52225      9.76316      1.72238        -0.006811     -0.009330     -0.002442
      3.85941      8.43436      5.87012         0.004222      0.000284     -0.000845
      0.02784      3.45470      2.58626        -0.011466      0.005479     -0.003753
      1.42744      7.30972      3.65178        -0.004222     -0.000284      0.000845
      1.78924     10.77318      5.08095         0.002752     -0.004309      0.001995
      3.49761      4.97091      4.44095        -0.002752      0.004309     -0.001995
      1.06378      5.89112      0.60533        -0.005607     -0.012656      0.002280
      3.43891      3.80732      1.39663         0.006811      0.009330      0.002442
      2.38234      5.53537      2.50302        -0.010976      0.001024     -0.014226
      3.57882      8.03511      0.61599         0.010976     -0.001024      0.014226
      6.90938      8.73244      2.08224        -0.000641     -0.009265     -0.000755
      5.48759      4.83804      1.03678         0.000641      0.009265      0.000755
      4.10467      1.79383      3.96165         0.004149     -0.003791     -0.000211
      0.30824      4.72698      5.56025        -0.004149      0.003791      0.000211
 -----------------------------------------------------------------------------------
    total drift:                                0.000337     -0.000228     -0.000961
```

Its 16 atoms have −260.2356 eV, or −16.26472 eV each, and its largest force is 0.018 eV/Å. Those leftover forces are taken off the slab's, and the work that they do is added back to its energy, so that only the face moves the atoms.

The slab's point 1:

```
       N       E                     dE             d eps       ncg     rms          rms(c)
DAV:   1    -0.778817644933E+03   -0.77882E+03   -0.90760E+00  4520   0.117E+01    0.401E+00
DAV:   2    -0.778877577637E+03   -0.59933E-01   -0.97522E-01  8232   0.461E+00    0.410E+00
DAV:   3    -0.778878690468E+03   -0.11128E-02   -0.37043E-02  7144   0.845E-01    0.379E+00
DAV:   4    -0.778884349835E+03   -0.56594E-02   -0.52889E-02  7136   0.995E-01    0.151E+00
DAV:   5    -0.778889435009E+03   -0.50852E-02   -0.17729E-02  7648   0.527E-01    0.355E-01
DAV:   6    -0.778888168768E+03    0.12662E-02   -0.48608E-03  7624   0.369E-01    0.222E-01
DAV:   7    -0.778888326740E+03   -0.15797E-03   -0.85199E-04  5984   0.127E-01    0.123E-01
DAV:   8    -0.778888307068E+03    0.19672E-04   -0.55623E-04  7112   0.869E-02    0.678E-02
DAV:   9    -0.778888345184E+03   -0.38115E-04   -0.53972E-05  3712   0.362E-02    0.348E-02
DAV:  10    -0.778888369410E+03   -0.24226E-04   -0.34296E-05  3296   0.224E-02    0.232E-02
DAV:  11    -0.778888367624E+03    0.17862E-05   -0.12512E-05  2864   0.279E-02
   1 F= -.77888837E+03 E0= -.77888837E+03  d E =-.157139E-25

  FREE ENERGIE OF THE ION-ELECTRON SYSTEM (eV)
  ---------------------------------------------------
  free  energy   TOTEN  =      -778.88836762 eV

  energy  without entropy=     -778.88836762  energy(sigma->0) =     -778.88836762

 POSITION                                       TOTAL-FORCE (eV/Angst)
 -----------------------------------------------------------------------------------
      0.95362      1.60978      7.13998         0.007508      0.022069      0.095136
      3.87547      8.45305      7.91421         0.030437     -0.020807      0.032302
      4.37461      3.07627      8.99587         0.016051      0.020501      0.042659
      6.84076      8.07664      9.09695         0.005714     -0.011888      0.006951
      2.77394      5.98915      9.87499         0.012326      0.013137      0.019862
      0.98765      2.71990     10.21595         0.001277     -0.016694      0.007436
      3.35555      0.62726     10.97596        -0.016384      0.028166      0.010556
      5.78754      5.65492     11.07656         0.001848     -0.011414     -0.014522
      6.31522      0.27090     12.13111         0.000757     -0.004226      0.019753
      2.82331      7.14451     12.96289        -0.047770      0.023311     -0.125422
      6.67682      3.72350     13.60288         0.001191      0.007041     -0.024780
      2.31117      1.38468     14.39206        -0.000645     -0.001149     -0.022512
      3.71077      5.23971     15.45758         0.014613      0.000560      0.010792
      5.27705      1.01505     15.53015        -0.000886     -0.016897     -0.004304
      2.09031      8.15453     16.32145         0.002361      0.004576      0.003047
      6.73552      4.88708     16.64720        -0.002361     -0.004576     -0.003047
      2.67484      2.80328     17.43850         0.000886      0.016897      0.004304
      5.11506      7.80190     17.51107        -0.014613     -0.000560     -0.010792
      5.64072      2.43365     18.57660         0.000645      0.001149      0.022512
      1.27507      0.09483     19.36577        -0.001191     -0.007041      0.024780
      6.00252      5.89710     20.00576         0.047770     -0.023311      0.125422
      1.63666      3.54743     20.83754        -0.000757      0.004226     -0.019753
      3.03829      7.38669     21.89210        -0.001848      0.011414      0.014522
      4.59633      3.19107     21.99269         0.016384     -0.028166     -0.010556
      0.52842      1.09843     22.75270        -0.001277      0.016694     -0.007436
      6.05189      7.05246     23.09366        -0.012326     -0.013137     -0.019862
      1.98507      4.96498     23.87171        -0.005714      0.011888     -0.006951
      3.57727      0.74206     23.97278        -0.016051     -0.020501     -0.042659
      4.95036      4.58856     25.05444        -0.030437      0.020807     -0.032302
      0.56244      2.20855     25.82867        -0.007508     -0.022069     -0.095136
      2.06721      1.02051      9.06212        -0.040643     -0.041752     -0.035316
      4.81648      7.03718      9.51375        -0.000209      0.063220     -0.002794
      5.36016      1.69176     10.55876         0.020399     -0.007054     -0.018678
      1.71551      7.71141     11.00197        -0.036713      0.014023     -0.053878
      1.35627      3.15904     15.54081         0.011350     -0.001341      0.012088
      4.13899      9.18525     15.96159        -0.002107      0.012930     -0.002649
      4.68684      3.85636     17.00706         0.002107     -0.012930      0.002649
      0.15979      0.65929     17.42784        -0.011350      0.001341     -0.012088
      0.67450      5.33020     21.96668         0.036713     -0.014023      0.053878
      2.59173      2.12657     22.40989        -0.020399      0.007054      0.018678
      4.00935      6.00443     23.45491         0.000209     -0.063220      0.002794
      5.88468      2.79782     23.90653         0.040643      0.041752      0.035316
      6.66725      4.51895      7.82896         0.022353     -0.068308      0.061352
      3.45085      3.98861     12.49091        -0.001674     -0.020097     -0.029189
      6.06976      6.90058     14.08219         0.007680      0.017750     -0.016315
      2.75607      6.14103     18.88646        -0.007680     -0.017750      0.016315
      5.37498      9.05300     20.47774         0.001674      0.020097      0.029189
      2.15857      8.52266     25.13969        -0.022353      0.068308     -0.061352
 -----------------------------------------------------------------------------------
    total drift:                               -0.000599     -0.001020     -0.000351
```

The slab's point 2, which is its lowest:

```
       N       E                     dE             d eps       ncg     rms          rms(c)
DAV:   1    -0.772457495503E+03   -0.77246E+03   -0.65213E+02  7248   0.861E+01    0.171E+01
DAV:   2    -0.778418232832E+03   -0.59607E+01   -0.55315E+01  5976   0.201E+01    0.336E+00
DAV:   3    -0.778908619470E+03   -0.49039E+00   -0.46312E+00  7688   0.702E+00    0.313E+00
DAV:   4    -0.778918979979E+03   -0.10361E-01   -0.21899E-01  7040   0.179E+00    0.287E+00
DAV:   5    -0.778904681390E+03    0.14299E-01   -0.47877E-02  7432   0.925E-01    0.186E+00
DAV:   6    -0.778914709014E+03   -0.10028E-01   -0.10206E-01  6872   0.119E+00    0.551E-01
DAV:   7    -0.778912435936E+03    0.22731E-02   -0.28541E-02  6896   0.616E-01    0.443E-01
DAV:   8    -0.778912871295E+03   -0.43536E-03   -0.32030E-03  7136   0.197E-01    0.357E-01
DAV:   9    -0.778912340310E+03    0.53098E-03   -0.11441E-03  6168   0.111E-01    0.223E-01
DAV:  10    -0.778912344179E+03   -0.38685E-05   -0.26321E-03  6664   0.176E-01    0.519E-02
DAV:  11    -0.778912397247E+03   -0.53069E-04   -0.53250E-04  5936   0.711E-02    0.349E-02
DAV:  12    -0.778912417745E+03   -0.20497E-04   -0.36828E-05  3608   0.260E-02    0.234E-02
DAV:  13    -0.778912490192E+03   -0.72447E-04   -0.48338E-05  3928   0.298E-02    0.177E-02
DAV:  14    -0.778912581464E+03   -0.91272E-04   -0.50082E-05  3904   0.254E-02    0.117E-02
DAV:  15    -0.778912597827E+03   -0.16363E-04   -0.12135E-05  3096   0.215E-02    0.629E-03
DAV:  16    -0.778912608421E+03   -0.10593E-04   -0.58308E-06  2856   0.132E-02
   1 F= -.77891261E+03 E0= -.77891261E+03  d E =-.127783E-20

  FREE ENERGIE OF THE ION-ELECTRON SYSTEM (eV)
  ---------------------------------------------------
  free  energy   TOTEN  =      -778.91260842 eV

  energy  without entropy=     -778.91260842  energy(sigma->0) =     -778.91260842

 POSITION                                       TOTAL-FORCE (eV/Angst)
 -----------------------------------------------------------------------------------
      0.91787      1.58955      7.20882         0.001574      0.009298      0.010973
      3.89233      8.46375      7.93540         0.002359      0.000505      0.004646
      4.36662      3.08905      9.06806         0.015389      0.001917      0.003848
      6.85350      8.08600      9.10059        -0.008996     -0.012532      0.006189
      2.79055      6.00091      9.88345         0.007091      0.009988      0.007331
      0.99263      2.69444     10.27814        -0.009375     -0.007341     -0.009387
      3.35554      0.61237     11.01539         0.003322      0.009590      0.001260
      5.80944      5.65385     11.07692        -0.011482      0.007559     -0.003022
      6.31114      0.25138     12.16179        -0.007330     -0.006341      0.005996
      2.82331      7.14451     12.96289        -0.023946      0.000587     -0.086749
      6.67682      3.72350     13.60288         0.000564      0.006690     -0.008936
      2.31117      1.38468     14.39206         0.001383      0.006074     -0.014024
      3.71077      5.23971     15.45758         0.013900     -0.005433      0.008995
      5.27705      1.01505     15.53015        -0.002973     -0.015581      0.001569
      2.09031      8.15453     16.32145         0.002752      0.005930      0.003070
      6.73552      4.88708     16.64720        -0.002752     -0.005930     -0.003070
      2.67484      2.80328     17.43850         0.002973      0.015581     -0.001569
      5.11506      7.80190     17.51107        -0.013900      0.005433     -0.008995
      5.64072      2.43365     18.57660        -0.001383     -0.006074      0.014024
      1.27507      0.09483     19.36577        -0.000564     -0.006690      0.008936
      6.00252      5.89710     20.00576         0.023946     -0.000587      0.086749
      1.64075      3.56695     20.80686         0.007330      0.006341     -0.005996
      3.01639      7.38776     21.89173         0.011482     -0.007559      0.003022
      4.59635      3.20596     21.95326        -0.003322     -0.009590     -0.001260
      0.52343      1.12390     22.69051         0.009375      0.007341      0.009387
      6.03528      7.04070     23.08520        -0.007091     -0.009988     -0.007331
      1.97232      4.95561     23.86806         0.008996      0.012532     -0.006189
      3.58527      0.72928     23.90060        -0.015389     -0.001917     -0.003848
      4.93350      4.57786     25.03325        -0.002359     -0.000505     -0.004646
      0.59819      2.22879     25.75983        -0.001574     -0.009298     -0.010973
      2.05855      0.99846      9.10705         0.012542      0.005350      0.016499
      4.83361      7.04916      9.52609         0.003573      0.005609      0.003478
      5.35721      1.68070     10.60402         0.001766     -0.006317      0.011562
      1.72016      7.71590     11.00586        -0.008822     -0.003084     -0.004534
      1.35627      3.15904     15.54081         0.012321      0.000795      0.012200
      4.13899      9.18525     15.96159        -0.000741      0.009643      0.000172
      4.68684      3.85636     17.00706         0.000741     -0.009643     -0.000172
      0.15979      0.65929     17.42784        -0.012321     -0.000795     -0.012200
      0.66985      5.32571     21.96280         0.008822      0.003084      0.004534
      2.59468      2.13763     22.36463        -0.001766      0.006317     -0.011562
      3.99222      5.99245     23.44256        -0.003573     -0.005609     -0.003478
      5.89334      2.81988     23.86160        -0.012542     -0.005350     -0.016499
      6.70834      4.48390      7.90632        -0.002557     -0.016604      0.025950
      3.45265      3.98238     12.47874         0.006631     -0.005764     -0.001919
      6.06976      6.90058     14.08219         0.001766      0.006311     -0.002247
      2.75607      6.14103     18.88646        -0.001766     -0.006311      0.002247
      5.37318      9.05923     20.48991        -0.006631      0.005764      0.001919
      2.11749      8.55771     25.06233         0.002557      0.016604     -0.025950
 -----------------------------------------------------------------------------------
    total drift:                               -0.000073     -0.001487     -0.000127
```

For each point the relaxation's driver returned the following. Its force is the largest on a free atom, after the crystal's are taken off.

| Point | Energy (eV) | Work added back (eV) | Largest force (eV/Å) | Surface energy (J/m²) | Expected further fall (J/m²) | Electronic cycles |
| --- | --- | --- | --- | --- | --- | --- |
| 1 | −778.8884 | −0.0023 | 0.097 | 0.2451 | 0.0027 | 11 |
| 2 | −778.9126 | −0.0015 | 0.032 | 0.2419 | 0.0002 | 16 |

At the lowest point, γ = (E_slab + W − N e_crystal)/2A = (−778.9126 + (−0.0015) − 48 × (−16.26472))/(2 × 59.36) = 0.01510 eV/Å², or 0.242 J/m². PET-MAD gave 0.225. The largest force on a held atom is 0.09 eV/Å. The relaxation ends here, since the forces on free atoms are under 0.04 eV/Å.

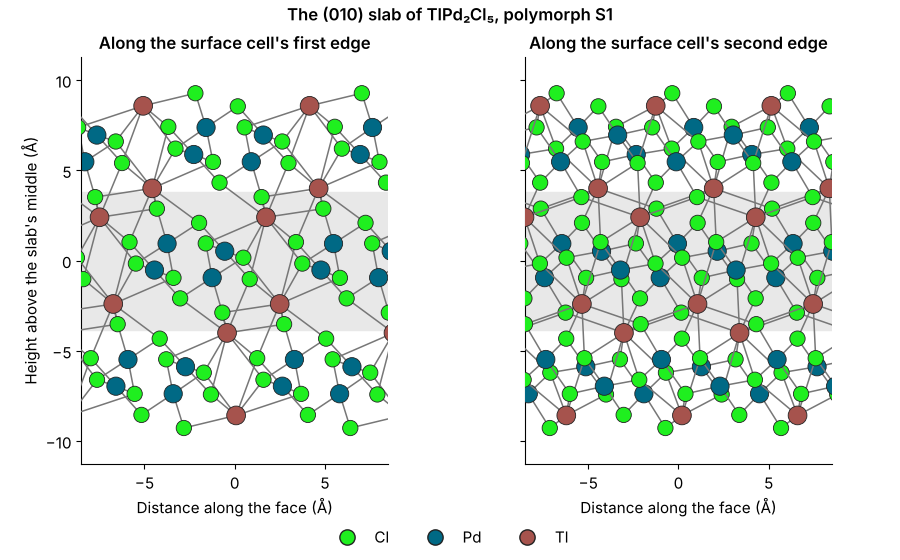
The (010) slab at its lowest point in DFT, seen edge on from two directions, with vacuum above and below. The grey band spans the atoms that were held where the crystal has them.

To test the thickness, the same cut is relaxed in PET-MAD with more repeats and a deeper skin of free atoms, in the cut's own symmetry. It returned:

| Atoms | Thickness (Å) | Energy (eV) | Crystal's energy per atom (eV) | γ (J/m²) |
| --- | --- | --- | --- | --- |
| 48 | 18.57 | −165.2777 | −3.478063 | 0.2253 |
| 64 | 24.97 | −220.9398 | −3.478063 | 0.2235 |
| 80 | 31.37 | −276.5931 | −3.478063 | 0.2229 |

Once relaxed it has Cl outermost. The atom that moved most is Tl 48, by 0.33 Å. The atoms are numbered in the order of VASP's output. In the table x and y lie in the face and z is the height above the slab's middle, all in Å. The move is from the atom's place in the crystal, and a positive outward move is away from the middle. Neighbours are counted out to the bonds' cutoffs.

| Atom | x | y | z | Move | Outward | Neighbours in the crystal, as cut and relaxed |
| --- | --- | --- | --- | --- | --- | --- |
| Cl 1 | 0.918 | 1.590 | −9.276 | 0.041 | −0.009 | 4, 2, 2 |
| Cl 2 | 3.892 | 8.464 | −8.549 | 0.070 | +0.054 | 3, 2, 2 |
| Cl 3 | 4.367 | 3.089 | −7.416 | 0.032 | −0.013 | 4, 3, 3 |
| Cl 4 | 6.854 | 8.086 | −7.384 | 0.044 | +0.027 | 3, 3, 3 |
| Cl 5 | 2.791 | 6.001 | −6.601 | 0.048 | +0.035 | 4, 4, 4 |
| Cl 6 | 0.993 | 2.694 | −6.206 | 0.043 | −0.034 | 4, 4, 4 |
| Cl 7 | 3.356 | 0.612 | −5.469 | 0.027 | +0.020 | 3, 3, 3 |
| Cl 8 | 5.809 | 5.654 | −5.407 | 0.045 | +0.031 | 4, 4, 4 |
| Cl 9 | 6.311 | 0.251 | −4.323 | 0.015 | +0.012 | 3, 3, 3 |
| Cl 10 | 2.823 | 7.145 | −3.521 | held |  | 4, 4, 4 |
| Cl 11 | 6.677 | 3.724 | −2.881 | held |  | 4, 4, 4 |
| Cl 12 | 2.311 | 1.385 | −2.092 | held |  | 3, 3, 3 |
| Cl 13 | 3.711 | 5.240 | −1.027 | held |  | 4, 4, 4 |
| Cl 14 | 5.277 | 1.015 | −0.954 | held |  | 3, 3, 3 |
| Cl 15 | 2.090 | 8.155 | −0.163 | held |  | 4, 4, 4 |
| Cl 16 | 6.736 | 4.887 | 0.163 | held |  | 4, 4, 4 |
| Cl 17 | 2.675 | 2.803 | 0.954 | held |  | 3, 3, 3 |
| Cl 18 | 5.115 | 7.802 | 1.027 | held |  | 4, 4, 4 |
| Cl 19 | 5.641 | 2.434 | 2.092 | held |  | 3, 3, 3 |
| Cl 20 | 1.275 | 0.095 | 2.881 | held |  | 4, 4, 4 |
| Cl 21 | 6.003 | 5.897 | 3.521 | held |  | 4, 4, 4 |
| Cl 22 | 1.641 | 3.567 | 4.323 | 0.015 | +0.012 | 3, 3, 3 |
| Cl 23 | 3.016 | 7.388 | 5.407 | 0.045 | +0.031 | 4, 4, 4 |
| Cl 24 | 4.596 | 3.206 | 5.469 | 0.027 | +0.020 | 3, 3, 3 |
| Cl 25 | 0.523 | 1.124 | 6.206 | 0.043 | −0.034 | 4, 4, 4 |
| Cl 26 | 6.035 | 7.041 | 6.601 | 0.048 | +0.035 | 4, 4, 4 |
| Cl 27 | 1.972 | 4.956 | 7.384 | 0.044 | +0.027 | 3, 3, 3 |
| Cl 28 | 3.585 | 0.729 | 7.416 | 0.032 | −0.013 | 4, 3, 3 |
| Cl 29 | 4.934 | 4.578 | 8.549 | 0.070 | +0.054 | 3, 2, 2 |
| Cl 30 | 0.598 | 2.229 | 9.276 | 0.041 | −0.009 | 4, 2, 2 |
| Pd 31 | 2.059 | 0.998 | −7.377 | 0.044 | +0.031 | 4, 4, 4 |
| Pd 32 | 4.834 | 7.049 | −6.958 | 0.054 | +0.033 | 4, 4, 4 |
| Pd 33 | 5.357 | 1.681 | −5.880 | 0.004 | 0.000 | 4, 4, 4 |
| Pd 34 | 1.720 | 7.716 | −5.478 | 0.024 | +0.019 | 4, 4, 4 |
| Pd 35 | 1.356 | 3.159 | −0.944 | held |  | 4, 4, 4 |
| Pd 36 | 4.139 | 9.185 | −0.523 | held |  | 4, 4, 4 |
| Pd 37 | 4.687 | 3.856 | 0.523 | held |  | 4, 4, 4 |
| Pd 38 | 0.160 | 0.659 | 0.944 | held |  | 4, 4, 4 |
| Pd 39 | 0.670 | 5.326 | 5.478 | 0.024 | +0.019 | 4, 4, 4 |
| Pd 40 | 2.595 | 2.138 | 5.880 | 0.004 | 0.000 | 4, 4, 4 |
| Pd 41 | 3.992 | 5.992 | 6.958 | 0.054 | +0.033 | 4, 4, 4 |
| Pd 42 | 5.893 | 2.820 | 7.377 | 0.044 | +0.031 | 4, 4, 4 |
| Tl 43 | 6.708 | 4.484 | −8.578 | 0.335 | −0.227 | 10, 6, 6 |
| Tl 44 | 3.453 | 3.982 | −4.006 | 0.027 | +0.005 | 10, 10, 10 |
| Tl 45 | 6.070 | 6.901 | −2.402 | held |  | 10, 10, 10 |
| Tl 46 | 2.756 | 6.141 | 2.402 | held |  | 10, 10, 10 |
| Tl 47 | 5.373 | 9.059 | 4.006 | 0.027 | +0.005 | 10, 10, 10 |
| Tl 48 | 2.117 | 8.558 | 8.578 | 0.335 | −0.227 | 10, 6, 6 |

These are the cut slab's bonds that have an atom within 2 Å of the outermost ones, with the same pairs of atoms after relaxing.

| Bond | Count | Mean and range as cut (Å) | Relaxed (Å) |
| --- | --- | --- | --- |
| Pd–Cl | 16 | 2.317 (2.30 to 2.34) | 2.319 (2.29 to 2.34) |
| Tl–Cl | 14 | 3.476 (3.20 to 3.67) | 3.364 (2.96 to 3.80) |

The surface stress f is the face's pull on the crystal along it. VASP printed these stresses for the slab's lowest point and then for the crystal, where a negative one is tension. x and y are those of the coordinates above, in which the surface cell's edges are (6.436, 0.000) and (0.874, 9.223) Å.

```
  Direction    XX          YY          ZZ          XY          YZ          ZX
  in kB      -0.77408    -2.08538    -1.79636     0.55385     0.02927    -0.07449

  Direction    XX          YY          ZZ          XY          YZ          ZX
  in kB      -2.00008    -1.97340    -1.53619     0.08862    -0.09737     0.12622
```

With the slab's cell of 1957.0 Å³, and the 1140.2 Å³ that its atoms fill in the crystal, f = −0.01 (σ_slab V_slab − σ_crystal V_crystal)/2A in N/m. So f_xx = −0.01 × (−0.774 × 1957.0 − (−2.000) × 1140.2)/(2 × 59.36) = −0.06 N/m, and likewise f_yy = 0.15 and f_xy = −0.08. Its principal values are −0.09 and 0.18 N/m. A positive value means that the face would shrink, and each is the mean of the slab's two sides.

At point 1, one step from the lowest, the slab's stress was:

```
  Direction    XX          YY          ZZ          XY          YZ          ZX
  in kB      -1.62023    -3.33839    -3.01125     0.73090     0.34215    -0.35358
```

That step changes a principal value by at most 0.22 N/m.

The error bar of this face's principal stresses, in N/m, is 0.217 for the last step and 0.001 for the mesh, as tested on (001), which combine as √(0.217² + 0.001²) = 0.217. It leaves out the thickness and the held atoms.

By Tersoff and Hamann's rule, an STM's current follows the density of the states between the Fermi level and the bias, at the tip. The tip is set to follow the density that those states have on average 2.5 Å above the outermost atom, or 8 times their largest near 5 Å if that is more. From VASP's partial densities the program returned:

| States | Window on the slab's zero (eV) | Levels in it | Density followed (e/Å³) | Lowest and highest tip (Å) | Corrugation (Å) |
| --- | --- | --- | --- | --- | --- |
| filled | −1.79 to −1.28 | 62 | 1.84e−05 | 0.38 and 2.96 | 2.58 |
| empty | −0.23 to 0.28 | 46 | 1.47e−05 | 0.89 and 3.26 | 2.37 |

The tip is kept between −2.0 and 5 Å. An image that rests on few levels depends on the k-mesh. A crystal with a gap would have to be doped, or be a thin film on a conductor, to be imaged.

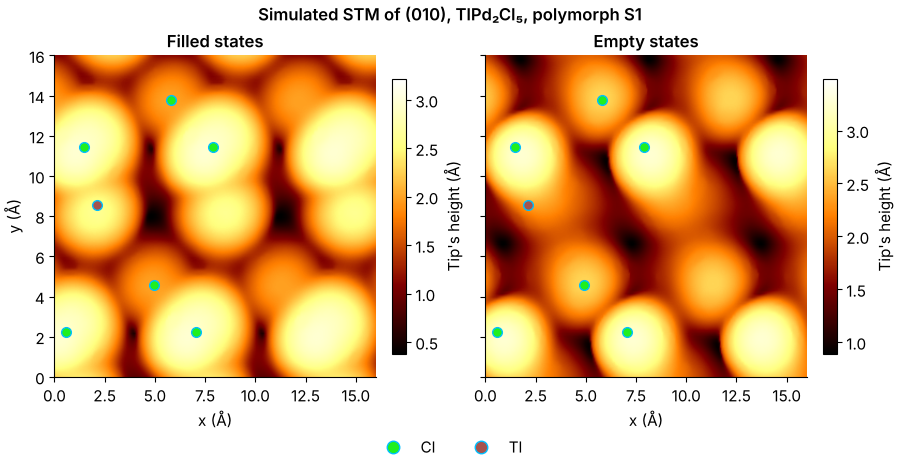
The (010) slab's upper side in a simulated constant-current STM, from its filled and empty states within 0.5 eV of the gap. Heights are from the outermost atom, and the atoms within 1.2 Å of that are marked in the left half.

#### The (001) face

The slab has 32 atoms in 2 repeats of the crystal, and as cut is 15.7 Å thick between its outermost atoms, with 14.4 Å of vacuum. Its surface cell is 6.436 by 6.795 Å at 95.7°, with an area of 43.52 Å², and its k-mesh is 4×4×1. The cut breaks 6 Tl–Cl bonds in each surface cell. A symmetry turns one side into the other, so the slab has no dipole. The 12 atoms nearest the middle are held.

The crystal itself is calculated first, in a cell with the same surface vectors and a 4×4×3 mesh, so that errors of the mesh cancel. VASP printed:

```
  FREE ENERGIE OF THE ION-ELECTRON SYSTEM (eV)
  ---------------------------------------------------
  free  energy   TOTEN  =      -260.22432295 eV

  energy  without entropy=     -260.22432295  energy(sigma->0) =     -260.22432295

 POSITION                                       TOTAL-FORCE (eV/Angst)
 -----------------------------------------------------------------------------------
      4.18543      2.41283      0.88305         0.013812      0.001679      0.006654
      3.14950      3.50541      3.82694         0.005884      0.001506     -0.012897
      0.77436      3.42596      1.59937        -0.003932     -0.005417      0.006660
      2.78583      0.16464      4.19095         0.001974     -0.001225     -0.000371
      4.71578      2.21610      7.85070        -0.013812     -0.001679     -0.006654
     -0.32044      4.46428      4.54280        -0.001974      0.001225      0.000371
      0.71566      0.16918      1.72258         0.000490      0.000120      0.003827
      2.42403     -2.30202      7.01117        -0.000490     -0.000120     -0.003827
     -0.68411      1.12351      4.90681        -0.005884     -0.001506      0.012897
      1.69103      1.20296      7.13438         0.003932      0.005417     -0.006660
      0.63446      2.80612      5.85371        -0.010187     -0.010978     -0.005620
      1.83093      1.82280      2.88004         0.010187      0.010978      0.005620
      5.16150      3.43538      2.69106         0.000787     -0.005263      0.007673
      3.73971      1.19354      6.04269        -0.000787      0.005263     -0.007673
      3.23073      5.94946      1.13180         0.002673     -0.001126      0.003039
     -0.76534     -1.32054      7.60195        -0.002673      0.001126     -0.003039
 -----------------------------------------------------------------------------------
    total drift:                                0.000531     -0.000120     -0.000040
```

Its 16 atoms have −260.2243 eV, or −16.26402 eV each, and its largest force is 0.016 eV/Å. Those leftover forces are taken off the slab's, and the work that they do is added back to its energy, so that only the face moves the atoms.

The slab's point 1:

```
       N       E                     dE             d eps       ncg     rms          rms(c)
DAV:   1    -0.519039680610E+03   -0.51904E+03   -0.60331E+00  4520   0.118E+01    0.334E+00
DAV:   2    -0.519064566677E+03   -0.24886E-01   -0.59107E-01  7960   0.468E+00    0.330E+00
DAV:   3    -0.519065871817E+03   -0.13051E-02   -0.27841E-02  7072   0.848E-01    0.300E+00
DAV:   4    -0.519068188687E+03   -0.23169E-02   -0.37398E-02  6720   0.102E+00    0.106E+00
DAV:   5    -0.519070836003E+03   -0.26473E-02   -0.12207E-02  7296   0.498E-01    0.296E-01
DAV:   6    -0.519070205983E+03    0.63002E-03   -0.20738E-03  7352   0.244E-01    0.193E-01
DAV:   7    -0.519070150222E+03    0.55760E-04   -0.83031E-04  5832   0.108E-01    0.752E-02
DAV:   8    -0.519070195852E+03   -0.45629E-04   -0.29401E-04  6752   0.824E-02    0.462E-02
DAV:   9    -0.519070223491E+03   -0.27639E-04   -0.24250E-05  3224   0.306E-02    0.227E-02
DAV:  10    -0.519070245775E+03   -0.22284E-04   -0.11075E-05  2864   0.232E-02    0.768E-03
DAV:  11    -0.519070255961E+03   -0.10186E-04   -0.70370E-06  2736   0.205E-02    0.512E-03
DAV:  12    -0.519070265422E+03   -0.94606E-05   -0.59232E-06  2784   0.158E-02
   1 F= -.51907027E+03 E0= -.51907027E+03  d E =-.180545E-86

  FREE ENERGIE OF THE ION-ELECTRON SYSTEM (eV)
  ---------------------------------------------------
  free  energy   TOTEN  =      -519.07026542 eV

  energy  without entropy=     -519.07026542  energy(sigma->0) =     -519.07026542

 POSITION                                       TOTAL-FORCE (eV/Angst)
 -----------------------------------------------------------------------------------
      4.21571      2.72040      6.96997        -0.035880     -0.031884      0.078065
      0.80187      3.44185      7.81414         0.007608     -0.004198      0.035238
      0.76701      0.17652      7.97881        -0.036617     -0.056453      0.028730
      3.17672      3.54915     10.03904         0.005517      0.013156     -0.010066
      2.77278      0.20848     10.48079         0.036103     -0.023041     -0.026398
     -0.28474      4.43782     10.80912        -0.003452     -0.001161      0.017441
      5.74907      1.13211     11.21352        -0.008962     -0.000541      0.023722
      1.74973      4.45975     13.32812        -0.000699      0.002487     -0.027238
      1.69103      1.20296     13.45133         0.005430     -0.007355      0.017080
      4.71578      2.21610     14.16765        -0.026132     -0.035645     -0.009817
      2.63719      6.20972     15.93375         0.026132      0.035645      0.009817
      6.33624      0.46109     16.65007        -0.005430      0.007355     -0.017080
      5.60324      3.96607     16.77328         0.000699     -0.002487      0.027238
      2.27820      0.53194     18.88788         0.008962      0.000541     -0.023722
      1.20188      3.98800     19.29228         0.003452      0.001161     -0.017441
      5.25449      1.45558     19.62061        -0.036103      0.023041      0.026398
      4.17625      4.87667     20.06236        -0.005517     -0.013156      0.010066
      0.82444      1.48754     22.12259         0.036617      0.056453     -0.028730
      0.11528      4.98397     22.28726        -0.007608      0.004198     -0.035238
      3.13726      5.70542     23.13143         0.035880      0.031884     -0.078065
      5.19692      3.48677      8.90118        -0.002067      0.013219     -0.025635
      1.85414      1.86069      9.11914         0.016452      0.031622     -0.028903
      0.63446      2.80612     12.17066         0.010117     -0.043814     -0.099998
      3.73971      1.19354     12.35964         0.000134      0.095789     -0.132842
      4.28756      0.47052     17.74176        -0.000134     -0.095789      0.132842
      0.28269      5.61970     17.93074        -0.010117      0.043814      0.099998
      5.49882      6.56513     20.98226        -0.016452     -0.031622      0.028903
      2.15605      4.93905     21.20022         0.002067     -0.013219      0.025635
      3.38096      6.20605      7.52889         0.006367      0.052636      0.156137
      4.99618      5.44123     13.91890         0.008900     -0.009014     -0.025789
      2.35679      2.98459     16.18250        -0.008900      0.009014      0.025789
      3.97201      2.21977     22.57251        -0.006367     -0.052636     -0.156137
 -----------------------------------------------------------------------------------
    total drift:                               -0.000186      0.000453     -0.002413
```

The slab's point 2:

```
       N       E                     dE             d eps       ncg     rms          rms(c)
DAV:   1    -0.506150457192E+03   -0.50615E+03   -0.35796E+03  5934   0.194E+02    0.209E+01
DAV:   2    -0.518599948714E+03   -0.12449E+02   -0.12117E+02  6920   0.396E+01    0.460E+00
DAV:   3    -0.519124231360E+03   -0.52428E+00   -0.51711E+00  6976   0.847E+00    0.372E+00
DAV:   4    -0.519135299535E+03   -0.11068E-01   -0.29484E-01  7440   0.233E+00    0.333E+00
DAV:   5    -0.519109578434E+03    0.25721E-01   -0.84892E-02  6552   0.133E+00    0.187E+00
DAV:   6    -0.519121432699E+03   -0.11854E-01   -0.98743E-02  6742   0.117E+00    0.561E-01
DAV:   7    -0.519121051549E+03    0.38115E-03   -0.16707E-02  6208   0.505E-01    0.450E-01
DAV:   8    -0.519121883545E+03   -0.83200E-03   -0.15151E-03  7328   0.177E-01    0.340E-01
DAV:   9    -0.519121331722E+03    0.55182E-03   -0.90611E-03  6312   0.362E-01    0.816E-02
DAV:  10    -0.519121663351E+03   -0.33163E-03   -0.21901E-03  7312   0.153E-01    0.134E-01
DAV:  11    -0.519121641770E+03    0.21581E-04   -0.68822E-05  4688   0.451E-02    0.859E-02
DAV:  12    -0.519121877915E+03   -0.23614E-03   -0.37024E-04  6120   0.839E-02    0.443E-02
DAV:  13    -0.519122517764E+03   -0.63985E-03   -0.39789E-04  5168   0.653E-02    0.966E-02
DAV:  14    -0.519122568083E+03   -0.50319E-04   -0.90773E-05  5704   0.551E-02    0.555E-02
DAV:  15    -0.519122636754E+03   -0.68671E-04   -0.78097E-05  4800   0.348E-02    0.947E-03
DAV:  16    -0.519122793544E+03   -0.15679E-03   -0.51486E-05  4080   0.292E-02    0.107E-02
DAV:  17    -0.519122841901E+03   -0.48357E-04   -0.16182E-05  3536   0.198E-02    0.832E-03
DAV:  18    -0.519122874386E+03   -0.32485E-04   -0.16095E-05  3032   0.175E-02    0.461E-03
DAV:  19    -0.519122903425E+03   -0.29039E-04   -0.63426E-05  4576   0.219E-02    0.745E-03
DAV:  20    -0.519122906712E+03   -0.32869E-05   -0.49669E-06  3080   0.166E-02
   1 F= -.51912291E+03 E0= -.51912291E+03  d E =-.156175-107

  FREE ENERGIE OF THE ION-ELECTRON SYSTEM (eV)
  ---------------------------------------------------
  free  energy   TOTEN  =      -519.12290671 eV

  energy  without entropy=     -519.12290671  energy(sigma->0) =     -519.12290671
```

The slab's point 3, which is its lowest:

```
       N       E                     dE             d eps       ncg     rms          rms(c)
DAV:   1    -0.517547321091E+03   -0.51755E+03   -0.87706E+01  6804   0.499E+01    0.764E+00
DAV:   2    -0.519002942313E+03   -0.14556E+01   -0.13930E+01  5576   0.108E+01    0.117E+00
DAV:   3    -0.519126506763E+03   -0.12356E+00   -0.11514E+00  7356   0.402E+00    0.132E+00
DAV:   4    -0.519129742157E+03   -0.32354E-02   -0.54063E-02  6440   0.112E+00    0.127E+00
DAV:   5    -0.519127340727E+03    0.24014E-02   -0.11674E-02  6732   0.596E-01    0.734E-01
DAV:   6    -0.519129807011E+03   -0.24663E-02   -0.16416E-02  6894   0.591E-01    0.218E-01
DAV:   7    -0.519129380487E+03    0.42652E-03   -0.46622E-03  6480   0.313E-01    0.203E-01
DAV:   8    -0.519129343875E+03    0.36612E-04   -0.84060E-04  7208   0.115E-01    0.150E-01
DAV:   9    -0.519129261978E+03    0.81897E-04   -0.24303E-04  6158   0.644E-02    0.800E-02
DAV:  10    -0.519129260276E+03    0.17021E-05   -0.37055E-04  6534   0.909E-02    0.290E-02
DAV:  11    -0.519129267653E+03   -0.73773E-05   -0.99372E-05  5012   0.398E-02    0.293E-02
DAV:  12    -0.519129269338E+03   -0.16848E-05   -0.73849E-06  2908   0.174E-02
   1 F= -.51912927E+03 E0= -.51912927E+03  d E =-.172471E-99

  FREE ENERGIE OF THE ION-ELECTRON SYSTEM (eV)
  ---------------------------------------------------
  free  energy   TOTEN  =      -519.12926934 eV

  energy  without entropy=     -519.12926934  energy(sigma->0) =     -519.12926934

 POSITION                                       TOTAL-FORCE (eV/Angst)
 -----------------------------------------------------------------------------------
      4.16829      2.59449      7.06956         0.008689      0.001917      0.010436
      0.75752      3.40653      7.86080        -0.006025     -0.009938      0.013226
      0.73042      0.13031      8.05605         0.001103     -0.000639      0.007440
      3.13736      3.53023     10.08593         0.007704     -0.002716     -0.013564
      2.76798      0.18210     10.50909         0.002967      0.000208      0.000184
     -0.31641      4.44223     10.83710        -0.002108     -0.001387      0.001968
      5.74866      1.12556     11.22065        -0.010616     -0.003020      0.015683
      1.74973      4.45975     13.32812        -0.007692      0.000696     -0.015905
      1.69103      1.20296     13.45133         0.009760      0.005271      0.016531
      4.71578      2.21610     14.16765        -0.018304     -0.016127     -0.013122
      2.63719      6.20972     15.93375         0.018304      0.016127      0.013122
      6.33624      0.46109     16.65007        -0.009760     -0.005271     -0.016531
      5.60324      3.96607     16.77328         0.007692     -0.000696      0.015905
      2.27860      0.53849     18.88075         0.010616      0.003020     -0.015683
      1.23356      3.98358     19.26430         0.002108      0.001387     -0.001968
      5.25929      1.48196     19.59231        -0.002967     -0.000208     -0.000184
      4.21560      4.89559     20.01547        -0.007704      0.002716      0.013564
      0.86103      1.53374     22.04535        -0.001103      0.000639     -0.007440
      0.15963      5.01929     22.24060         0.006025      0.009938     -0.013226
      3.18468      5.83133     23.03184        -0.008689     -0.001917     -0.010436
      5.15752      3.45795      8.94952        -0.001109      0.006059      0.000621
      1.81912      1.83343      9.16279         0.011303      0.008984      0.000523
      0.63446      2.80612     12.17066        -0.014705     -0.040352     -0.045225
      3.73971      1.19354     12.35964        -0.000254      0.067347     -0.001251
      4.28756      0.47052     17.74176         0.000254     -0.067347      0.001251
      0.28269      5.61970     17.93074         0.014705      0.040352      0.045225
      5.53385      6.59239     20.93861        -0.011303     -0.008984     -0.000523
      2.19544      4.96786     21.15188         0.001109     -0.006059     -0.000621
      3.46715      6.25994      7.73497         0.000973     -0.006091     -0.000029
      4.99618      5.44123     13.91890         0.005715     -0.008676     -0.014687
      2.35679      2.98459     16.18250        -0.005715      0.008676      0.014687
      3.88582      2.16587     22.36642        -0.000973      0.006091      0.000029
 -----------------------------------------------------------------------------------
    total drift:                               -0.000080     -0.000718     -0.001357
```

For each point the relaxation's driver returned the following. Its force is the largest on a free atom, after the crystal's are taken off.

| Point | Energy (eV) | Work added back (eV) | Largest force (eV/Å) | Surface energy (J/m²) | Expected further fall (J/m²) | Electronic cycles |
| --- | --- | --- | --- | --- | --- | --- |
| 1 | −519.0703 | −0.0016 | 0.163 | 0.2534 | 0.0147 | 12 |
| 2 | −519.1229 | −0.0012 | 0.077 | 0.2438 | 0.0010 | 20 |
| 3 | −519.1293 | −0.0006 | 0.013 | 0.2428 | 0.0000 | 12 |

At the lowest point, γ = (E_slab + W − N e_crystal)/2A = (−519.1293 + (−0.0006) − 32 × (−16.26402))/(2 × 43.52) = 0.01515 eV/Å², or 0.243 J/m². PET-MAD gave 0.224. The largest force on a held atom is 0.07 eV/Å. The relaxation ends here, since the forces on free atoms are under 0.04 eV/Å.

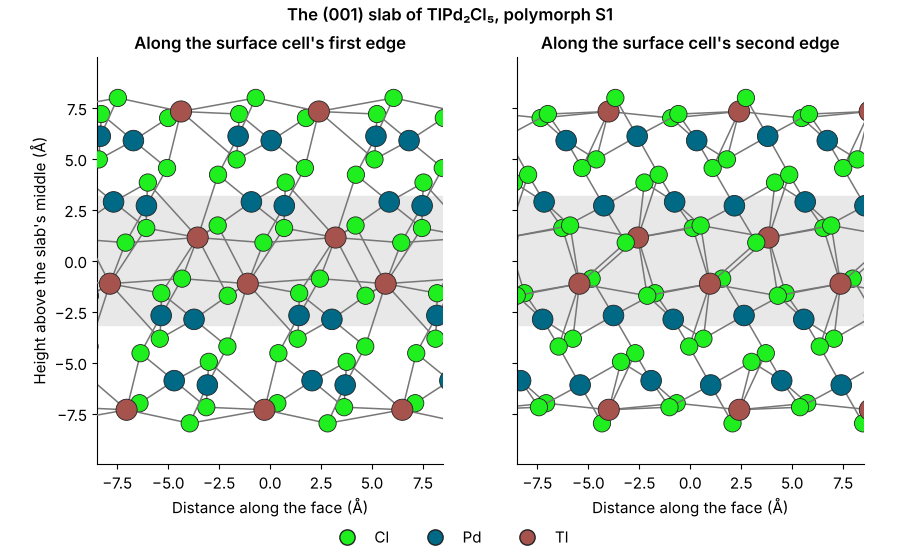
The (001) slab at its lowest point in DFT, seen edge on from two directions, with vacuum above and below. The grey band spans the atoms that were held where the crystal has them.

To test the thickness, the same cut is relaxed in PET-MAD with more repeats and a deeper skin of free atoms, in the cut's own symmetry. It returned:

| Atoms | Thickness (Å) | Energy (eV) | Crystal's energy per atom (eV) | γ (J/m²) |
| --- | --- | --- | --- | --- |
| 32 | 15.70 | −110.0817 | −3.478125 | 0.2243 |
| 48 | 24.44 | −165.7423 | −3.478125 | 0.2223 |
| 64 | 33.17 | −221.4007 | −3.478125 | 0.2208 |

To test the mesh, the first point is run again on 5×5×1, with the crystal on 5×5×4. The crystal's energy and then the slab's:

```
  FREE ENERGIE OF THE ION-ELECTRON SYSTEM (eV)
  ---------------------------------------------------
  free  energy   TOTEN  =      -260.22437891 eV

  energy  without entropy=     -260.22437891  energy(sigma->0) =     -260.22437891

  FREE ENERGIE OF THE ION-ELECTRON SYSTEM (eV)
  ---------------------------------------------------
  free  energy   TOTEN  =      -519.07024917 eV

  energy  without entropy=     -519.07024917  energy(sigma->0) =     -519.07024917
```

With −0.0016 eV of work added back, they give 0.2535 J/m² against 0.2534, a change of +0.0001.

Once relaxed it has Cl outermost. The atom that moved most is Tl 32, by 0.48 Å. The atoms are numbered in the order of VASP's output. In the table x and y lie in the face and z is the height above the slab's middle, all in Å. The move is from the atom's place in the crystal, and a positive outward move is away from the middle. Neighbours are counted out to the bonds' cutoffs.

| Atom | x | y | z | Move | Outward | Neighbours in the crystal, as cut and relaxed |
| --- | --- | --- | --- | --- | --- | --- |
| Cl 1 | 4.168 | 2.594 | −7.981 | 0.224 | +0.130 | 4, 3, 3 |
| Cl 2 | 0.758 | 3.407 | −7.190 | 0.061 | +0.056 | 4, 3, 3 |
| Cl 3 | 0.730 | 0.130 | −6.995 | 0.045 | −0.017 | 4, 3, 3 |
| Cl 4 | 3.137 | 3.530 | −4.965 | 0.064 | +0.058 | 3, 3, 3 |
| Cl 5 | 2.768 | 0.182 | −4.542 | 0.025 | −0.001 | 3, 3, 3 |
| Cl 6 | −0.316 | 4.442 | −4.214 | 0.032 | +0.023 | 3, 3, 3 |
| Cl 7 | 5.749 | 1.126 | −3.830 | 0.005 | +0.003 | 3, 3, 3 |
| Cl 8 | 1.750 | 4.460 | −1.723 | held |  | 4, 4, 4 |
| Cl 9 | 1.691 | 1.203 | −1.599 | held |  | 4, 4, 4 |
| Cl 10 | 4.716 | 2.216 | −0.883 | held |  | 4, 4, 4 |
| Cl 11 | 2.637 | 6.210 | 0.883 | held |  | 4, 4, 4 |
| Cl 12 | 6.336 | 0.461 | 1.599 | held |  | 4, 4, 4 |
| Cl 13 | 5.603 | 3.966 | 1.723 | held |  | 4, 4, 4 |
| Cl 14 | 2.279 | 0.538 | 3.830 | 0.005 | +0.003 | 3, 3, 3 |
| Cl 15 | 1.234 | 3.984 | 4.214 | 0.032 | +0.023 | 3, 3, 3 |
| Cl 16 | 5.259 | 1.482 | 4.542 | 0.025 | −0.001 | 3, 3, 3 |
| Cl 17 | 4.216 | 4.896 | 4.965 | 0.064 | +0.058 | 3, 3, 3 |
| Cl 18 | 0.861 | 1.534 | 6.995 | 0.045 | −0.017 | 4, 3, 3 |
| Cl 19 | 0.160 | 5.019 | 7.190 | 0.061 | +0.056 | 4, 3, 3 |
| Cl 20 | 3.185 | 5.831 | 7.981 | 0.224 | +0.130 | 4, 3, 3 |
| Pd 21 | 5.158 | 3.458 | −6.101 | 0.063 | +0.058 | 4, 4, 4 |
| Pd 22 | 1.819 | 1.833 | −5.888 | 0.038 | +0.034 | 4, 4, 4 |
| Pd 23 | 0.634 | 2.806 | −2.880 | held |  | 4, 4, 4 |
| Pd 24 | 3.740 | 1.194 | −2.691 | held |  | 4, 4, 4 |
| Pd 25 | 4.288 | 0.471 | 2.691 | held |  | 4, 4, 4 |
| Pd 26 | 0.283 | 5.620 | 2.880 | held |  | 4, 4, 4 |
| Pd 27 | 5.534 | 6.592 | 5.888 | 0.038 | +0.034 | 4, 4, 4 |
| Pd 28 | 2.195 | 4.968 | 6.101 | 0.063 | +0.058 | 4, 4, 4 |
| Tl 29 | 3.467 | 6.260 | −7.316 | 0.484 | −0.286 | 10, 7, 7 |
| Tl 30 | 4.996 | 5.441 | −1.132 | held |  | 10, 10, 10 |
| Tl 31 | 2.357 | 2.985 | 1.132 | held |  | 10, 10, 10 |
| Tl 32 | 3.886 | 2.166 | 7.316 | 0.484 | −0.286 | 10, 7, 7 |

These are the cut slab's bonds that have an atom within 2 Å of the outermost ones, with the same pairs of atoms after relaxing.

| Bond | Count | Mean and range as cut (Å) | Relaxed (Å) |
| --- | --- | --- | --- |
| Pd–Cl | 12 | 2.311 (2.30 to 2.32) | 2.311 (2.29 to 2.34) |
| Tl–Cl | 14 | 3.478 (3.25 to 3.67) | 3.468 (3.11 to 3.94) |

The surface stress f is the face's pull on the crystal along it. VASP printed these stresses for the slab's lowest point and then for the crystal, where a negative one is tension. x and y are those of the coordinates above, in which the surface cell's edges are (6.436, 0.000) and (−0.674, 6.762) Å.

```
  Direction    XX          YY          ZZ          XY          YZ          ZX
  in kB      -2.55929    -3.53991    -1.62943    -0.55894     0.07801    -0.13289

  Direction    XX          YY          ZZ          XY          YZ          ZX
  in kB      -1.97052    -1.61749    -1.86544     0.15331     0.21496    -0.02927
```

With the slab's cell of 1309.9 Å³, and the 760.1 Å³ that its atoms fill in the crystal, f = −0.01 (σ_slab V_slab − σ_crystal V_crystal)/2A in N/m. So f_xx = −0.01 × (−2.559 × 1309.9 − (−1.971) × 760.1)/(2 × 43.52) = 0.21 N/m, and likewise f_yy = 0.39 and f_xy = 0.10. Its principal values are 0.17 and 0.43 N/m. A positive value means that the face would shrink, and each is the mean of the slab's two sides.

At point 2, one step from the lowest, the slab's stress was:

```
  Direction    XX          YY          ZZ          XY          YZ          ZX
  in kB      -2.96921    -3.85225    -2.46382    -0.53286     0.05995    -0.28455
```

That step changes a principal value by at most 0.06 N/m.

At the starting geometry the slab's stress on the usual mesh, and then the slab's and the crystal's on the finer mesh, were:

```
  Direction    XX          YY          ZZ          XY          YZ          ZX
  in kB      -4.68262    -5.14835    -4.52689    -0.47883    -0.05001     0.45094

  Direction    XX          YY          ZZ          XY          YZ          ZX
  in kB      -4.67952    -5.14607    -4.51645    -0.47513    -0.04834     0.45107

  Direction    XX          YY          ZZ          XY          YZ          ZX
  in kB      -1.96234    -1.61911    -1.85527     0.15559     0.21432    -0.02664
```

There f_xx, f_yy and f_xy are 0.53, 0.63 and 0.09 N/m on the usual mesh, and 0.53, 0.63 and 0.09 on the finer. The largest change of a principal value is 0.00 N/m.

The error bar of this face's principal stresses, in N/m, is 0.062 for the last step and 0.001 for the mesh, which combine as √(0.062² + 0.001²) = 0.062. It leaves out the thickness and the held atoms.

By Tersoff and Hamann's rule, an STM's current follows the density of the states between the Fermi level and the bias, at the tip. The tip is set to follow the density that those states have on average 2.5 Å above the outermost atom, or 8 times their largest near 5 Å if that is more. From VASP's partial densities the program returned:

| States | Window on the slab's zero (eV) | Levels in it | Density followed (e/Å³) | Lowest and highest tip (Å) | Corrugation (Å) |
| --- | --- | --- | --- | --- | --- |
| filled | −1.93 to −1.42 | 75 | 3.09e−05 | 1.31 and 3.14 | 1.83 |
| empty | −0.33 to 0.18 | 36 | 2.01e−05 | 0.39 and 3.12 | 2.73 |

The tip is kept between −2.0 and 5 Å. An image that rests on few levels depends on the k-mesh. A crystal with a gap would have to be doped, or be a thin film on a conductor, to be imaged.

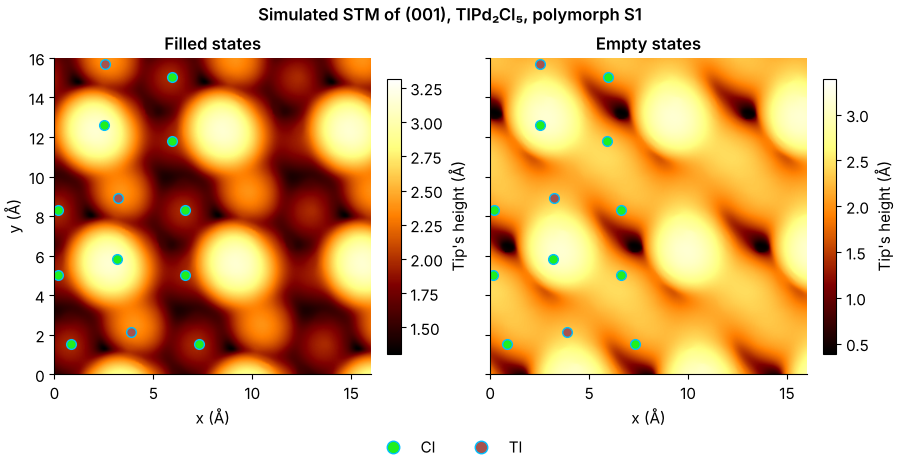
The (001) slab's upper side in a simulated constant-current STM, from its filled and empty states within 0.5 eV of the gap. Heights are from the outermost atom, and the atoms within 1.2 Å of that are marked in the left half.

### What the slabs give

| Face | DFT (J/m²) | PET-MAD (J/m²) | Ratio | 2γ in DFT (meV/Å²) |
| --- | --- | --- | --- | --- |
| (0 1 −1) | 0.170 | 0.157 | 1.08 | 21.2 |
| (010) | 0.242 | 0.225 | 1.07 | 30.2 |
| (001) | 0.243 | 0.224 | 1.08 | 30.3 |

The errors of (0 1 −1) in J/m² are 0.000 for further relaxation, 0.000 for the thickness and 0.000 for the mesh, which combine as √(0.000² + 0.000² + 0.000²) = 0.000 (rounded up to 0.01). The errors of (010) in J/m² are 0.000 for further relaxation, 0.002 for the thickness and 0.000 for the mesh, which combine as √(0.000² + 0.002² + 0.000²) = 0.002 (rounded up to 0.01). The errors of (001) in J/m² are 0.000 for further relaxation, 0.004 for the thickness and 0.000 for the mesh, which combine as √(0.000² + 0.004² + 0.000²) = 0.004 (rounded up to 0.01). The mesh's was found on (001), and is taken for every face. The error bars cover further relaxation, the thickness and the mesh. They don't cover the functional's own error.

The least work that parts the crystal along (0 1 −1) is that of making two faces, 2γ = 0.340 J/m². A real crack takes more.

### Result

Of the 3 faces calculated in r²SCAN+rVV10, the lowest is (0 1 −1) at 0.17 ± 0.01 J/m², with Cl and Pd outermost. Its cut breaks 6 Tl–Cl bonds in each surface cell. Making two such faces takes 2γ = 0.34 J/m², or 21 meV/Å². Next come (010) at 0.24 ± 0.01 and (001) at 0.24 ± 0.01 J/m². PET-MAD gives 0.16, 0.23 and 0.22 for these. The error bars cover further relaxation, the thickness and the mesh. They don't cover the functional's own error. In PET-MAD the 12 faces run from 0.16 to 0.47 J/m².

By PET-MAD's energies the equilibrium crystal has the most area on (0 1 −1) (32% of its area), (001) (24%) and (010) (14%), with a mean of 0.24 J/m².

### Limits

The faces are clean, in vacuum and at 0 K, and have the crystal's own composition. A rearrangement that one shake missed, a reconstruction in a larger cell, another termination or adsorbed molecules could lower them. Spin–orbit coupling is left out, though it is strong in Tl.

## Band edges against the vacuum of TlPd₂Cl₅, polymorph S1

### Set-up

The slabs are cut from polymorph S1, as DFT relaxed it. The slabs are those of the surface energies, with the same indices.

A crystal's levels have no zero of their own, so a slab ties them to the vacuum. A thin slab's own levels are moved by its faces and by confinement, so the crystal's edges are carried into it instead, by the potential at the cores of the atoms in its middle. The ionisation energy runs from the valence top to the vacuum, and the electron affinity from the conduction bottom. Both depend on the face, through its dipole.

### The crystal

In r²SCAN+rVV10 on a 4×4×3 mesh, VASP printed the potential at each atom's core, and the levels at the k-points of the two edges:

```
 average (electrostatic) potential at core
       1-150.5334       2-151.4498       3-151.5509       4-151.3817       5-150.5334
       6-151.3817       7-150.4376       8-150.4376       9-151.4498      10-151.5509
      11 -99.9856      12 -99.9856      13-100.0402      14-100.0402      15 -55.3388
      16 -55.3388

 k-point    21 :       0.5000    0.5000    0.3333
  band No.  band energies     occupation 
     84       1.8096      2.00000
     85       1.9563      2.00000
     86       2.1824      2.00000
     87       3.2787      0.00000
     88       3.5167      0.00000
     89       3.8753      0.00000
```

The highest filled level is 2.182 eV and the lowest empty one 3.279, on the crystal's own zero. The band structure of this state, which has more k-points and is given with its DFT results, found its top 0.023 eV above the mesh's, so at 2.205 eV, and a gap of 1.073.

### The (0 1 −1) face

The slab has 48 atoms in 3 repeats of the crystal, and as cut is 16.6 Å thick. No thicker one was run in DFT.

This is VASP's electrostatic energy of an electron, averaged over planes, on the slab's own zero. Each pair is a height above the slab's middle in Å and the energy in eV.

```
−15.02 5.100; −14.52 5.100; −14.02 5.101; −13.52 5.101; −13.02 5.102; −12.52 5.102; −12.02 5.103; −11.52 5.103; −11.02 5.102; −10.52 5.094; −10.02 5.042; −9.52 4.761; −9.02 3.238; −8.52 −2.928; −8.02 −8.902; −7.52 −7.692; −7.02 −3.427; −6.52 −1.351; −6.02 −1.109; −5.52 −2.699; −5.02 −7.511; −4.52 −9.479; −4.02 −4.107; −3.52 2.505; −3.02 3.681; −2.52 0.561; −2.02 −6.661; −1.52 −9.204; −1.02 −5.892; −0.52 −1.714; −0.02 −1.190; 0.48 −1.524; 0.98 −5.338; 1.48 −9.085; 1.98 −7.195; 2.48 −0.080; 2.98 3.605; 3.48 2.814; 3.98 −3.359; 4.48 −9.309; 4.98 −7.914; 5.48 −3.064; 5.98 −1.099; 6.48 −1.303; 6.98 −3.107; 7.48 −7.330; 7.98 −9.094; 8.48 −3.674; 8.98 2.896; 9.48 4.698; 9.98 5.031; 10.48 5.092; 10.98 5.102; 11.48 5.104; 11.98 5.103; 12.48 5.102; 12.98 5.102; 13.48 5.101; 13.98 5.101; 14.48 5.100; 14.98 5.100
```

The vacuum level, read 1.5 Å from the cell's edge, is 5.101 eV. It changes by 0.000 eV over the next 0.7 Å inward.

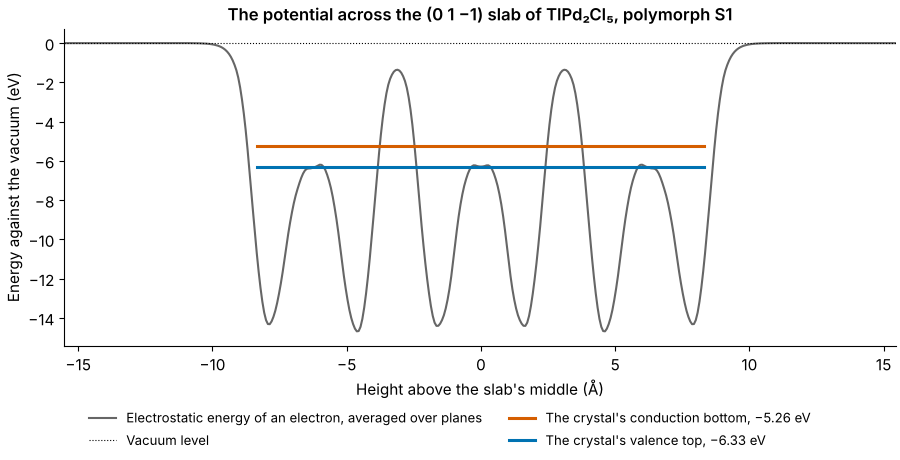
The potential across the (0 1 −1) slab in r²SCAN+rVV10, with the crystal's band edges placed on it.

VASP printed the potential at each atom's core, and the levels at the k-points of the slab's highest filled one and its lowest empty one:

```
 average (electrostatic) potential at core
       1-154.8104       2-154.7279       3-153.7911       4-154.6992       5-153.8660
       6-153.9279       7-154.8467       8-154.0292       9-154.8099      10-154.9698
      11-154.9872      12-154.8181      13-153.9583      14-154.8818      15-153.8721
      16-153.8720      17-154.8819      18-153.9584      19-154.8180      20-154.9873
      21-154.9698      22-154.8099      23-154.0293      24-154.8468      25-153.9280
      26-153.8660      27-154.6993      28-153.7910      29-154.7279      30-154.8104
      31-103.2671      32-103.3662      33-103.3927      34-103.4700      35-103.4701
      36-103.4197      37-103.4198      38-103.4702      39-103.4700      40-103.3928
      41-103.3663      42-103.2671      43 -58.7966      44 -58.8265      45 -58.7754
      46 -58.7753      47 -58.8265      48 -58.7965

 k-point     3 :       0.5000    0.0000    0.0000
  band No.  band energies     occupation 
    256      -1.3217      2.00000
    257      -1.2649      2.00000
    258      -1.2381      2.00000
    259      -0.0792      0.00000
    260       0.0717      0.00000
    261       0.0950      0.00000
```

The potential at each atom's core, in eV, is compared with that at the same site of the crystal. The atoms marked as inner give the shift between the two zeros, and the others show how far the face's influence reaches.

| Atom | Height (Å) | In the slab | In the crystal | Shift | Inner |
| --- | --- | --- | --- | --- | --- |
| Cl 1 | −8.41 | −154.810 | −151.551 | −3.259 |  |
| Cl 2 | −8.14 | −154.728 | −151.382 | −3.346 |  |
| Pd 31 | −7.95 | −103.267 | −100.040 | −3.227 |  |
| Cl 3 | −7.82 | −153.791 | −150.533 | −3.258 |  |
| Tl 43 | −7.62 | −58.797 | −55.339 | −3.458 |  |
| Cl 4 | −7.58 | −154.699 | −151.450 | −3.249 |  |
| Cl 5 | −7.14 | −153.866 | −150.438 | −3.428 |  |
| Pd 32 | −6.42 | −103.366 | −99.986 | −3.381 |  |
| Pd 33 | −6.09 | −103.393 | −99.986 | −3.407 |  |
| Cl 6 | −5.33 | −153.928 | −150.438 | −3.490 |  |
| Cl 7 | −4.92 | −154.847 | −151.450 | −3.397 |  |
| Cl 8 | −4.69 | −154.029 | −150.533 | −3.496 |  |
| Tl 44 | −4.68 | −58.827 | −55.339 | −3.488 |  |
| Pd 34 | −4.54 | −103.470 | −100.040 | −3.430 |  |
| Cl 9 | −4.37 | −154.810 | −151.382 | −3.428 |  |
| Cl 10 | −4.10 | −154.970 | −151.551 | −3.419 |  |
| Cl 11 | −2.12 | −154.987 | −151.551 | −3.436 | yes |
| Cl 12 | −1.90 | −154.818 | −151.382 | −3.436 | yes |
| Pd 35 | −1.70 | −103.470 | −100.040 | −3.430 | yes |
| Tl 45 | −1.58 | −58.775 | −55.339 | −3.437 | yes |
| Cl 13 | −1.48 | −153.958 | −150.533 | −3.425 | yes |
| Cl 14 | −1.31 | −154.882 | −151.450 | −3.432 | yes |
| Cl 15 | −0.91 | −153.872 | −150.438 | −3.434 | yes |
| Pd 36 | −0.14 | −103.420 | −99.986 | −3.434 | yes |
| Pd 37 | 0.14 | −103.420 | −99.986 | −3.434 | yes |
| Cl 16 | 0.91 | −153.872 | −150.438 | −3.434 | yes |
| Cl 17 | 1.31 | −154.882 | −151.450 | −3.432 | yes |
| Cl 18 | 1.48 | −153.958 | −150.533 | −3.425 | yes |
| Tl 46 | 1.58 | −58.775 | −55.339 | −3.437 | yes |
| Pd 38 | 1.70 | −103.470 | −100.040 | −3.430 | yes |
| Cl 19 | 1.90 | −154.818 | −151.382 | −3.436 | yes |
| Cl 20 | 2.12 | −154.987 | −151.551 | −3.436 | yes |
| Cl 21 | 4.10 | −154.970 | −151.551 | −3.419 |  |
| Cl 22 | 4.37 | −154.810 | −151.382 | −3.428 |  |
| Pd 39 | 4.54 | −103.470 | −100.040 | −3.430 |  |
| Tl 47 | 4.68 | −58.827 | −55.339 | −3.488 |  |
| Cl 23 | 4.69 | −154.029 | −150.533 | −3.496 |  |
| Cl 24 | 4.92 | −154.847 | −151.450 | −3.397 |  |
| Cl 25 | 5.33 | −153.928 | −150.438 | −3.490 |  |
| Pd 40 | 6.09 | −103.393 | −99.986 | −3.407 |  |
| Pd 41 | 6.42 | −103.366 | −99.986 | −3.381 |  |
| Cl 26 | 7.14 | −153.866 | −150.438 | −3.428 |  |
| Cl 27 | 7.58 | −154.699 | −151.450 | −3.249 |  |
| Tl 48 | 7.62 | −58.797 | −55.339 | −3.458 |  |
| Cl 28 | 7.82 | −153.791 | −150.533 | −3.258 |  |
| Pd 42 | 7.95 | −103.267 | −100.040 | −3.227 |  |
| Cl 29 | 8.14 | −154.728 | −151.382 | −3.346 |  |
| Cl 30 | 8.41 | −154.810 | −151.551 | −3.259 |  |

The 16 inner atoms' mean shift is −3.433 eV, with a scatter of 0.004.

So the crystal's valence top lies at 2.205 + (−3.433) = −1.228 eV on the slab's zero. The ionisation energy is 5.101 − (−1.228) = 6.329 eV. The electron affinity is that less the gap, 6.329 − 1.073 = 5.256 eV.

At each point of the relaxation the driver returned the mean vacuum level and the held cores' mean potential, in eV.

| Point | Vacuum | Cores | Difference |
| --- | --- | --- | --- |
| 1 | 5.109 | −129.803 | 134.912 |
| 2 | 5.101 | −129.773 | 134.874 |

For both energies the error in eV is 0.004 for the inner cores' scatter, 0.038 for the last step of the relaxation and 0.000 for the mesh, which combine as √(0.004² + 0.038² + 0.000²) = 0.038, with the mesh's taken from (001). The slab's highest filled level lies 0.01 eV below the crystal's valence top. Within the atoms' spheres it is 76% Pd d, 18% Cl p and 4% Tl s, with 49% on the 38% of the atoms that lie within 2.5 Å of the outermost. The slab's lowest empty level lies 0.08 eV above the crystal's conduction bottom. Within the atoms' spheres it is 73% Pd d, 22% Cl p and 4% Cl s, with 23% on the 38% of the atoms that lie within 2.5 Å of the outermost.

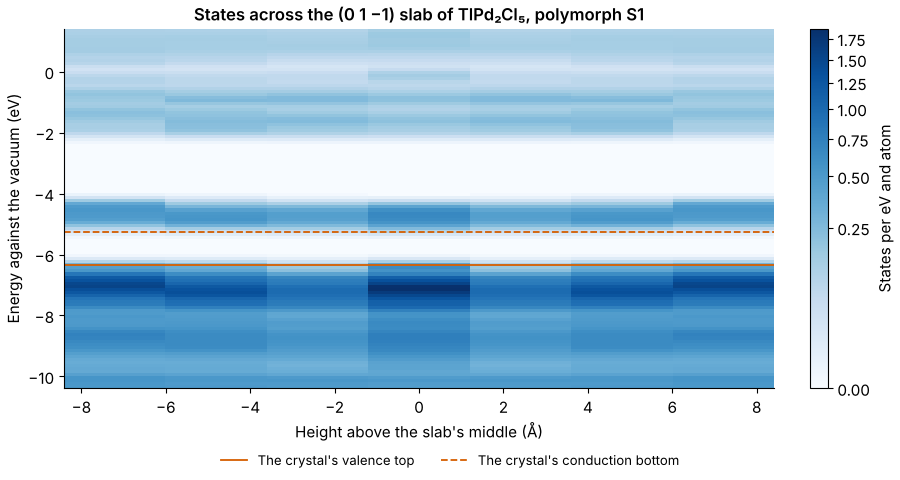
The density of states in slices across the (0 1 −1) slab in r²SCAN+rVV10, counting only what lies within the atoms' spheres, with each atom shared between its two nearest slices. It comes from a 4×3×1 mesh with each level broadened by a Gaussian of 0.1 eV, so edges are blurred and a wide band can show false dips. The colour scale is stretched at its low end, so that faint states show.

These are the states per eV and atom near the edges, by slices of height in Å, for the upper half of the slab. Energies are in eV from the crystal's valence top.

| Energy | −1.2 to 1.2 | 1.2 to 3.6 | 3.6 to 6.0 | 6.0 to 8.4 |
| --- | --- | --- | --- | --- |
| −2.41 | 0.767 | 0.572 | 0.639 | 0.709 |
| −2.21 | 0.700 | 0.512 | 0.611 | 0.678 |
| −2.01 | 0.639 | 0.475 | 0.517 | 0.505 |
| −1.81 | 0.611 | 0.433 | 0.491 | 0.494 |
| −1.61 | 0.567 | 0.399 | 0.476 | 0.489 |
| −1.41 | 0.994 | 0.683 | 0.753 | 0.637 |
| −1.21 | 1.128 | 0.818 | 0.951 | 0.818 |
| −1.01 | 1.480 | 0.945 | 1.277 | 1.073 |
| −0.81 | 1.877 | 0.984 | 1.317 | 1.389 |
| −0.61 | 1.537 | 0.800 | 1.049 | 1.487 |
| −0.41 | 1.130 | 0.696 | 0.859 | 1.187 |
| −0.21 | 0.570 | 0.212 | 0.379 | 0.520 |
| −0.01 | 0.405 | 0.104 | 0.231 | 0.298 |
| 0.19 | 0.017 | 0.005 | 0.011 | 0.013 |
| 0.39 | 0.000 | 0.000 | 0.000 | 0.000 |
| 0.59 | 0.000 | 0.000 | 0.000 | 0.000 |
| 0.79 | 0.000 | 0.000 | 0.000 | 0.000 |
| 0.99 | 0.024 | 0.014 | 0.010 | 0.005 |
| 1.19 | 0.252 | 0.146 | 0.142 | 0.091 |
| 1.39 | 0.554 | 0.371 | 0.475 | 0.349 |
| 1.59 | 0.660 | 0.460 | 0.540 | 0.496 |
| 1.79 | 0.589 | 0.384 | 0.435 | 0.531 |
| 1.99 | 0.185 | 0.117 | 0.159 | 0.372 |
| 2.19 | 0.004 | 0.003 | 0.012 | 0.029 |
| 2.39 | 0.000 | 0.000 | 0.000 | 0.000 |
| 2.59 | 0.000 | 0.000 | 0.000 | 0.000 |
| 2.79 | 0.000 | 0.000 | 0.000 | 0.000 |
| 2.99 | 0.000 | 0.000 | 0.000 | 0.000 |
| 3.19 | 0.000 | 0.000 | 0.000 | 0.000 |
| 3.39 | 0.000 | 0.000 | 0.000 | 0.000 |

### The (010) face

The slab has 48 atoms in 3 repeats of the crystal, and as cut is 18.6 Å thick. No thicker one was run in DFT.

This is VASP's electrostatic energy of an electron, averaged over planes, on the slab's own zero. Each pair is a height above the slab's middle in Å and the energy in eV.

```
−15.98 4.954; −15.48 4.954; −14.98 4.954; −14.48 4.955; −13.98 4.955; −13.48 4.955; −12.98 4.956; −12.48 4.956; −11.98 4.956; −11.48 4.951; −10.98 4.927; −10.48 4.791; −9.98 4.077; −9.48 1.053; −8.98 −1.015; −8.48 −1.422; −7.98 −1.471; −7.48 −6.945; −6.98 −6.685; −6.48 −5.978; −5.98 −6.227; −5.48 −7.469; −4.98 −2.274; −4.48 −1.147; −3.98 −1.403; −3.48 −1.810; −2.98 −1.913; −2.48 −1.497; −1.98 −1.297; −1.48 −1.858; −0.98 −7.138; −0.48 −6.187; 0.02 −6.353; 0.52 −6.321; 1.02 −6.976; 1.52 −1.563; 2.02 −1.343; 2.52 −1.507; 3.02 −1.957; 3.52 −1.771; 4.02 −1.396; 4.52 −1.084; 5.02 −2.635; 5.52 −7.549; 6.02 −6.126; 6.52 −5.946; 7.02 −6.855; 7.52 −6.678; 8.02 −1.298; 8.52 −1.442; 9.02 −0.934; 9.52 1.272; 10.02 4.160; 10.52 4.808; 11.02 4.930; 11.52 4.952; 12.02 4.956; 12.52 4.956; 13.02 4.956; 13.52 4.955; 14.02 4.955; 14.52 4.955; 15.02 4.954; 15.52 4.954; 16.02 4.954
```

The vacuum level, read 1.5 Å from the cell's edge, is 4.954 eV. It changes by 0.001 eV over the next 0.7 Å inward.

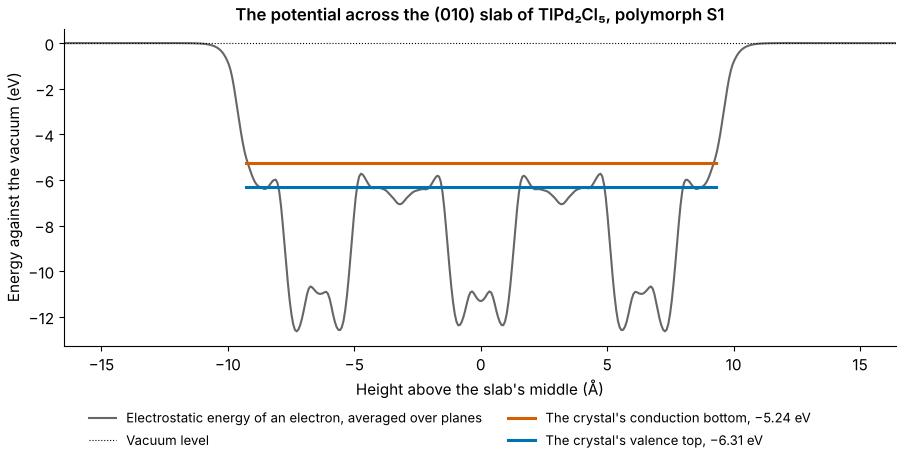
The potential across the (010) slab in r²SCAN+rVV10, with the crystal's band edges placed on it.

VASP printed the potential at each atom's core, and the levels at the k-points of the slab's highest filled one and its lowest empty one:

```
 average (electrostatic) potential at core
       1-153.6133       2-154.7368       3-153.9997       4-154.9418       5-155.1178
       6-155.1879       7-154.9686       8-154.1056       9-154.9522      10-153.9754
      11-154.0009      12-154.9419      13-154.0992      14-155.0156      15-155.1157
      16-155.1158      17-155.0157      18-154.0992      19-154.9420      20-154.0008
      21-153.9755      22-154.9522      23-154.1056      24-154.9687      25-155.1878
      26-155.1178      27-154.9417      28-153.9996      29-154.7368      30-153.6133
      31-103.4098      32-103.5660      33-103.5648      34-103.5127      35-103.5488
      36-103.6043      37-103.6043      38-103.5488      39-103.5127      40-103.5649
      41-103.5660      42-103.4098      43 -59.1113      44 -58.9168      45 -58.9102
      46 -58.9102      47 -58.9168      48 -59.1113

 k-point     6 :       0.5000    0.3333    0.0000
  band No.  band energies     occupation 
    256      -1.3875      2.00000
    257      -1.2940      2.00000
    258      -1.2929      2.00000
    259      -0.2191      0.00000
    260      -0.0804      0.00000
    261       0.0051      0.00000
```

The potential at each atom's core, in eV, is compared with that at the same site of the crystal. The atoms marked as inner give the shift between the two zeros, and the others show how far the face's influence reaches.

| Atom | Height (Å) | In the slab | In the crystal | Shift | Inner |
| --- | --- | --- | --- | --- | --- |
| Cl 1 | −9.28 | −153.613 | −150.438 | −3.176 |  |
| Tl 43 | −8.58 | −59.111 | −55.339 | −3.773 |  |
| Cl 2 | −8.55 | −154.737 | −151.382 | −3.355 |  |
| Cl 3 | −7.42 | −154.000 | −150.533 | −3.466 |  |
| Cl 4 | −7.38 | −154.942 | −151.450 | −3.492 |  |
| Pd 31 | −7.38 | −103.410 | −99.986 | −3.424 |  |
| Pd 32 | −6.96 | −103.566 | −100.040 | −3.526 |  |
| Cl 5 | −6.60 | −155.118 | −151.551 | −3.567 |  |
| Cl 6 | −6.21 | −155.188 | −151.551 | −3.637 |  |
| Pd 33 | −5.88 | −103.565 | −100.040 | −3.525 |  |
| Pd 34 | −5.48 | −103.513 | −99.986 | −3.527 |  |
| Cl 7 | −5.47 | −154.969 | −151.450 | −3.519 |  |
| Cl 8 | −5.41 | −154.106 | −150.533 | −3.572 |  |
| Cl 9 | −4.32 | −154.952 | −151.382 | −3.571 |  |
| Tl 44 | −4.01 | −58.917 | −55.339 | −3.578 |  |
| Cl 10 | −3.52 | −153.975 | −150.438 | −3.538 | yes |
| Cl 11 | −2.88 | −154.001 | −150.438 | −3.563 | yes |
| Tl 45 | −2.40 | −58.910 | −55.339 | −3.571 | yes |
| Cl 12 | −2.09 | −154.942 | −151.382 | −3.560 | yes |
| Cl 13 | −1.03 | −154.099 | −150.533 | −3.566 | yes |
| Cl 14 | −0.95 | −155.016 | −151.450 | −3.566 | yes |
| Pd 35 | −0.94 | −103.549 | −99.986 | −3.563 | yes |
| Pd 36 | −0.52 | −103.604 | −100.040 | −3.564 | yes |
| Cl 15 | −0.16 | −155.116 | −151.551 | −3.565 | yes |
| Cl 16 | 0.16 | −155.116 | −151.551 | −3.565 | yes |
| Pd 37 | 0.52 | −103.604 | −100.040 | −3.564 | yes |
| Pd 38 | 0.94 | −103.549 | −99.986 | −3.563 | yes |
| Cl 17 | 0.95 | −155.016 | −151.450 | −3.566 | yes |
| Cl 18 | 1.03 | −154.099 | −150.533 | −3.566 | yes |
| Cl 19 | 2.09 | −154.942 | −151.382 | −3.560 | yes |
| Tl 46 | 2.40 | −58.910 | −55.339 | −3.571 | yes |
| Cl 20 | 2.88 | −154.001 | −150.438 | −3.563 | yes |
| Cl 21 | 3.52 | −153.976 | −150.438 | −3.538 | yes |
| Tl 47 | 4.01 | −58.917 | −55.339 | −3.578 |  |
| Cl 22 | 4.32 | −154.952 | −151.382 | −3.571 |  |
| Cl 23 | 5.41 | −154.106 | −150.533 | −3.572 |  |
| Cl 24 | 5.47 | −154.969 | −151.450 | −3.519 |  |
| Pd 39 | 5.48 | −103.513 | −99.986 | −3.527 |  |
| Pd 40 | 5.88 | −103.565 | −100.040 | −3.525 |  |
| Cl 25 | 6.21 | −155.188 | −151.551 | −3.637 |  |
| Cl 26 | 6.60 | −155.118 | −151.551 | −3.567 |  |
| Pd 41 | 6.96 | −103.566 | −100.040 | −3.526 |  |
| Pd 42 | 7.38 | −103.410 | −99.986 | −3.424 |  |
| Cl 27 | 7.38 | −154.942 | −151.450 | −3.492 |  |
| Cl 28 | 7.42 | −154.000 | −150.533 | −3.466 |  |
| Cl 29 | 8.55 | −154.737 | −151.382 | −3.355 |  |
| Tl 48 | 8.58 | −59.111 | −55.339 | −3.773 |  |
| Cl 30 | 9.28 | −153.613 | −150.438 | −3.176 |  |

The 18 inner atoms' mean shift is −3.562 eV, with a scatter of 0.009.

So the crystal's valence top lies at 2.205 + (−3.562) = −1.357 eV on the slab's zero. The ionisation energy is 4.954 − (−1.357) = 6.311 eV. The electron affinity is that less the gap, 6.311 − 1.073 = 5.238 eV.

At each point of the relaxation the driver returned the mean vacuum level and the held cores' mean potential, in eV.

| Point | Vacuum | Cores | Difference |
| --- | --- | --- | --- |
| 1 | 4.956 | −132.593 | 137.549 |
| 2 | 4.954 | −132.579 | 137.533 |

For both energies the error in eV is 0.009 for the inner cores' scatter, 0.016 for the last step of the relaxation and 0.000 for the mesh, which combine as √(0.009² + 0.016² + 0.000²) = 0.018, with the mesh's taken from (001). The slab's highest filled level lies 0.06 eV above the crystal's valence top. Within the atoms' spheres it is 77% Pd d and 19% Cl p, with 55% on the 29% of the atoms that lie within 2.5 Å of the outermost. The slab's lowest empty level lies 0.06 eV above the crystal's conduction bottom. Within the atoms' spheres it is 73% Pd d, 21% Cl p and 4% Cl s, with 18% on the 29% of the atoms that lie within 2.5 Å of the outermost.

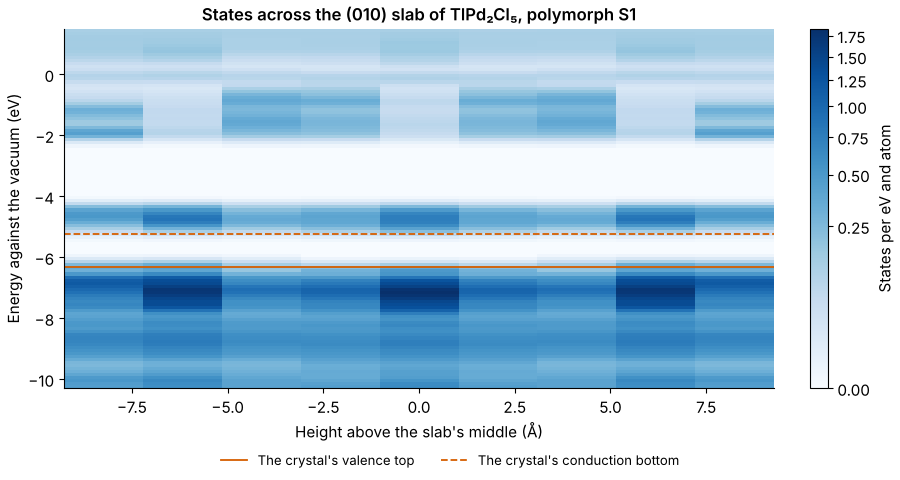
The density of states in slices across the (010) slab in r²SCAN+rVV10, counting only what lies within the atoms' spheres, with each atom shared between its two nearest slices. It comes from a 4×3×1 mesh with each level broadened by a Gaussian of 0.1 eV, so edges are blurred and a wide band can show false dips. The colour scale is stretched at its low end, so that faint states show.

These are the states per eV and atom near the edges, by slices of height in Å, for the upper half of the slab. Energies are in eV from the crystal's valence top.

| Energy | −1.0 to 1.0 | 1.0 to 3.1 | 3.1 to 5.2 | 5.2 to 7.2 | 7.2 to 9.3 |
| --- | --- | --- | --- | --- | --- |
| −2.34 | 0.699 | 0.596 | 0.608 | 0.771 | 0.697 |
| −2.14 | 0.582 | 0.512 | 0.531 | 0.643 | 0.557 |
| −1.94 | 0.652 | 0.522 | 0.488 | 0.612 | 0.514 |
| −1.74 | 0.545 | 0.425 | 0.426 | 0.545 | 0.452 |
| −1.54 | 0.758 | 0.444 | 0.351 | 0.583 | 0.394 |
| −1.34 | 1.313 | 0.651 | 0.539 | 1.238 | 0.624 |
| −1.14 | 1.460 | 0.707 | 0.574 | 1.401 | 0.648 |
| −0.94 | 1.753 | 0.941 | 0.770 | 1.605 | 0.783 |
| −0.74 | 1.767 | 1.052 | 0.929 | 1.725 | 0.988 |
| −0.54 | 1.400 | 0.807 | 0.666 | 1.410 | 1.176 |
| −0.34 | 0.838 | 0.491 | 0.508 | 1.150 | 0.916 |
| −0.14 | 0.494 | 0.298 | 0.176 | 0.390 | 0.309 |
| 0.06 | 0.141 | 0.085 | 0.135 | 0.329 | 0.255 |
| 0.26 | 0.002 | 0.001 | 0.008 | 0.019 | 0.014 |
| 0.46 | 0.000 | 0.000 | 0.000 | 0.000 | 0.000 |
| 0.66 | 0.000 | 0.000 | 0.000 | 0.000 | 0.000 |
| 0.86 | 0.001 | 0.001 | 0.000 | 0.000 | 0.000 |
| 1.06 | 0.076 | 0.039 | 0.021 | 0.039 | 0.017 |
| 1.26 | 0.419 | 0.219 | 0.153 | 0.298 | 0.128 |
| 1.46 | 0.733 | 0.383 | 0.344 | 0.759 | 0.337 |
| 1.66 | 0.758 | 0.405 | 0.351 | 0.818 | 0.515 |
| 1.86 | 0.484 | 0.279 | 0.220 | 0.510 | 0.412 |
| 2.06 | 0.070 | 0.041 | 0.036 | 0.081 | 0.064 |
| 2.26 | 0.000 | 0.000 | 0.000 | 0.000 | 0.000 |
| 2.46 | 0.000 | 0.000 | 0.000 | 0.000 | 0.000 |
| 2.66 | 0.000 | 0.000 | 0.000 | 0.000 | 0.000 |
| 2.86 | 0.000 | 0.000 | 0.000 | 0.000 | 0.000 |
| 3.06 | 0.000 | 0.000 | 0.000 | 0.000 | 0.000 |
| 3.26 | 0.000 | 0.000 | 0.000 | 0.000 | 0.000 |
| 3.46 | 0.000 | 0.000 | 0.000 | 0.000 | 0.000 |

### The (001) face

The slab has 32 atoms in 2 repeats of the crystal, and as cut is 15.7 Å thick. No thicker one was run in DFT.

This is VASP's electrostatic energy of an electron, averaged over planes, on the slab's own zero. Each pair is a height above the slab's middle in Å and the energy in eV.

```
−14.55 4.958; −14.05 4.959; −13.55 4.959; −13.05 4.960; −12.55 4.960; −12.05 4.961; −11.55 4.961; −11.05 4.961; −10.55 4.959; −10.05 4.949; −9.55 4.892; −9.05 4.587; −8.55 2.959; −8.05 −1.681; −7.55 −4.594; −7.05 −7.655; −6.55 −4.271; −6.05 −3.779; −5.55 −2.273; −5.05 −3.480; −4.55 −6.314; −4.05 −5.927; −3.55 −2.431; −3.05 −2.754; −2.55 −3.210; −2.05 −4.451; −1.55 −7.483; −1.05 −4.577; −0.55 −0.905; −0.05 2.368; 0.45 0.130; 0.95 −4.026; 1.45 −7.150; 1.95 −5.499; 2.45 −3.000; 2.95 −3.101; 3.45 −2.115; 3.95 −5.263; 4.45 −6.447; 4.95 −4.195; 5.45 −2.142; 5.95 −3.643; 6.45 −3.891; 6.95 −7.308; 7.45 −5.442; 7.95 −2.348; 8.45 2.106; 8.95 4.432; 9.45 4.863; 9.95 4.943; 10.45 4.958; 10.95 4.961; 11.45 4.961; 11.95 4.961; 12.45 4.960; 12.95 4.960; 13.45 4.959; 13.95 4.959; 14.45 4.959
```

The vacuum level, read 1.5 Å from the cell's edge, is 4.959 eV. It changes by 0.001 eV over the next 0.7 Å inward.

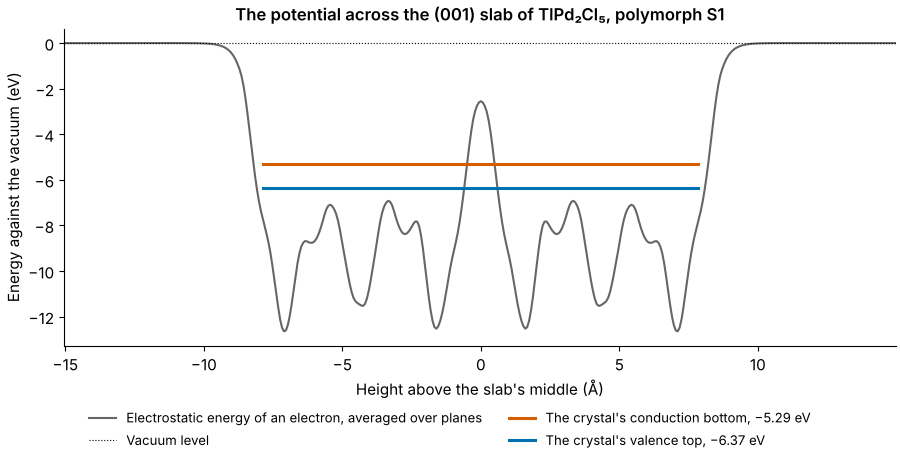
The potential across the (001) slab in r²SCAN+rVV10, with the crystal's band edges placed on it.

VASP printed the potential at each atom's core, and the levels at the k-points of the slab's highest filled one and its lowest empty one:

```
 average (electrostatic) potential at core
       1-153.8311       2-154.8651       3-153.8769       4-154.9745       5-155.0969
       6-154.9109       7-155.0820       8-154.0436       9-155.1632      10-154.1576
      11-154.1576      12-155.1632      13-154.0436      14-155.0821      15-154.9109
      16-155.0969      17-154.9745      18-153.8769      19-154.8651      20-153.8312
      21-103.5870      22-103.5575      23-103.5743      24-103.6735      25-103.6735
      26-103.5743      27-103.5575      28-103.5870      29 -59.2488      30 -58.9569
      31 -58.9569      32 -59.2488

 k-point    10 :       0.5000    0.5000    0.0000
  band No.  band energies     occupation 
    170      -1.6602      2.00000
    171      -1.4688      2.00000
    172      -1.4278      2.00000
    173      -0.3169      0.00000
    174      -0.1357      0.00000
    175      -0.0493      0.00000
```

The potential at each atom's core, in eV, is compared with that at the same site of the crystal. The atoms marked as inner give the shift between the two zeros, and the others show how far the face's influence reaches.

| Atom | Height (Å) | In the slab | In the crystal | Shift | Inner |
| --- | --- | --- | --- | --- | --- |
| Cl 1 | −7.98 | −153.831 | −150.533 | −3.298 |  |
| Tl 29 | −7.32 | −59.249 | −55.339 | −3.910 |  |
| Cl 2 | −7.19 | −154.865 | −151.551 | −3.314 |  |
| Cl 3 | −6.99 | −153.877 | −150.438 | −3.439 |  |
| Pd 21 | −6.10 | −103.587 | −100.040 | −3.547 |  |
| Pd 22 | −5.89 | −103.558 | −99.986 | −3.572 |  |
| Cl 4 | −4.96 | −154.975 | −151.450 | −3.525 |  |
| Cl 5 | −4.54 | −155.097 | −151.382 | −3.715 |  |
| Cl 6 | −4.21 | −154.911 | −151.382 | −3.529 |  |
| Cl 7 | −3.83 | −155.082 | −151.450 | −3.632 |  |
| Pd 23 | −2.88 | −103.574 | −99.986 | −3.589 | yes |
| Pd 24 | −2.69 | −103.674 | −100.040 | −3.633 | yes |
| Cl 8 | −1.72 | −154.044 | −150.438 | −3.606 | yes |
| Cl 9 | −1.60 | −155.163 | −151.551 | −3.612 | yes |
| Tl 30 | −1.13 | −58.957 | −55.339 | −3.618 | yes |
| Cl 10 | −0.88 | −154.158 | −150.533 | −3.624 | yes |
| Cl 11 | 0.88 | −154.158 | −150.533 | −3.624 | yes |
| Tl 31 | 1.13 | −58.957 | −55.339 | −3.618 | yes |
| Cl 12 | 1.60 | −155.163 | −151.551 | −3.612 | yes |
| Cl 13 | 1.72 | −154.044 | −150.438 | −3.606 | yes |
| Pd 25 | 2.69 | −103.674 | −100.040 | −3.633 | yes |
| Pd 26 | 2.88 | −103.574 | −99.986 | −3.589 | yes |
| Cl 14 | 3.83 | −155.082 | −151.450 | −3.632 |  |
| Cl 15 | 4.21 | −154.911 | −151.382 | −3.529 |  |
| Cl 16 | 4.54 | −155.097 | −151.382 | −3.715 |  |
| Cl 17 | 4.96 | −154.975 | −151.450 | −3.525 |  |
| Pd 27 | 5.89 | −103.558 | −99.986 | −3.572 |  |
| Pd 28 | 6.10 | −103.587 | −100.040 | −3.547 |  |
| Cl 18 | 6.99 | −153.877 | −150.438 | −3.439 |  |
| Cl 19 | 7.19 | −154.865 | −151.551 | −3.314 |  |
| Tl 32 | 7.32 | −59.249 | −55.339 | −3.910 |  |
| Cl 20 | 7.98 | −153.831 | −150.533 | −3.298 |  |

The 12 inner atoms' mean shift is −3.614 eV, with a scatter of 0.014.

So the crystal's valence top lies at 2.205 + (−3.614) = −1.409 eV on the slab's zero. The ionisation energy is 4.959 − (−1.409) = 6.368 eV. The electron affinity is that less the gap, 6.368 − 1.073 = 5.295 eV.

To test the mesh, the slab's starting geometry is run on 4×4×1 and on 5×5×1. The cores' potentials and the planar averages, on each in turn:

```
 average (electrostatic) potential at core
       1-153.7560       2-154.8254       3-153.8007       4-154.9113       5-154.9672
       6-154.8210       7-154.9789       8-153.9606       9-155.0794      10-154.0837
      11-154.0838      12-155.0794      13-153.9606      14-154.9790      15-154.8210
      16-154.9673      17-154.9113      18-153.8007      19-154.8255      20-153.7561
      21-103.5141      22-103.4928      23-103.4844      24-103.5889      25-103.5889
      26-103.4844      27-103.4929      28-103.5141      29 -59.3751      30 -58.8827
      31 -58.8827      32 -59.3751

−13.55 4.867; −12.05 4.866; −10.55 4.862; −9.05 4.319; −7.55 −4.910; −6.05 −3.466; −4.55 −6.021; −3.05 −2.626; −1.55 −7.404; −0.05 2.444; 1.45 −7.071; 2.95 −2.984; 4.45 −6.114; 5.95 −3.307; 7.45 −5.833; 8.95 4.094; 10.45 4.860; 11.95 4.866; 13.45 4.867

 average (electrostatic) potential at core
       1-153.7566       2-154.8258       3-153.8012       4-154.9113       5-154.9674
       6-154.8211       7-154.9790       8-153.9608       9-155.0795      10-154.0839
      11-154.0840      12-155.0795      13-153.9609      14-154.9791      15-154.8212
      16-154.9675      17-154.9114      18-153.8013      19-154.8258      20-153.7567
      21-103.5141      22-103.4928      23-103.4843      24-103.5888      25-103.5889
      26-103.4844      27-103.4929      28-103.5141      29 -59.3750      30 -58.8830
      31 -58.8830      32 -59.3751

−13.55 4.867; −12.05 4.867; −10.55 4.862; −9.05 4.319; −7.55 −4.910; −6.05 −3.466; −4.55 −6.022; −3.05 −2.626; −1.55 −7.404; −0.05 2.444; 1.45 −7.071; 2.95 −2.984; 4.45 −6.115; 5.95 −3.307; 7.45 −5.833; 8.95 4.095; 10.45 4.861; 11.95 4.866; 13.45 4.867
```

The vacuum level less the inner cores' mean is 4.867 − (−121.513) = 126.380 eV on the first, and 4.867 − (−121.513) = 126.380 on the second.

At each point of the relaxation the driver returned the mean vacuum level and the held cores' mean potential, in eV.

| Point | Vacuum | Cores | Difference |
| --- | --- | --- | --- |
| 1 | 4.867 | −121.513 | 126.380 |
| 2 | 4.963 | −121.606 | 126.569 |
| 3 | 4.959 | −121.595 | 126.554 |

For both energies the error in eV is 0.014 for the inner cores' scatter, 0.015 for the last step of the relaxation and 0.000 for the mesh, which combine as √(0.014² + 0.015² + 0.000²) = 0.021. The slab's highest filled level lies 0.02 eV below the crystal's valence top. Within the atoms' spheres it is 77% Pd d, 18% Cl p and 3% Tl s, with 44% on the 38% of the atoms that lie within 2.5 Å of the outermost. The slab's lowest empty level lies 0.02 eV above the crystal's conduction bottom. Within the atoms' spheres it is 73% Pd d, 21% Cl p and 4% Cl s, with 6% on the 38% of the atoms that lie within 2.5 Å of the outermost.

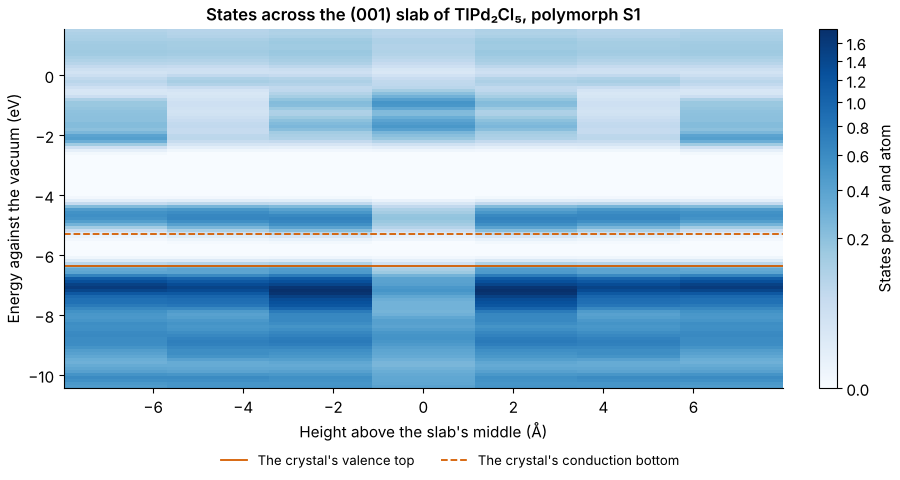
The density of states in slices across the (001) slab in r²SCAN+rVV10, counting only what lies within the atoms' spheres, with each atom shared between its two nearest slices. It comes from a 4×4×1 mesh with each level broadened by a Gaussian of 0.1 eV, so edges are blurred and a wide band can show false dips. The colour scale is stretched at its low end, so that faint states show.

These are the states per eV and atom near the edges, by slices of height in Å, for the upper half of the slab. Energies are in eV from the crystal's valence top.

| Energy | −1.1 to 1.1 | 1.1 to 3.4 | 3.4 to 5.7 | 5.7 to 8.0 |
| --- | --- | --- | --- | --- |
| −2.42 | 0.532 | 0.745 | 0.687 | 0.597 |
| −2.22 | 0.500 | 0.642 | 0.573 | 0.613 |
| −2.02 | 0.393 | 0.528 | 0.497 | 0.560 |
| −1.82 | 0.421 | 0.632 | 0.486 | 0.519 |
| −1.62 | 0.300 | 0.642 | 0.408 | 0.503 |
| −1.42 | 0.288 | 1.011 | 0.627 | 0.644 |
| −1.22 | 0.289 | 1.258 | 0.880 | 0.857 |
| −1.02 | 0.365 | 1.503 | 0.983 | 0.947 |
| −0.82 | 0.516 | 1.768 | 1.339 | 1.422 |
| −0.62 | 0.416 | 1.441 | 1.336 | 1.477 |
| −0.42 | 0.394 | 1.129 | 0.980 | 1.101 |
| −0.22 | 0.158 | 0.470 | 0.386 | 0.379 |
| −0.02 | 0.090 | 0.322 | 0.278 | 0.243 |
| 0.18 | 0.005 | 0.016 | 0.013 | 0.011 |
| 0.38 | 0.000 | 0.000 | 0.000 | 0.000 |
| 0.58 | 0.000 | 0.000 | 0.000 | 0.000 |
| 0.78 | 0.000 | 0.000 | 0.000 | 0.000 |
| 0.98 | 0.004 | 0.021 | 0.009 | 0.002 |
| 1.18 | 0.047 | 0.215 | 0.118 | 0.047 |
| 1.38 | 0.136 | 0.557 | 0.424 | 0.279 |
| 1.58 | 0.182 | 0.681 | 0.645 | 0.537 |
| 1.78 | 0.137 | 0.498 | 0.588 | 0.546 |
| 1.98 | 0.062 | 0.234 | 0.268 | 0.231 |
| 2.18 | 0.002 | 0.007 | 0.007 | 0.006 |
| 2.38 | 0.000 | 0.000 | 0.000 | 0.000 |
| 2.58 | 0.000 | 0.000 | 0.000 | 0.000 |
| 2.78 | 0.000 | 0.000 | 0.000 | 0.000 |
| 2.98 | 0.000 | 0.000 | 0.000 | 0.000 |
| 3.18 | 0.000 | 0.000 | 0.000 | 0.000 |
| 3.38 | 0.000 | 0.000 | 0.000 | 0.000 |

### The hybrid's correction

A semilocal functional usually puts a crystal's filled levels too high and its gap too narrow. The effect of the hybrid HSE06 is found on a thin slab of 16 atoms cut on (0 1 −1) and relaxed in PET-MAD, and on the crystal. Each is run in both functionals at one geometry, cutoff (500 eV) and mesh, so that those errors cancel. The slab gives the move of the valence top against the vacuum, and the crystal the change of the gap.

The thin slab in r²SCAN+rVV10, with its cycles, its levels at the two edges and its planar average:

```
       N       E                     dE             d eps       ncg     rms          rms(c)
DAV:   1    -0.258915112422E+03   -0.25892E+03   -0.31088E+00   975   0.110E+01    0.230E+00
DAV:   2    -0.258930033017E+03   -0.14921E-01   -0.26524E-01  1500   0.332E+00    0.240E+00
DAV:   3    -0.258929690027E+03    0.34299E-03   -0.76110E-03  1335   0.554E-01    0.222E+00
DAV:   4    -0.258934883540E+03   -0.51935E-02   -0.28515E-02  1335   0.134E+00    0.735E-01
DAV:   5    -0.258936546245E+03   -0.16627E-02   -0.43457E-03  1440   0.416E-01    0.306E-01
DAV:   6    -0.258936053555E+03    0.49269E-03   -0.24529E-03  1380   0.486E-01    0.219E-01
DAV:   7    -0.258936323802E+03   -0.27025E-03   -0.41723E-04  1320   0.185E-01    0.100E-01
DAV:   8    -0.258936375992E+03   -0.52190E-04   -0.12159E-04  1410   0.848E-02    0.432E-02
DAV:   9    -0.258936394367E+03   -0.18375E-04   -0.10937E-05   675   0.436E-02    0.347E-02
DAV:  10    -0.258936423111E+03   -0.28744E-04   -0.33970E-05  1020   0.338E-02    0.170E-02
DAV:  11    -0.258936436658E+03   -0.13546E-04   -0.48136E-06   600   0.266E-02    0.823E-03
DAV:  12    -0.258936452254E+03   -0.15597E-04   -0.44082E-06   600   0.159E-02    0.352E-03
DAV:  13    -0.258936460376E+03   -0.81218E-05   -0.32085E-06   630   0.189E-02    0.189E-03
DAV:  14    -0.258936465395E+03   -0.50189E-05   -0.28541E-06   600   0.122E-02    0.251E-03
DAV:  15    -0.258936473867E+03   -0.84719E-05   -0.35628E-06   675   0.146E-02    0.141E-03
DAV:  16    -0.258936476903E+03   -0.30359E-05   -0.22157E-06   630   0.110E-02
   1 F= -.25893648E+03 E0= -.25893648E+03  d E =-.632461E-34

 k-point     2 :       0.3333    0.0000    0.0000
  band No.  band energies     occupation 
     84      -3.8748      2.00000
     85      -3.7968      2.00000
     86      -3.5682      2.00000
     87      -2.1001      0.00000
     88      -1.9936      0.00000
     89      -1.7079      0.00000

 k-point     4 :       0.3333    0.5000    0.0000
  band No.  band energies     occupation 
     84      -3.9349      2.00000
     85      -3.7624      2.00000
     86      -3.5719      2.00000
     87      -2.1196      0.00000
     88      -1.9330      0.00000
     89      -1.8101      0.00000

−8.82 2.817; −8.32 2.817; −7.82 2.817; −7.32 2.817; −6.82 2.816; −6.32 2.816; −5.82 2.816; −5.32 2.816; −4.82 2.814; −4.32 2.805; −3.82 2.756; −3.32 2.495; −2.82 1.092; −2.32 −4.678; −1.82 −11.062; −1.32 −9.826; −0.82 −5.942; −0.32 −3.762; 0.18 −3.593; 0.68 −5.107; 1.18 −8.645; 1.68 −11.502; 2.18 −7.001; 2.68 −0.067; 3.18 2.292; 3.68 2.719; 4.18 2.798; 4.68 2.812; 5.18 2.815; 5.68 2.816; 6.18 2.816; 6.68 2.816; 7.18 2.816; 7.68 2.817; 8.18 2.817; 8.68 2.817
```

The crystal in r²SCAN+rVV10:

```
       N       E                     dE             d eps       ncg     rms          rms(c)
DAV:   1    -0.260163570252E+03   -0.26016E+03   -0.31960E+00  2685   0.117E+01    0.248E+00
DAV:   2    -0.260164332056E+03   -0.76180E-03   -0.24279E-01  3855   0.490E+00    0.191E+00
DAV:   3    -0.260165258872E+03   -0.92682E-03   -0.27755E-02  3330   0.205E+00    0.115E+00
DAV:   4    -0.260166661797E+03   -0.14029E-02   -0.11450E-02  3675   0.980E-01    0.182E-01
DAV:   5    -0.260166511006E+03    0.15079E-03   -0.20086E-03  3600   0.421E-01    0.118E-01
DAV:   6    -0.260166513824E+03   -0.28180E-05   -0.35159E-04  3210   0.129E-01    0.569E-02
DAV:   7    -0.260166507520E+03    0.63040E-05   -0.71552E-05  3540   0.678E-02    0.229E-02
DAV:   8    -0.260166512542E+03   -0.50210E-05   -0.52305E-06  1500   0.289E-02    0.892E-03
DAV:   9    -0.260166512956E+03   -0.41415E-06   -0.39454E-06  1500   0.224E-02
   1 F= -.26016651E+03 E0= -.26016651E+03  d E =-.255341E-16

 k-point     9 :       0.3333    0.3333    0.5000
  band No.  band energies     occupation 
     84       1.7979      2.00000
     85       1.8884      2.00000
     86       2.1882      2.00000
     87       3.4910      0.00000
     88       3.6685      0.00000
     89       3.7997      0.00000

 k-point    10 :      -0.3333    0.3333    0.5000
  band No.  band energies     occupation 
     84       1.7567      2.00000
     85       1.9162      2.00000
     86       2.1543      2.00000
     87       3.3634      0.00000
     88       3.5284      0.00000
     89       3.9180      0.00000
```

The thin slab in HSE06, with its cycles, its levels at the two edges and its planar average:

```
       N       E                     dE             d eps       ncg     rms          rms(c)
DAV:   1    -0.555690653637E+02   -0.55569E+02   -0.30320E+00  1344   0.135E+01    0.420E+00
DAV:   2    -0.557078282091E+02   -0.13876E+00   -0.56052E-01  1596   0.384E+00    0.359E+00
DAV:   3    -0.556947058410E+02    0.13122E-01   -0.36543E-02  1512   0.136E+00    0.284E+00
DAV:   4    -0.556821141623E+02    0.12592E-01   -0.90530E-02  1296   0.271E+00    0.783E-01
DAV:   5    -0.556768949896E+02    0.52192E-02   -0.14860E-02  1368   0.148E+00    0.494E-01
DAV:   6    -0.556759036428E+02    0.99135E-03   -0.75404E-03  1500   0.804E-01    0.162E-01
DAV:   7    -0.556762307324E+02   -0.32709E-03   -0.13583E-03  1260   0.499E-01    0.138E-01
DAV:   8    -0.556762356155E+02   -0.48830E-05   -0.19379E-03  1404   0.404E-01    0.128E-01
DAV:   9    -0.556760437520E+02    0.19186E-03   -0.35847E-04  1248   0.301E-01    0.835E-02
DAV:  10    -0.556760844174E+02   -0.40665E-04   -0.18841E-04  1500   0.581E-02    0.464E-02
DAV:  11    -0.556761104106E+02   -0.25993E-04   -0.36216E-05  1272   0.466E-02    0.286E-02
DAV:  12    -0.556761490343E+02   -0.38624E-04   -0.49857E-05  1404   0.843E-02    0.404E-02
DAV:  13    -0.556761624180E+02   -0.13384E-04   -0.21585E-05  1176   0.252E-02    0.414E-02
DAV:  14    -0.556761655267E+02   -0.31087E-05   -0.85579E-07   708   0.118E-02    0.378E-02
DAV:  15    -0.556761757540E+02   -0.10227E-04   -0.60404E-05  1404   0.898E-02    0.995E-03
DAV:  16    -0.556761847529E+02   -0.89989E-05   -0.17991E-05  1152   0.220E-02    0.118E-02
DAV:  17    -0.556761898001E+02   -0.50472E-05   -0.62447E-07   648   0.151E-02    0.741E-03
DAV:  18    -0.556762230065E+02   -0.33206E-04   -0.40918E-05  1296   0.587E-02    0.209E-02
DAV:  19    -0.556762227446E+02    0.26199E-06   -0.10681E-05  1092   0.512E-02
   1 F= -.55676223E+02 E0= -.55676223E+02  d E =-.440875E-38

 k-point     2 :       0.3333    0.0000    0.0000
  band No.  band energies     occupation 
     84      -4.6281      2.00000
     85      -4.5964      2.00000
     86      -4.3707      2.00000
     87      -1.6062      0.00000
     88      -1.5144      0.00000
     89      -1.1945      0.00000

 k-point     4 :       0.3333    0.5000    0.0000
  band No.  band energies     occupation 
     84      -4.6169      2.00000
     85      -4.5852      2.00000
     86      -4.3838      2.00000
     87      -1.6443      0.00000
     88      -1.4433      0.00000
     89      -1.2977      0.00000

−8.82 2.808; −8.32 2.808; −7.82 2.808; −7.32 2.808; −6.82 2.808; −6.32 2.807; −5.82 2.807; −5.32 2.806; −4.82 2.804; −4.32 2.795; −3.82 2.747; −3.32 2.488; −2.82 1.097; −2.32 −4.653; −1.82 −11.026; −1.32 −9.783; −0.82 −5.927; −0.32 −3.774; 0.18 −3.608; 0.68 −5.102; 1.18 −8.606; 1.68 −11.464; 2.18 −6.971; 2.68 −0.056; 3.18 2.287; 3.68 2.710; 4.18 2.788; 4.68 2.803; 5.18 2.806; 5.68 2.807; 6.18 2.807; 6.68 2.807; 7.18 2.808; 7.68 2.808; 8.18 2.808; 8.68 2.808
```

The crystal in HSE06:

```
       N       E                     dE             d eps       ncg     rms          rms(c)
DAV:   1    -0.554578371100E+02   -0.55458E+02   -0.30876E+00  3296   0.142E+01    0.413E+00
DAV:   2    -0.556004417170E+02   -0.14260E+00   -0.57493E-01  3760   0.427E+00    0.360E+00
DAV:   3    -0.555898038747E+02    0.10638E-01   -0.36768E-02  3640   0.131E+00    0.288E+00
DAV:   4    -0.555751815868E+02    0.14622E-01   -0.85696E-02  3328   0.282E+00    0.796E-01
DAV:   5    -0.555698701863E+02    0.53114E-02   -0.13783E-02  3496   0.148E+00    0.437E-01
DAV:   6    -0.555693445760E+02    0.52561E-03   -0.68201E-03  3688   0.839E-01    0.155E-01
DAV:   7    -0.555694090886E+02   -0.64513E-04   -0.14227E-03  2888   0.570E-01    0.104E-01
DAV:   8    -0.555696034263E+02   -0.19434E-03   -0.22669E-03  3488   0.492E-01    0.166E-01
DAV:   9    -0.555692356130E+02    0.36781E-03   -0.54579E-04  3000   0.412E-01    0.800E-02
DAV:  10    -0.555693040749E+02   -0.68462E-04   -0.34630E-04  3608   0.854E-02    0.340E-02
DAV:  11    -0.555693089529E+02   -0.48780E-05   -0.31494E-05  3400   0.659E-02    0.220E-02
DAV:  12    -0.555693152354E+02   -0.62825E-05   -0.37726E-05  3272   0.640E-02    0.303E-02
DAV:  13    -0.555693151799E+02    0.55548E-07   -0.91626E-06  2056   0.267E-02
   1 F= -.55569315E+02 E0= -.55569315E+02  d E =-.123746E-71

 k-point     9 :       0.3333    0.3333    0.5000
  band No.  band energies     occupation 
     84       1.0742      2.00000
     85       1.2208      2.00000
     86       1.4440      2.00000
     87       3.9809      0.00000
     88       4.1605      0.00000
     89       4.3099      0.00000

 k-point    10 :      -0.3333    0.3333    0.5000
  band No.  band energies     occupation 
     84       1.0395      2.00000
     85       1.2436      2.00000
     86       1.4239      2.00000
     87       3.8544      0.00000
     88       4.0065      0.00000
     89       4.4306      0.00000
```

| eV | r²SCAN+rVV10 | HSE06 |
| --- | --- | --- |
| Slab (3×2×1): vacuum level | 2.817 | 2.808 |
| Slab: highest filled level | −3.568 | −4.371 |
| Slab: their difference | 6.385 | 7.179 |
| Crystal (3×3×2): highest filled level | 2.188 | 1.444 |
| Crystal: lowest empty level | 3.363 | 3.854 |
| Crystal: gap on that mesh | 1.175 | 2.410 |

HSE06 changes the ionisation energy by 7.179 − 6.385 = +0.794 eV, and the gap by +1.235 eV, to 2.31. The electron affinity therefore changes by −0.441 eV. These changes are applied to every face, which assumes that the thin slab's levels respond as the crystal's do. As a test, the thin slab's own gap goes from 1.448 to 2.727 eV, a change that differs from the crystal's by 0.044 eV. That is taken as the error of the shift, though it tests the gap and not the valence top alone.

### The alignment

| Face | Ionisation energy, r²SCAN+rVV10 (eV) | Electron affinity (eV) | Ionisation energy, shifted by HSE06 (eV) | Electron affinity (eV) |
| --- | --- | --- | --- | --- |
| (0 1 −1) | 6.33 | 5.26 | 7.12 | 4.81 |
| (010) | 6.31 | 5.24 | 7.11 | 4.80 |
| (001) | 6.37 | 5.29 | 7.16 | 4.85 |

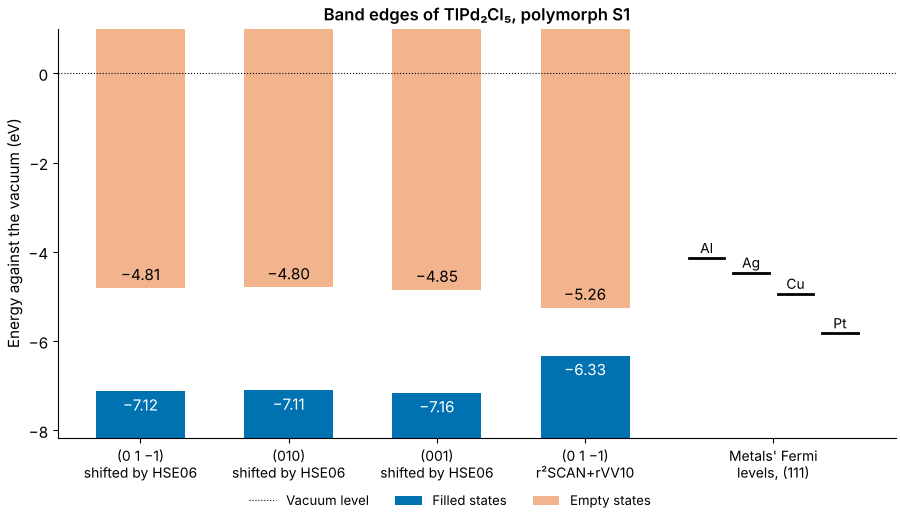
The band edges against the vacuum, face by face, beside the Fermi levels of metals as calculated in r²SCAN+rVV10.

In r²SCAN+rVV10 the (0 1 −1) slab has no state as much as 0.15 eV inside the crystal's gap, on its k-mesh.

By the Schottky–Mott rule a metal of work function Φ has a barrier of Φ less the affinity for electrons, and of the ionisation energy less Φ for holes. A negative barrier means that carriers spill in. Real interfaces have states of their own, which draw the barriers toward a common value. The metals' work functions come from (111) slabs, calculated in r²SCAN+rVV10 by the same method. For each, the Fermi level and the planar average were:

```
Al, 9 layers, 20×20×1 mesh

 E-fermi :   4.0038     XC(G=0):  -7.6679     alpha+bet : -9.9940

−14.64 8.146; −13.14 8.146; −11.64 8.032; −10.14 3.371; −8.64 −3.695; −7.14 −11.490; −5.64 3.044; −4.14 −6.661; −2.64 −9.401; −1.14 3.188; 0.36 −9.142; 1.86 −6.858; 3.36 3.047; 4.86 −11.383; 6.36 −4.547; 7.86 2.814; 9.36 −13.411; 10.86 7.278; 12.36 8.130; 13.86 8.147; 15.36 8.145
```

So Al has 8.146 − (4.004) = 4.14 eV.

```
Ag, 9 layers, 20×20×1 mesh

 E-fermi :   3.0705     XC(G=0):  -8.9833     alpha+bet : -6.3007

−15.12 7.538; −13.62 7.537; −12.12 7.489; −10.62 5.384; −9.12 −10.134; −7.62 −4.396; −6.12 2.654; −4.62 −13.264; −3.12 0.235; −1.62 −0.237; −0.12 −13.071; 1.38 2.918; 2.88 −5.026; 4.38 −9.917; 5.88 3.656; 7.38 −9.875; 8.88 −4.741; 10.38 3.585; 11.88 7.450; 13.38 7.536; 14.88 7.538
```

So Ag has 7.538 − (3.070) = 4.47 eV.

```
Cu, 10 layers, 22×22×1 mesh

 E-fermi :   1.7365     XC(G=0):  -9.4817     alpha+bet : -7.3724

−14.81 6.679; −13.31 6.674; −11.81 6.627; −10.31 4.255; −8.81 −5.879; −7.31 −8.695; −5.81 −1.137; −4.31 0.255; −2.81 −7.567; −1.31 −7.301; 0.19 0.661; 1.69 −1.623; 3.19 −9.003; 4.69 −5.147; 6.19 1.355; 7.69 −3.765; 9.19 −9.046; 10.69 5.743; 12.19 6.656; 13.69 6.675; 15.19 6.680
```

So Cu has 6.679 − (1.736) = 4.94 eV.

```
Pt, 9 layers, 20×20×1 mesh

 E-fermi :   4.3449     XC(G=0): -10.1580     alpha+bet : -9.2344

−14.69 10.172; −13.19 10.170; −11.69 10.127; −10.19 6.765; −8.69 −10.223; −7.19 −10.721; −5.69 3.965; −4.19 −12.144; −2.69 −10.215; −1.19 3.995; 0.31 −12.902; 1.81 −9.117; 3.31 3.831; 4.81 −13.684; 6.31 −8.427; 7.81 4.113; 9.31 −14.334; 10.81 9.616; 12.31 10.164; 13.81 10.171; 15.31 10.172
```

So Pt has 10.172 − (4.345) = 5.83 eV.

The barriers are those on (0 1 −1) in the HSE06-shifted levels, whose ionisation energy is 7.12 eV and affinity 4.81 eV. Another face's differ as its edges do.

| Metal | Φ on (111) (eV) | Barrier for electrons (eV) | Barrier for holes (eV) |
| --- | --- | --- | --- |
| Al | 4.14 | −0.67 | 2.98 |
| Ag | 4.47 | −0.35 | 2.66 |
| Cu | 4.94 | 0.13 | 2.18 |
| Pt | 5.83 | 1.01 | 1.30 |

### Result

On (0 1 −1), the lowest of the faces that give band edges in DFT, the ionisation energy is 7.12 ± 0.06 eV and the electron affinity 4.81 ± 0.06 eV in the HSE06-shifted levels, with a gap of 2.31 eV. The error in eV is 0.004 for the inner cores' scatter, 0.038 for the last step of the relaxation, 0.000 for the mesh and 0.044 for the hybrid's shift, which combine as √(0.004² + 0.038² + 0.000² + 0.044²) = 0.058, and leaves out the functional's own. In r²SCAN+rVV10 they are 6.33 and 5.26 eV, which shows how much the functional matters. In the HSE06-shifted levels they are 7.11 and 4.80 eV on (010) and 7.16 and 4.85 eV on (001).

By the Schottky–Mott rule, which ignores the interface's own states, the barrier for electrons from Al is none, and that for holes from Pt is 1.30 eV. Water's redox levels weren't simulated, so nothing is claimed about splitting it.

### Limits

The faces are clean and in vacuum. Water, adsorbates or another termination add dipoles, which would move these levels. Spin–orbit coupling is left out, and would move an edge that lies on a heavy element.

## Adsorption of small molecules on TlPd₂Cl₅, polymorph S1

### Set-up

The slabs are cut from polymorph S1, as DFT relaxed it. Its indices are those of the surface energies.

The adsorption energy is E = E_both − E_slab − E_molecule, which is negative where the molecule binds. It bears on how the crystal takes to air, and on its use as a sensor or a catalyst.

The face is (0 1 −1), on its best cut. It is in a slab of 96 atoms whose surface cell is 12.87 by 9.65 Å at 80.8°, with one molecule in it. The sites are searched in PET-MAD, an open machine-learned potential trained on r²SCAN, with the D3 dispersion correction added. D3 alone treats Pd as Ag. In each try the molecule is turned at random, lowered at a random place until it touches, and relaxed together with 28 of the slab's atoms. Those over 4 Å under the top are held. Water is also started split, as OH and H. A molecule counts as split if its own bonds have changed. After each try the molecule is taken away and the face relaxed again. If that lies over 0.05 eV under the clean face, the molecule has also set off a change of the face, and E_slab is the changed face's energy. A try doesn't count if it gains over 6 eV, if it only swaps an H with the slab, or if the molecule or a piece of it ends over 4.5 Å from the slab.

### The search

PET-MAD returned −331.5116 eV for the clean slab, and the following for the molecules alone.

| Molecule | Energy (eV) | Bonds (Å) |
| --- | --- | --- |
| H₂O | −15.3019 | O–H 0.96, O–H 0.96 |
| CO₂ | −24.7570 | C–O 1.16, C–O 1.16 |
| CO | −16.0395 | O–C 1.13 |
| NH₃ | −20.7768 | N–H 1.01, N–H 1.01, N–H 1.01 |

#### H₂O

The contacts are the shortest distance from each of the molecule's elements to the slab, and name the molecule's atom first. The height is its mean above the face's outermost atom.

| Started | Ended | Energy (eV) | E_slab (eV) | Adsorption energy (eV) | Its bonds (Å) | Closest contacts (Å) | Height (Å) | Face's largest move (Å) | Counts |
| --- | --- | --- | --- | --- | --- | --- | --- | --- | --- |
| split | whole | −347.2792 | −331.5116 | −0.466 | O–H 0.96, O–H 0.97 | H–Cl 2.49, O–Tl 2.83 | 1.15 | 0.14 | yes |
| whole | whole | −347.2790 | −331.5116 | −0.465 | O–H 0.96, O–H 0.97 | H–Cl 2.48, O–Tl 2.83 | 1.15 | 0.13 | yes |
| whole | whole | −347.2786 | −331.5116 | −0.465 | O–H 0.96, O–H 0.97 | H–Cl 2.48, O–Tl 2.82 | 1.11 | 0.14 | yes |
| whole | whole | −347.2785 | −331.5116 | −0.465 | O–H 0.96, O–H 0.96 | H–Cl 2.47, O–Tl 2.83 | 1.12 | 0.15 | yes |
| split | whole | −347.2767 | −331.5116 | −0.463 | O–H 0.96, O–H 0.96 | H–Cl 2.47, O–Tl 2.82 | 1.11 | 0.15 | yes |
| whole | whole | −347.2526 | −331.5116 | −0.439 | O–H 0.96, O–H 0.97 | H–Cl 2.33, O–Tl 2.83 | 1.00 | 0.22 | yes |
| split | whole | −347.2510 | −331.5116 | −0.437 | O–H 0.96, O–H 0.97 | H–Cl 2.36, O–Tl 2.84 | 1.04 | 0.20 | yes |
| whole | whole | −347.2503 | −331.5116 | −0.437 | O–H 0.96, O–H 0.97 | H–Cl 2.36, O–Tl 2.83 | 1.02 | 0.22 | yes |
| whole | whole | −347.2502 | −331.5116 | −0.437 | O–H 0.96, O–H 0.97 | H–Cl 2.36, O–Tl 2.85 | 1.01 | 0.27 | yes |
| split | whole | −347.2495 | −331.5116 | −0.436 | O–H 0.96, O–H 0.97 | H–Cl 2.35, O–Tl 2.82 | 1.02 | 0.26 | yes |
| whole | whole | −347.2309 | −331.5116 | −0.417 | O–H 0.96, O–H 0.97 | H–Cl 2.50, O–Tl 2.83 | 1.31 | 0.15 | yes |
| whole | whole | −347.2154 | −331.5116 | −0.402 | O–H 0.96, O–H 0.97 | H–Cl 2.56, O–Tl 2.85 | 1.27 | 0.17 | yes |
| whole | whole | −347.2134 | −331.5116 | −0.400 | O–H 0.96, O–H 0.97 | H–Cl 2.51, O–Tl 2.84 | 1.27 | 0.16 | yes |
| split | whole | −347.1615 | −331.5116 | −0.348 | O–H 0.96, O–H 0.97 | H–Cl 2.40, O–Tl 2.90 | 1.46 | 0.11 | yes |
| whole | whole | −347.0771 | −331.5116 | −0.264 | O–H 0.96, O–H 0.96 | H–Cl 2.70, O–Pd 3.16 | 1.93 | 0.07 | yes |
| whole | whole | −347.0575 | −331.5116 | −0.244 | O–H 0.96, O–H 0.96 | H–Cl 2.59, O–Cl 3.34 | 2.14 | 0.04 | yes |
| whole | whole | −347.0524 | −331.5116 | −0.239 | O–H 0.96, O–H 0.96 | H–Cl 2.39, O–Cl 3.34 | 2.11 | 0.10 | yes |
| split | whole | −347.0509 | −331.5116 | −0.237 | O–H 0.96, O–H 0.96 | H–Cl 2.50, O–Cl 3.29 | 2.24 | 0.07 | yes |
| whole | whole | −347.0230 | −331.5116 | −0.209 | O–H 0.96, O–H 0.96 | H–Cl 2.36, O–Cl 3.30 | 2.31 | 0.09 | yes |
| whole | whole | −346.9537 | −331.5116 | −0.140 | O–H 0.96, O–H 0.96 | H–Cl 2.54, O–Cl 3.39 | 2.58 | 0.07 | yes |
| split | whole | −346.4711 | −331.5116 | 0.342 | O–H 0.97, O–H 0.99 | H–Cl 2.02, O–Pd 2.10 | 0.24 | 1.90 | yes |
| split | split | −344.3945 | −331.5116 | 2.419 | O–H 0.97 | H–Cl 1.35, O–Tl 2.09 | −0.56 | 0.71 | yes |
| split | split | −344.2067 | −331.5116 | 2.607 | O–H 0.97 | H–Cl 1.43, O–Tl 2.17 | 0.68 | 0.87 | yes |
| split | split | −344.1603 | −331.5116 | 2.653 | O–H 0.96 | H–Cl 1.43, O–Tl 2.17 | 0.74 | 1.02 | yes |
| split | split | −344.0100 | −331.5116 | 2.804 | O–H 0.97 | H–Pd 1.61, O–Tl 2.06 | −0.26 | 0.51 | yes |
| split | split | −343.4149 | −331.5116 | 3.399 | O–H 1.04 | H–Cl 1.40, O–Tl 2.35 | −0.96 | 0.58 | yes, though still falling |
| split | split | −342.7874 | −331.5116 | 4.026 | O–H 0.98 | H–Cl 1.32, O–Cl 2.16 | 0.72 | 0.46 | yes, though still falling |
| split | whole | −342.7246 | −331.5116 | 4.089 | O–H 1.05, O–H 1.12 | H–Tl 1.92, O–Cl 2.11 | 0.28 | 0.85 | yes, though still falling |

#### CO₂

| Started | Ended | Energy (eV) | E_slab (eV) | Adsorption energy (eV) | Its bonds (Å) | Closest contacts (Å) | Height (Å) | Face's largest move (Å) | Counts |
| --- | --- | --- | --- | --- | --- | --- | --- | --- | --- |
| whole | whole | −356.6643 | −331.5116 | −0.396 | C–O 1.16, C–O 1.16 | C–Cl 3.21, O–Cl 3.34 | 1.86 | 0.05 | yes |
| whole | whole | −356.6571 | −331.5116 | −0.388 | C–O 1.16, C–O 1.16 | C–Cl 3.24, O–Cl 3.41 | 1.95 | 0.08 | yes |
| whole | whole | −356.6497 | −331.5116 | −0.381 | C–O 1.16, C–O 1.16 | O–Tl 3.26, C–Cl 3.56 | 1.96 | 0.10 | yes |
| whole | whole | −356.6209 | −331.5116 | −0.352 | C–O 1.16, C–O 1.16 | C–Cl 3.26, O–Cl 3.39 | 2.28 | 0.09 | yes |
| whole | whole | −356.6190 | −331.5116 | −0.350 | C–O 1.16, C–O 1.16 | C–Cl 3.34, O–Pd 3.37 | 2.48 | 0.06 | yes |
| whole | whole | −356.6061 | −331.5116 | −0.338 | C–O 1.16, C–O 1.16 | C–Cl 3.33, O–Tl 3.36 | 2.45 | 0.05 | yes |
| whole | whole | −356.6029 | −331.5116 | −0.334 | C–O 1.16, C–O 1.16 | O–Tl 3.31, C–Cl 3.36 | 2.49 | 0.09 | yes |
| whole | whole | −356.5895 | −331.5116 | −0.321 | C–O 1.16, C–O 1.16 | C–Cl 3.22, O–Cl 3.35 | 2.47 | 0.08 | yes |
| whole | whole | −356.5647 | −331.5116 | −0.296 | C–O 1.16, C–O 1.16 | C–Cl 3.22, O–Cl 3.32 | 2.70 | 0.07 | yes |
| whole | whole | −356.5621 | −331.5116 | −0.293 | C–O 1.16, C–O 1.16 | O–Cl 3.30, C–Cl 3.54 | 3.15 | 0.04 | yes |
| whole | whole | −356.5605 | −331.5116 | −0.292 | C–O 1.16, C–O 1.16 | O–Pd 3.06, C–Pd 3.64 | 2.77 | 0.07 | yes |
| whole | whole | −356.5546 | −331.5116 | −0.286 | C–O 1.16, C–O 1.16 | O–Tl 3.26, C–Cl 3.33 | 2.64 | 0.07 | yes |
| whole | whole | −356.5362 | −331.5116 | −0.268 | C–O 1.16, C–O 1.16 | O–Cl 3.27, C–Cl 3.36 | 2.69 | 0.04 | yes |
| whole | whole | −356.5097 | −331.5116 | −0.241 | C–O 1.16, C–O 1.16 | O–Tl 3.24, C–Tl 4.10 | 2.95 | 0.07 | yes |

#### CO

| Started | Ended | Energy (eV) | E_slab (eV) | Adsorption energy (eV) | Its bonds (Å) | Closest contacts (Å) | Height (Å) | Face's largest move (Å) | Counts |
| --- | --- | --- | --- | --- | --- | --- | --- | --- | --- |
| whole | whole | −347.7688 | −331.5116 | −0.218 | O–C 1.12 | C–Cl 3.34, O–Cl 3.58 | 1.95 | 0.05 | yes |
| whole | whole | −347.7604 | −331.5116 | −0.209 | O–C 1.12 | C–Cl 3.37, O–Cl 3.62 | 1.84 | 0.05 | yes |
| whole | whole | −347.7550 | −331.5116 | −0.204 | O–C 1.12 | C–Cl 3.27, O–Cl 3.53 | 1.94 | 0.07 | yes |
| whole | whole | −347.7466 | −331.5116 | −0.195 | O–C 1.13 | O–Cl 3.29, C–Cl 3.54 | 1.83 | 0.05 | yes |
| whole | whole | −347.7226 | −331.5116 | −0.172 | O–C 1.13 | C–Tl 3.42, O–Cl 3.78 | 2.68 | 0.08 | yes |
| whole | whole | −347.7204 | −331.5116 | −0.169 | O–C 1.13 | C–Cl 3.35, O–Cl 3.54 | 2.17 | 0.05 | yes |
| whole | whole | −347.7176 | −331.5116 | −0.167 | O–C 1.13 | C–Cl 3.41, O–Cl 3.41 | 2.49 | 0.06 | yes |
| whole | whole | −347.7167 | −331.5116 | −0.166 | O–C 1.13 | C–Cl 3.27, O–Cl 3.39 | 2.62 | 0.05 | yes |
| whole | whole | −347.7116 | −331.5116 | −0.161 | O–C 1.13 | C–Cl 3.32, O–Cl 3.48 | 2.66 | 0.06 | yes |
| whole | whole | −347.6983 | −331.5116 | −0.147 | O–C 1.12 | O–Cl 3.37, C–Cl 3.38 | 2.55 | 0.12 | yes |
| whole | whole | −347.6973 | −331.5116 | −0.146 | O–C 1.13 | O–Cl 3.37, C–Cl 3.38 | 2.48 | 0.06 | yes |
| whole | whole | −347.6955 | −331.5116 | −0.144 | O–C 1.13 | C–Pd 3.16, O–Cl 3.63 | 2.64 | 0.04 | yes |
| whole | whole | −347.6896 | −331.5116 | −0.139 | O–C 1.13 | C–Cl 3.39, O–Cl 3.42 | 2.87 | 0.04 | yes |
| whole | whole | −347.6689 | −331.5116 | −0.118 | O–C 1.12 | C–Cl 3.40, O–Cl 3.47 | 2.70 | 0.04 | yes |

#### NH₃

| Started | Ended | Energy (eV) | E_slab (eV) | Adsorption energy (eV) | Its bonds (Å) | Closest contacts (Å) | Height (Å) | Face's largest move (Å) | Counts |
| --- | --- | --- | --- | --- | --- | --- | --- | --- | --- |
| whole | whole | −352.7958 | −331.5116 | −0.507 | N–H 1.01, N–H 1.01, N–H 1.01 | H–Cl 2.51, N–Tl 2.79 | 1.55 | 0.14 | yes |
| whole | whole | −352.7953 | −331.5116 | −0.507 | N–H 1.01, N–H 1.01, N–H 1.01 | H–Cl 2.49, N–Tl 2.81 | 1.57 | 0.15 | yes |
| whole | whole | −352.7943 | −331.5116 | −0.506 | N–H 1.01, N–H 1.01, N–H 1.01 | H–Cl 2.51, N–Tl 2.79 | 1.56 | 0.12 | yes |
| whole | whole | −352.7687 | −331.5116 | −0.480 | N–H 1.01, N–H 1.01, N–H 1.01 | H–Cl 2.77, N–Tl 2.82 | 1.48 | 0.21 | yes |
| whole | whole | −352.7411 | −331.5116 | −0.453 | N–H 1.01, N–H 1.01, N–H 1.01 | H–Cl 2.81, N–Tl 2.82 | 1.71 | 0.17 | yes |
| whole | whole | −352.5686 | −331.5116 | −0.280 | N–H 1.01, N–H 1.01, N–H 1.01 | H–Cl 2.74, N–Tl 3.46 | 1.71 | 0.06 | yes |
| whole | whole | −352.5525 | −331.5116 | −0.264 | N–H 1.01, N–H 1.01, N–H 1.01 | H–Cl 2.68, N–Cl 3.60 | 1.72 | 0.06 | yes |
| whole | whole | −352.5412 | −331.5116 | −0.253 | N–H 1.01, N–H 1.01, N–H 1.01 | H–Cl 2.67, N–Cl 3.54 | 1.95 | 0.06 | yes |
| whole | whole | −352.5165 | −331.5116 | −0.228 | N–H 1.01, N–H 1.01, N–H 1.01 | H–Cl 2.78, N–Tl 3.50 | 2.30 | 0.07 | yes |
| whole | whole | −352.5030 | −331.5116 | −0.215 | N–H 1.01, N–H 1.01, N–H 1.01 | H–Cl 2.56, N–Cl 3.55 | 2.58 | 0.10 | yes |
| whole | whole | −352.4892 | −331.5116 | −0.201 | N–H 1.01, N–H 1.01, N–H 1.01 | H–Cl 2.51, N–Cl 3.44 | 2.57 | 0.19 | yes |
| whole | whole | −352.4815 | −331.5116 | −0.193 | N–H 1.01, N–H 1.01, N–H 1.01 | H–Cl 2.89, N–Cl 3.23 | 2.78 | 0.04 | yes |
| whole | whole | −352.4689 | −331.5116 | −0.180 | N–H 1.01, N–H 1.01, N–H 1.01 | H–Cl 2.91, N–Pd 3.86 | 2.88 | 0.08 | yes |
| whole | whole | −352.4323 | −331.5116 | −0.144 | N–H 1.01, N–H 1.01, N–H 1.01 | H–Cl 3.00, N–Cl 3.27 | 2.82 | 0.04 | yes |

For the most strongly bound try, NH₃, E = −352.7958 − (−331.5116) − (−20.7768) = −0.507 eV.

### The check in DFT

These lowest tries are run as they are in r²SCAN+rVV10, with a dipole correction, a 600 eV cutoff and a 2×2×1 mesh. Forces remain, since DFT relaxes nothing here and the held atoms never moved. For the clean slab VASP printed:

```
       N       E                     dE             d eps       ncg     rms          rms(c)
DAV:   1    -0.155864579876E+04   -0.15586E+04   -0.18635E+01  5160   0.123E+01    0.586E+00
DAV:   2    -0.155875436748E+04   -0.10857E+00   -0.22870E+00  8760   0.587E+00    0.511E+00
DAV:   3    -0.155875985132E+04   -0.54838E-02   -0.14057E-01  7728   0.152E+00    0.401E+00
DAV:   4    -0.155877381991E+04   -0.13969E-01   -0.78550E-02  7528   0.709E-01    0.621E-01
DAV:   5    -0.155877425912E+04   -0.43921E-03   -0.83990E-03  8584   0.290E-01    0.272E-01
DAV:   6    -0.155877426834E+04   -0.92189E-05   -0.13420E-03  6800   0.146E-01    0.139E-01
DAV:   7    -0.155877433377E+04   -0.65425E-04   -0.24984E-04  3592   0.782E-02
   1 F= -.15587743E+04 E0= -.15587743E+04  d E =-.198555-118

  FREE ENERGIE OF THE ION-ELECTRON SYSTEM (eV)
  ---------------------------------------------------
  free  energy   TOTEN  =     -1558.77433377 eV

  energy  without entropy=    -1558.77433377  energy(sigma->0) =    -1558.77433377

 dipolmoment           0.000000      0.000000      0.005185 electrons x Angstroem
```

With NH₃:

```
       N       E                     dE             d eps       ncg     rms          rms(c)
DAV:   1    -0.157936877366E+04   -0.15794E+04   -0.18797E+01  5328   0.124E+01    0.590E+00
DAV:   2    -0.157945795142E+04   -0.89178E-01   -0.22282E+00  8768   0.591E+00    0.505E+00
DAV:   3    -0.157946715257E+04   -0.92011E-02   -0.15957E-01  7960   0.159E+00    0.397E+00
DAV:   4    -0.157948089114E+04   -0.13739E-01   -0.81012E-02  7624   0.711E-01    0.509E-01
DAV:   5    -0.157948111744E+04   -0.22630E-03   -0.84502E-03  8696   0.292E-01    0.267E-01
DAV:   6    -0.157948117867E+04   -0.61230E-04   -0.15513E-03  7048   0.154E-01    0.156E-01
DAV:   7    -0.157948123006E+04   -0.51392E-04   -0.22506E-04  3440   0.783E-02
   1 F= -.15794812E+04 E0= -.15794812E+04  d E =-.267991E-20

  FREE ENERGIE OF THE ION-ELECTRON SYSTEM (eV)
  ---------------------------------------------------
  free  energy   TOTEN  =     -1579.48123006 eV

  energy  without entropy=    -1579.48123006  energy(sigma->0) =    -1579.48123006

 dipolmoment           0.000000      0.000000     -0.298152 electrons x Angstroem

 POSITION                                       TOTAL-FORCE (eV/Angst)
 -----------------------------------------------------------------------------------
      4.57407      9.19373     25.19571         0.067967     -0.017418      0.032528
      2.84536      1.16707     25.82670         0.058594      0.067038      0.043535
      3.63093      9.40731     26.52072         0.013219     -0.020397      0.099791
      2.36401      0.29729     25.64222        -0.172015     -0.006035     -0.137534
      4.96450      8.12093      7.31438         0.023102      0.036470      0.069755
      4.48719      1.71097      7.59899         0.016207     -0.021907      0.041589
      1.53642      7.04074      7.94769        -0.028443      0.029883     -0.008339
      1.03522      0.65780      8.15909        -0.014095     -0.037563      0.010450
      2.45626      4.00920      8.62894         0.030625     -0.029525      0.006049
      5.05077      6.95851     10.39549        -0.000184     -0.015734      0.026323
      4.91317      0.74378     10.81548         0.000960      0.022075      0.021250
      5.94953      3.88387     11.05138        -0.001317     -0.025305      0.030637
      2.99583      9.22128     11.36879        -0.008549      0.009639      0.026843
      2.53937      2.81192     11.65777        -0.013691     -0.010966     -0.002293
      4.31285      5.45053     13.65050         0.010867      0.014626     -0.014888
      5.40766      8.56388     13.87179        -0.006858      0.006849     -0.033512
      0.90179      4.38968     14.29404        -0.010079      0.011086     -0.015919
      1.93772      7.52508     14.46575        -0.004031     -0.007783     -0.027579
      1.78924      1.30239     14.86007         0.004705     -0.004314     -0.016747
      4.37155      4.26508     16.68637         0.000547      0.002651      0.017088
      5.77132      7.56577     17.08070         0.003181      0.003020      0.029373
      5.25901      1.17779     17.25240         0.007127     -0.007778      0.017852
      2.30138      6.52697     17.67465         0.007752     -0.005516      0.030692
      1.84795      0.11694     17.89594        -0.001119     -0.012450     -0.005873
      3.62143      2.75555     19.88868         0.034990      0.041795      0.015294
      4.71321      5.86957     20.17766        -0.000196      0.029050     -0.000083
      6.65628      1.69514     20.49154        -0.008156     -0.004313     -0.008129
      1.25058      4.82205     20.73403        -0.026675      0.007062     -0.024861
      2.67688      8.12498     21.14984        -0.023200      0.081546     -0.031349
      3.75568      1.60857     22.92967         0.021706     -0.024690     -0.036961
      5.14458      4.93345     23.40711         0.044075      0.024590     -0.014539
      6.19989      8.07411     23.65180         0.047985     -0.021313     -0.039154
      1.69625      3.87200     23.95767         0.010853     -0.011506     -0.061295
      2.75812      6.98726     24.23551        -0.038283     -0.040348     -0.080946
     11.40032      8.12093      7.31438         0.023116      0.036684      0.069908
     10.92301      1.71097      7.59899         0.016061     -0.021924      0.041549
      7.97224      7.04074      7.94769        -0.028521      0.029826     -0.008219
      7.47104      0.65780      8.15909        -0.014102     -0.037549      0.010584
      8.89209      4.00920      8.62894         0.030459     -0.029468      0.006194
     11.48659      6.95851     10.39549        -0.000456     -0.015633      0.026324
     11.34899      0.74378     10.81548         0.000899      0.022044      0.020948
     12.38535      3.88387     11.05138        -0.001363     -0.025150      0.029957
      9.43165      9.22128     11.36879        -0.008544      0.009605      0.027114
      8.97519      2.81192     11.65777        -0.014002     -0.011167     -0.002283
     10.74867      5.45053     13.65050         0.010075      0.014978     -0.013636
     11.84348      8.56388     13.87179        -0.008010      0.006628     -0.029994
      7.33761      4.38968     14.29404        -0.009156      0.007382     -0.010421
      8.37354      7.52508     14.46575        -0.004607     -0.006659     -0.026991
      8.22506      1.30239     14.86007         0.001471     -0.000738     -0.015403
     10.80737      4.26508     16.68637        -0.006906      0.003436      0.015547
     12.20714      7.56577     17.08070         0.005507      0.010501      0.029323
     11.69483      1.17779     17.25240        -0.002442     -0.016566     -0.013722
      8.73720      6.52697     17.67465         0.006602     -0.004905      0.030971
      8.28377      0.11694     17.89594        -0.006910     -0.017865      0.017947
     10.05725      2.75555     19.88868         0.007600      0.022618      0.021740
     11.14903      5.86957     20.17766        -0.005897      0.040373      0.017396
     13.10824      1.70569     20.43598        -0.014227      0.003328     -0.008334
      7.68372      4.83445     20.72960        -0.026067      0.005832     -0.027485
      9.09982      8.12426     21.15036        -0.018618      0.063374     -0.012662
     10.13588      1.59325     22.93181        -0.004230     -0.032776     -0.023735
     11.57824      4.91924     23.39835         0.019676      0.026870     -0.027919
     12.60813      8.04921     23.68208         0.016795     -0.012770     -0.028612
      8.12746      3.87991     23.95509        -0.018091      0.001844     -0.059997
      9.21001      6.97822     24.24408        -0.036448     -0.017806     -0.055816
      7.00335      9.11380      7.78736        -0.035314      0.005329      0.034820
      3.91334      8.65577      9.31172        -0.002634      0.039441     -0.064074
      3.57599      2.27792      9.66542         0.012487     -0.026844     -0.046588
      0.49072      1.81021     11.21135         0.003406     -0.020702     -0.040895
      6.36154      6.45546     14.07711         0.001402     -0.000064      0.009483
      3.25628      5.98585     15.63133        -0.013734      0.015415     -0.010628
      4.45276      9.10500     15.91512         0.007902     -0.020861      0.009109
      7.78333      8.63539     17.46934         0.010500     -0.006428     -0.016472
      5.66915      3.76513     20.34518         0.016767     -0.028658      0.001305
      2.58991      3.29498     21.88247        -0.008552      0.045152      0.064120
      3.81429      6.44827     22.23926         0.005917     -0.087864      0.064402
      7.16556      5.99417     23.77811        -0.009429      0.007462     -0.007515
     13.43917      9.11380      7.78736        -0.035178      0.005362      0.034486
     10.34916      8.65577      9.31172        -0.002674      0.039321     -0.064466
     10.01181      2.27792      9.66542         0.012436     -0.027122     -0.046772
      6.92654      1.81021     11.21135         0.003487     -0.020757     -0.040482
     12.79736      6.45546     14.07711         0.002610     -0.001056      0.010073
      9.69210      5.98585     15.63133        -0.009317      0.014508     -0.012008
     10.88858      9.10500     15.91512         0.011703     -0.017972      0.011031
     14.21915      8.63539     17.46934        -0.005696     -0.006018     -0.010958
     12.10688      3.76252     20.33194         0.033648     -0.002837     -0.011431
      9.02076      3.30713     21.88012        -0.015193      0.029467      0.060733
     10.24922      6.44358     22.23891         0.032091     -0.069370      0.064493
     13.59176      5.98457     23.77696        -0.009942      0.028598     -0.000664
      5.64597      4.90277      8.10751        -0.003455      0.024008      0.020468
      1.86469      6.05123     11.11013         0.009377      0.011992     -0.031277
      4.97861      2.23550     14.19551         0.003431     -0.007237     -0.019766
      1.18219      3.33197     17.35093        -0.008137      0.003284      0.030494
      5.83413      9.06449     20.39437        -0.008096     -0.007426      0.067981
      0.53075      0.71619     23.57675         0.025270     -0.041501     -0.009519
     12.08179      4.90277      8.10751        -0.003418      0.023971      0.020637
      8.30051      6.05123     11.11013         0.009803      0.012101     -0.031960
     11.41443      2.23550     14.19551         0.005731     -0.009248     -0.014390
      7.61801      3.33197     17.35093         0.001708      0.009537      0.016716
     12.33389      9.06248     20.44240         0.024208     -0.006840      0.078487
      7.04578      0.66590     23.43596        -0.020350     -0.023007     -0.078292
 -----------------------------------------------------------------------------------
    total drift:                                0.024739      0.004712      0.002012
```

For NH₃ alone:

```
  FREE ENERGIE OF THE ION-ELECTRON SYSTEM (eV)
  ---------------------------------------------------
  free  energy   TOTEN  =       -20.19720939 eV

  energy  without entropy=      -20.19720939  energy(sigma->0) =      -20.19720939
```

So E = −1579.4812 − (−1558.7743) − (−20.1972) = −0.510 eV, against PET-MAD's −0.507. The largest force on the molecule's atoms is 0.22 eV/Å.

With H₂O:

```
       N       E                     dE             d eps       ncg     rms          rms(c)
DAV:   1    -0.157417551328E+04   -0.15742E+04   -0.18811E+01  5264   0.123E+01    0.586E+00
DAV:   2    -0.157428374074E+04   -0.10823E+00   -0.22926E+00  8928   0.582E+00    0.509E+00
DAV:   3    -0.157428820602E+04   -0.44653E-02   -0.14326E-01  7912   0.156E+00    0.398E+00
DAV:   4    -0.157430174565E+04   -0.13540E-01   -0.80242E-02  7848   0.718E-01    0.641E-01
DAV:   5    -0.157430219786E+04   -0.45221E-03   -0.89518E-03  8608   0.307E-01    0.285E-01
DAV:   6    -0.157430222617E+04   -0.28305E-04   -0.16187E-03  6880   0.176E-01    0.165E-01
DAV:   7    -0.157430228801E+04   -0.61842E-04   -0.25750E-04  3688   0.790E-02
   1 F= -.15743023E+04 E0= -.15743023E+04  d E =-.178484E-26

  FREE ENERGIE OF THE ION-ELECTRON SYSTEM (eV)
  ---------------------------------------------------
  free  energy   TOTEN  =     -1574.30228801 eV

  energy  without entropy=    -1574.30228801  energy(sigma->0) =    -1574.30228801

 dipolmoment           0.000000      0.000000      0.091197 electrons x Angstroem

 POSITION                                       TOTAL-FORCE (eV/Angst)
 -----------------------------------------------------------------------------------
     10.94837      8.98857     25.30698         0.041062     -0.055870      0.003604
      9.48806      0.97226     25.28178         0.045006      0.060917     -0.018223
      8.92418      0.25525     25.59333        -0.117144      0.006431      0.006052
      4.96450      8.12093      7.31438         0.023185      0.036936      0.070175
      4.48719      1.71097      7.59899         0.016187     -0.022088      0.041594
      1.53642      7.04074      7.94769        -0.028596      0.030921     -0.008420
      1.03522      0.65780      8.15909        -0.014151     -0.038048      0.010668
      2.45626      4.00920      8.62894         0.030876     -0.030393      0.006392
      5.05077      6.95851     10.39549        -0.000839     -0.014460      0.025866
      4.91317      0.74378     10.81548         0.001067      0.022318      0.020815
      5.94953      3.88387     11.05138        -0.000967     -0.025958      0.030047
      2.99583      9.22128     11.36879        -0.008221      0.009454      0.026737
      2.53937      2.81192     11.65777        -0.014146     -0.011214     -0.002591
      4.31285      5.45053     13.65050         0.010277      0.014963     -0.014011
      5.40766      8.56388     13.87179        -0.008176      0.007294     -0.030224
      0.90179      4.38968     14.29404        -0.009251      0.008062     -0.011038
      1.93772      7.52508     14.46575        -0.004056     -0.006937     -0.026967
      1.78924      1.30239     14.86007         0.002867     -0.002386     -0.015633
      4.37155      4.26508     16.68637        -0.006515      0.004199      0.014796
      5.77132      7.56577     17.08070         0.004189      0.008096      0.025732
      5.25901      1.17779     17.25240         0.006955     -0.011631      0.001459
      2.30138      6.52697     17.67465         0.007982     -0.006345      0.029134
      1.84795      0.11694     17.89594        -0.009085     -0.017797      0.016790
      3.62143      2.75555     19.88868        -0.015506      0.008583      0.024452
      4.71321      5.86957     20.17766        -0.011757      0.029781     -0.007325
      6.66106      1.69607     20.48034        -0.023831      0.012445     -0.010751
      1.24638      4.83347     20.73201        -0.015185     -0.025043     -0.017606
      2.63559      8.11164     21.14265        -0.009755      0.069547     -0.008935
      3.69565      1.58000     22.93304        -0.001672     -0.031616     -0.034284
      5.11665      4.90563     23.38489         0.061451      0.023873     -0.009195
      6.16560      8.02528     23.60179         0.024621      0.023723     -0.000419
      1.68472      3.86965     23.95368        -0.026473      0.001625     -0.079070
      2.75737      6.96737     24.23943        -0.029791     -0.009697     -0.055207
     11.40032      8.12093      7.31438         0.023146      0.036983      0.070028
     10.92301      1.71097      7.59899         0.016216     -0.022093      0.041553
      7.97224      7.04074      7.94769        -0.028639      0.030992     -0.008459
      7.47104      0.65780      8.15909        -0.014140     -0.038104      0.010731
      8.89209      4.00920      8.62894         0.030966     -0.030456      0.006321
     11.48659      6.95851     10.39549        -0.000655     -0.014502      0.025920
     11.34899      0.74378     10.81548         0.001046      0.022269      0.021068
     12.38535      3.88387     11.05138        -0.001077     -0.025934      0.030471
      9.43165      9.22128     11.36879        -0.008246      0.009470      0.026575
      8.97519      2.81192     11.65777        -0.013986     -0.011109     -0.002528
     10.74867      5.45053     13.65050         0.010071      0.014766     -0.014132
     11.84348      8.56388     13.87179        -0.008188      0.007621     -0.031284
      7.33761      4.38968     14.29404        -0.009245      0.009373     -0.013416
      8.37354      7.52508     14.46575        -0.003288     -0.007394     -0.027090
      8.22506      1.30239     14.86007         0.004990     -0.004753     -0.015978
     10.80737      4.26508     16.68637        -0.002574      0.003924      0.016358
     12.20714      7.56577     17.08070         0.002996      0.005986      0.032974
     11.69483      1.17779     17.25240         0.006494     -0.010368      0.017907
      8.73720      6.52697     17.67465         0.007707     -0.007221      0.032099
      8.28377      0.11694     17.89594        -0.004571     -0.009531      0.009364
     10.05725      2.75555     19.88868         0.031056      0.032051      0.006941
     11.14903      5.86957     20.17766        -0.000020      0.031492     -0.014529
     13.08881      1.69574     20.49112         0.000263     -0.015622     -0.012433
      7.68243      4.81237     20.73543        -0.011295      0.017870     -0.033694
      9.10525      8.12041     21.14730        -0.016856      0.077327     -0.018983
     10.21596      1.62179     22.93293         0.030682     -0.027826     -0.041431
     11.56887      4.91947     23.40456         0.029794      0.031387     -0.022042
     12.60768      8.05787     23.69411         0.036043      0.009499     -0.045837
      8.11050      3.84575     23.95109        -0.006205      0.000098     -0.053889
      9.17765      6.95862     24.22875        -0.052223     -0.036507     -0.065184
      7.00335      9.11380      7.78736        -0.035695      0.005565      0.034412
      3.91334      8.65577      9.31172        -0.002143      0.038982     -0.063654
      3.57599      2.27792      9.66542         0.013409     -0.026410     -0.044857
      0.49072      1.81021     11.21135         0.003709     -0.020352     -0.040453
      6.36154      6.45546     14.07711         0.001616     -0.000491      0.012672
      3.25628      5.98585     15.63133        -0.010454      0.013157     -0.010160
      4.45276      9.10500     15.91512         0.010874     -0.015855      0.011446
      7.78333      8.63539     17.46934        -0.003980     -0.006076     -0.013416
      5.66617      3.75892     20.34074         0.044408     -0.030947     -0.010279
      2.58218      3.29857     21.88100        -0.024470      0.045698      0.059818
      3.79279      6.43618     22.23316         0.021427     -0.080978      0.051286
      7.13968      5.96052     23.75317        -0.010896      0.011510      0.014203
     13.43917      9.11380      7.78736        -0.035633      0.005498      0.034595
     10.34916      8.65577      9.31172        -0.002219      0.039116     -0.063801
     10.01181      2.27792      9.66542         0.013243     -0.026551     -0.044864
      6.92654      1.81021     11.21135         0.003490     -0.020341     -0.040281
     12.79736      6.45546     14.07711         0.001936      0.000281      0.012118
      9.69210      5.98585     15.63133        -0.013150      0.013623     -0.011228
     10.88858      9.10500     15.91512         0.009920     -0.017330      0.007677
     14.21915      8.63539     17.46934         0.006928     -0.003732     -0.015910
     12.10374      3.76527     20.34472         0.031623     -0.025946     -0.004017
      9.02545      3.29039     21.88304        -0.016806      0.061371      0.065449
     10.23703      6.43497     22.23602         0.036426     -0.085990      0.062894
     13.58573      5.98234     23.78220        -0.009087     -0.016609      0.015841
      5.64597      4.90277      8.10751        -0.003680      0.023789      0.020400
      1.86469      6.05123     11.11013         0.010030      0.012155     -0.031939
      4.97861      2.23550     14.19551         0.004560     -0.008770     -0.014916
      1.18219      3.33197     17.35093         0.001073      0.010113      0.020601
      5.89461      9.05221     20.43049         0.004749     -0.003437      0.069357
      0.61369      0.65096     23.43604        -0.010987     -0.020625     -0.054336
     12.08179      4.90277      8.10751        -0.003783      0.023935      0.020502
      8.30051      6.05123     11.11013         0.009584      0.012123     -0.031580
     11.41443      2.23550     14.19551         0.004073     -0.007695     -0.018096
      7.61801      3.33197     17.35093        -0.008478      0.005596      0.028871
     12.27221      9.05614     20.41340        -0.005217     -0.009240      0.050454
      6.97026      0.65188     23.59085        -0.007264     -0.044511     -0.010623
 -----------------------------------------------------------------------------------
    total drift:                                0.020157     -0.003873     -0.005949
```

For H₂O alone:

```
  FREE ENERGIE OF THE ION-ELECTRON SYSTEM (eV)
  ---------------------------------------------------
  free  energy   TOTEN  =       -15.06444121 eV

  energy  without entropy=      -15.06444121  energy(sigma->0) =      -15.06444121
```

So E = −1574.3023 − (−1558.7743) − (−15.0644) = −0.464 eV, against PET-MAD's −0.466. The largest force on the molecule's atoms is 0.12 eV/Å.

With CO₂:

```
       N       E                     dE             d eps       ncg     rms          rms(c)
DAV:   1    -0.158411604578E+04   -0.15841E+04   -0.19149E+01  5176   0.124E+01    0.581E+00
DAV:   2    -0.158423035700E+04   -0.11431E+00   -0.22900E+00  8944   0.556E+00    0.510E+00
DAV:   3    -0.158423454823E+04   -0.41912E-02   -0.13857E-01  7984   0.153E+00    0.399E+00
DAV:   4    -0.158424876195E+04   -0.14214E-01   -0.72148E-02  7744   0.696E-01    0.773E-01
DAV:   5    -0.158424904242E+04   -0.28047E-03   -0.86286E-03  8920   0.341E-01    0.281E-01
DAV:   6    -0.158424910060E+04   -0.58182E-04   -0.14739E-03  6792   0.165E-01    0.119E-01
DAV:   7    -0.158424915414E+04   -0.53533E-04   -0.22565E-04  3632   0.717E-02
   1 F= -.15842492E+04 E0= -.15842492E+04  d E =-.121931E-15

  FREE ENERGIE OF THE ION-ELECTRON SYSTEM (eV)
  ---------------------------------------------------
  free  energy   TOTEN  =     -1584.24915414 eV

  energy  without entropy=    -1584.24915414  energy(sigma->0) =    -1584.24915414

 dipolmoment           0.000000      0.000000     -0.010728 electrons x Angstroem

 POSITION                                       TOTAL-FORCE (eV/Angst)
 -----------------------------------------------------------------------------------
      3.90798      1.94701     26.08088         0.054648     -0.025746     -0.058345
      2.77855      1.76899     26.26954        -0.216809     -0.054089      0.027508
      5.04289      2.12040     25.91145         0.185600      0.028286     -0.014136
      4.96450      8.12093      7.31438         0.023430      0.037342      0.071289
      4.48719      1.71097      7.59899         0.015905     -0.022717      0.042500
      1.53642      7.04074      7.94769        -0.028635      0.031777     -0.008598
      1.03522      0.65780      8.15909        -0.014443     -0.038890      0.011386
      2.45626      4.00920      8.62894         0.031460     -0.031652      0.006762
      5.05077      6.95851     10.39549        -0.001273     -0.013679      0.025119
      4.91317      0.74378     10.81548         0.001967      0.023728      0.020197
      5.94953      3.88387     11.05138        -0.000338     -0.028043      0.030193
      2.99583      9.22128     11.36879        -0.008692      0.010489      0.025264
      2.53937      2.81192     11.65777        -0.014704     -0.012100     -0.004410
      4.31285      5.45053     13.65050         0.010756      0.015210     -0.012955
      5.40766      8.56388     13.87179        -0.008658      0.006671     -0.027917
      0.90179      4.38968     14.29404        -0.009712      0.009823     -0.011311
      1.93772      7.52508     14.46575        -0.004886     -0.008457     -0.026498
      1.78924      1.30239     14.86007         0.004505     -0.004916     -0.014824
      4.37155      4.26508     16.68637        -0.005459      0.004941      0.014059
      5.77132      7.56577     17.08070         0.004762      0.007258      0.025421
      5.25901      1.17779     17.25240         0.009123     -0.010590      0.011773
      2.30138      6.52697     17.67465         0.008794     -0.004656      0.025999
      1.84795      0.11694     17.89594        -0.011364     -0.011876      0.011302
      3.62143      2.75555     19.88868         0.014072      0.033095     -0.017411
      4.71321      5.86957     20.17766        -0.024664      0.039065      0.000265
      6.64918      1.69365     20.49419        -0.008707     -0.001166     -0.004222
      1.24775      4.83606     20.72060        -0.031288     -0.015101     -0.032154
      2.65603      8.13123     21.14399        -0.011076      0.072132     -0.019781
      3.67023      1.56384     22.90293         0.037475     -0.051816     -0.003434
      5.12584      4.92748     23.39600         0.027080      0.044413     -0.012544
      6.16958      8.07002     23.63857         0.040274     -0.002410     -0.011357
      1.68089      3.88653     23.93846        -0.010854      0.000068     -0.057764
      2.75528      7.00049     24.22830        -0.042187     -0.041177     -0.057397
     11.40032      8.12093      7.31438         0.023455      0.037269      0.071272
     10.92301      1.71097      7.59899         0.015954     -0.022633      0.042548
      7.97224      7.04074      7.94769        -0.028689      0.031899     -0.008594
      7.47104      0.65780      8.15909        -0.014559     -0.038904      0.011403
      8.89209      4.00920      8.62894         0.031349     -0.031633      0.006702
     11.48659      6.95851     10.39549        -0.001245     -0.013700      0.025152
     11.34899      0.74378     10.81548         0.002040      0.023661      0.020329
     12.38535      3.88387     11.05138        -0.000264     -0.028088      0.030177
      9.43165      9.22128     11.36879        -0.008663      0.010459      0.025384
      8.97519      2.81192     11.65777        -0.014702     -0.012128     -0.004338
     10.74867      5.45053     13.65050         0.011081      0.015193     -0.013247
     11.84348      8.56388     13.87179        -0.008685      0.006637     -0.028064
      7.33761      4.38968     14.29404        -0.009612      0.009810     -0.011437
      8.37354      7.52508     14.46575        -0.004933     -0.008645     -0.026795
      8.22506      1.30239     14.86007         0.004994     -0.005105     -0.014759
     10.80737      4.26508     16.68637        -0.005482      0.005100      0.013990
     12.20714      7.56577     17.08070         0.004633      0.006072      0.025114
     11.69483      1.17779     17.25240         0.010092     -0.010926      0.011955
      8.73720      6.52697     17.67465         0.008931     -0.005487      0.025350
      8.28377      0.11694     17.89594        -0.012502     -0.011264      0.010672
     10.05725      2.75555     19.88868         0.006491      0.035338      0.049190
     11.14903      5.86957     20.17766        -0.015383      0.037517     -0.027195
     13.08861      1.69292     20.49510        -0.021656      0.008674     -0.001809
      7.68187      4.83207     20.72517        -0.017351     -0.017516     -0.018817
      9.08362      8.12195     21.13686        -0.018114      0.071052     -0.023784
     10.13682      1.59459     22.93948         0.011927     -0.028038     -0.026808
     11.56916      4.93562     23.39058         0.047285      0.023783     -0.013730
     12.61281      8.06718     23.60611         0.017082      0.014948     -0.014769
      8.10716      3.88041     23.94503        -0.000167     -0.006909     -0.063092
      9.18861      6.98627     24.22905        -0.057950     -0.022256     -0.064895
      7.00335      9.11380      7.78736        -0.035871      0.005242      0.034810
      3.91334      8.65577      9.31172        -0.002793      0.038512     -0.063775
      3.57599      2.27792      9.66542         0.013046     -0.026106     -0.045605
      0.49072      1.81021     11.21135         0.003825     -0.020160     -0.040880
      6.36154      6.45546     14.07711         0.002436      0.000190      0.012643
      3.25628      5.98585     15.63133        -0.012142      0.015070     -0.009999
      4.45276      9.10500     15.91512         0.012612     -0.017064      0.006886
      7.78333      8.63539     17.46934         0.000322     -0.007857     -0.015517
      5.66701      3.76386     20.34810         0.012208     -0.018193     -0.019231
      2.57518      3.30203     21.87077        -0.032343      0.062727      0.051172
      3.80119      6.45218     22.23542         0.032476     -0.076636      0.037527
      7.14588      5.99598     23.75831         0.002625      0.018143      0.022040
     13.43917      9.11380      7.78736        -0.035902      0.005239      0.034609
     10.34916      8.65577      9.31172        -0.002890      0.038492     -0.063803
     10.01181      2.27792      9.66542         0.012968     -0.026082     -0.045541
      6.92654      1.81021     11.21135         0.003766     -0.020131     -0.040586
     12.79736      6.45546     14.07711         0.002275     -0.000085      0.012531
      9.69210      5.98585     15.63133        -0.012511      0.014706     -0.009153
     10.88858      9.10500     15.91512         0.011843     -0.016357      0.006298
     14.21915      8.63539     17.46934         0.001710     -0.007934     -0.016471
     12.10332      3.76327     20.34418         0.033466     -0.013652     -0.005123
      9.01624      3.30522     21.88082        -0.001672      0.034105      0.056054
     10.23509      6.44991     22.23236         0.019559     -0.083441      0.051051
     13.59107      6.00164     23.74449        -0.011146      0.016706      0.024564
      5.64597      4.90277      8.10751        -0.004027      0.022459      0.016872
      1.86469      6.05123     11.11013         0.010489      0.012175     -0.033316
      4.97861      2.23550     14.19551         0.004169     -0.008645     -0.016500
      1.18219      3.33197     17.35093        -0.002349      0.012141      0.024116
      5.83331      9.04836     20.41177         0.006446     -0.016605      0.065114
      0.49934      0.68797     23.48864         0.008553     -0.020078     -0.043191
     12.08179      4.90277      8.10751        -0.003911      0.022518      0.017047
      8.30051      6.05123     11.11013         0.010537      0.012213     -0.033191
     11.41443      2.23550     14.19551         0.004007     -0.008163     -0.016893
      7.61801      3.33197     17.35093        -0.001833      0.012468      0.025078
     12.27261      9.05358     20.40338         0.002777     -0.004976      0.080717
      6.96864      0.68223     23.46611        -0.024187     -0.010341     -0.021440
 -----------------------------------------------------------------------------------
    total drift:                                0.020639      0.005356     -0.022155
```

For CO₂ alone:

```
  FREE ENERGIE OF THE ION-ELECTRON SYSTEM (eV)
  ---------------------------------------------------
  free  energy   TOTEN  =       -25.19075556 eV

  energy  without entropy=      -25.19075556  energy(sigma->0) =      -25.19075556
```

So E = −1584.2492 − (−1558.7743) − (−25.1908) = −0.284 eV, against PET-MAD's −0.396. The largest force on the molecule's atoms is 0.23 eV/Å.

### Result

| Molecule | PET-MAD (eV) | DFT at that geometry, where checked (eV) | Closest contacts (Å) |
| --- | --- | --- | --- |
| NH₃ | −0.51 | −0.51 | H–Cl 2.51, N–Tl 2.79 |
| H₂O | −0.47 | −0.46 | H–Cl 2.49, O–Tl 2.83 |
| CO₂ | −0.40 | −0.28 | C–Cl 3.21, O–Cl 3.34 |
| CO | −0.22 |  | C–Cl 3.34, O–Cl 3.58 |
| H₂O, split | 2.42 |  | H–Cl 1.35, O–Tl 2.09 |

DFT differs from PET-MAD by 0.00, 0.00 and +0.11 eV. The largest in size, 0.11 eV, is taken as PET-MAD's error bar for the molecules that were checked.

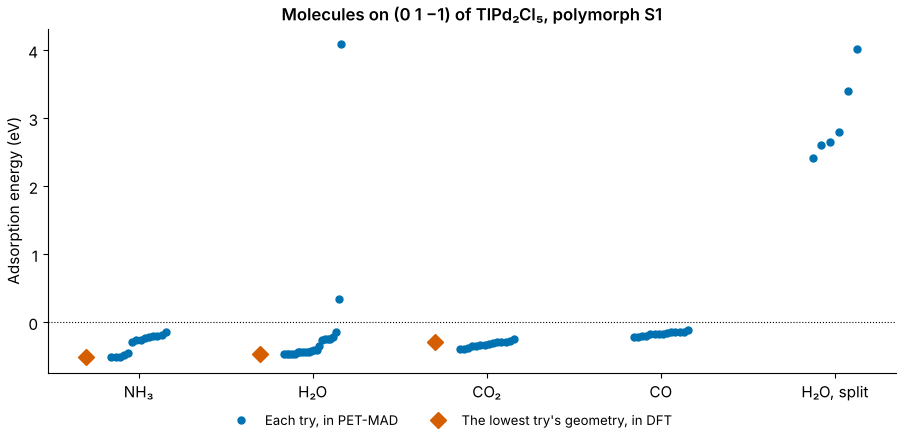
The adsorption energy at the end of each try that counts. Below zero the molecule is bound.

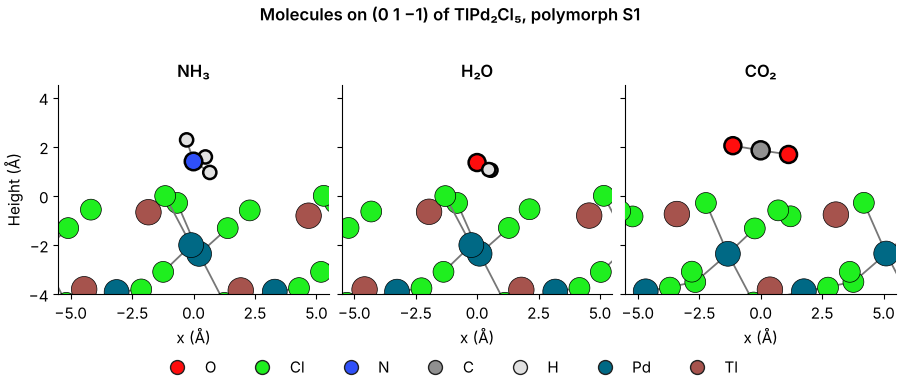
The geometries of the most strongly bound molecules in PET-MAD, seen along y, with a slice of the slab 7.2 Å deep. The molecule's atoms have heavy outlines and are drawn in front, and heights are from the face's outermost atom, which can lie outside the slice.

### Limits

These are static energies at 0 K for one molecule in each cell, with no zero-point energy or entropy. No barrier to splitting was calculated, and a search from random starts can miss the lowest site. Molecules with a spin, such as O₂, were left out, as PET-MAD has none. CO₂ was only started straight, and its lowest try stayed nearly so. Bent and bonded to the face, it might bind far more strongly. Spin–orbit coupling is left out, though it is strong in Tl.

